# Simulated properties of CaCu5P4O16, polymorph F3

The nominal charges in CaCu5P4O16 are Ca +2, Cu +2, P +5 and O -2. A structure search gave the polymorphs and their orderings their names. “The learned potential” is the interatomic potential of that search. Our DFT code, like VASP, is a plane-wave DFT code. r²SCAN+EpsX is a hybrid whose share of exact exchange is set by the crystal's calculated ε∞. These logs supplement a report on the compound, whose other calculations supply the inputs that aren't derived here.

F3-1, one ordering of polymorph F3, as relaxed in r²SCAN+rVV10 with no U, in fractional coordinates:
P-1; a 4.827, b 5.258, c 23.849, α 90.2, β 91.9, γ 110.7
Ca 2i 0.702 0.342 0.908
Cu 2i 0.282 0.143 0.575
Cu 2i 0.798 0.155 0.661
Cu 2i 0.539 0.522 0.737
Cu 2i 0.310 0.852 0.820
Cu 1a 0.000 0.000 0.000
Cu 1g 0.000 0.500 0.500
P 2i 0.625 0.749 0.556
P 2i 0.928 0.283 0.792
P 2i 0.150 0.763 0.683
P 2i 0.369 0.712 0.943
O 2i 0.763 0.284 0.735
O 2i 0.829 0.012 0.587
O 2i 0.341 0.019 0.651
O 2i 0.854 0.798 0.696
O 2i 0.123 0.504 0.651
O 2i 0.243 0.767 0.998
O 2i 0.738 0.048 0.827
O 2i 0.234 0.264 0.784
O 2i 0.325 0.767 0.740
O 2i 0.607 0.495 0.587
O 2i 0.704 0.758 0.950
O 2i 0.325 0.781 0.541
O 2i 0.938 0.547 0.823
O 2i 0.224 0.419 0.921
O 2i 0.318 0.914 0.900
O 2i 0.221 0.261 0.501
Ca has 7 O at 2.34–2.52 Å; Cu has 4 or 5 O at 1.92–2.16 Å; P has 4 O at 1.51–1.57 Å.
By those neighbours, the Ca polyhedra share corners with one another and form chains; the Cu polyhedra share corners with one another and form isolated groups and sheets; no two P share an anion. All the bonds between cations and anions together form a three-dimensional network.

F3-3, an ordering of polymorph F3, as relaxed in r²SCAN+rVV10 with no U, in fractional coordinates:
P1; a 4.873, b 5.277, c 23.576, α 86.0, β 87.6, γ 69.2
Ca 0.821 0.903 0.170
Ca 0.206 0.977 0.831
Cu 0.752 0.108 0.425
Cu 0.260 0.133 0.337
Cu 0.522 0.532 0.260
Cu 0.968 0.155 0.997
Cu 0.205 0.446 0.081
Cu 0.734 0.851 0.915
Cu 0.493 0.378 0.739
Cu 0.759 0.775 0.665
Cu 0.011 0.452 0.501
Cu 0.269 0.797 0.576
P 0.405 0.712 0.445
P 0.157 0.252 0.205
P 0.914 0.744 0.318
P 0.587 0.892 0.052
P 0.353 0.420 0.943
P 0.108 0.160 0.684
P 0.869 0.606 0.798
P 0.616 0.193 0.557
O 0.303 0.282 0.260
O 0.210 0.980 0.413
O 0.713 0.995 0.350
O 0.208 0.789 0.303
O 0.949 0.479 0.351
O 0.750 0.915 0.994
O 0.300 0.974 0.181
O 0.830 0.290 0.214
O 0.761 0.754 0.261
O 0.441 0.465 0.412
O 0.284 0.876 0.043
O 0.695 0.744 0.461
O 0.197 0.476 0.163
O 0.781 0.645 0.087
O 0.577 0.144 0.083
O 0.187 0.392 0.000
O 0.267 0.145 0.740
O 0.167 0.684 0.910
O 0.716 0.865 0.832
O 0.178 0.612 0.785
O 0.841 0.366 0.832
O 0.790 0.215 0.500
O 0.307 0.910 0.651
O 0.815 0.115 0.699
O 0.701 0.634 0.741
O 0.372 0.172 0.910
O 0.326 0.161 0.541
O 0.653 0.439 0.955
O 0.071 0.427 0.651
O 0.811 0.925 0.589
O 0.580 0.440 0.590
O 0.231 0.690 0.501
Ca has 6 or 7 O at 2.19–2.52 Å; Cu has 4 or 5 O at 1.92–2.14 Å; P has 4 O at 1.50–1.57 Å.
By those neighbours, the Ca polyhedra share corners with one another and form isolated groups and chains; the Cu polyhedra share corners with one another and form isolated groups and sheets; no two P share an anion. All the bonds between cations and anions together form a three-dimensional network.

A calculation below may use another cell or other axes, or relax the structure again.

## Magnetism of CaCu5P4O16, polymorph F3

These runs look for the magnetic ground state. They fix a Hubbard U, try several fillings of the open shells, and go on to compare spin orders where there are any to compare.

Starting structure, polymorph F3 (state F3-1), as r²SCAN+rVV10 relaxed it
atoms  volume (Å³ an atom)
52     10.879

Our DFT code, linear response in r²SCAN+U, polymorph F3, in a first state, with U in = Cu 4.0 eV, cell repeated 1×1×1
Crystal: 52 atoms, lattice volume = 565.698 Å³
Cu (atom 42 and its equivalents): n₀ = 9.2012, χ₀ = -0.0709 eV⁻¹, χ = -0.0602 eV⁻¹, U = 2.491 eV
Cu (atom 43 and its equivalents): n₀ = 9.2001, χ₀ = -0.0694 eV⁻¹, χ = -0.0593 eV⁻¹, U = 2.465 eV
Cu (atom 44 and its equivalents): n₀ = 9.2405, χ₀ = -0.0768 eV⁻¹, χ = -0.0633 eV⁻¹, U = 2.767 eV
Cu (atom 45 and its equivalents): n₀ = 9.2281, χ₀ = -0.0762 eV⁻¹, χ = -0.0630 eV⁻¹, U = 2.754 eV
Cu (atom 46 and its equivalents): n₀ = 9.2222, χ₀ = -0.0721 eV⁻¹, χ = -0.0608 eV⁻¹, U = 2.570 eV
Cu (atom 50 and its equivalents): n₀ = 9.2367, χ₀ = -0.0750 eV⁻¹, χ = -0.0621 eV⁻¹, U = 2.758 eV

Our DFT code, linear response in r²SCAN+U, polymorph F3, in the lowest state of the search below, with U in = Cu 2.63 eV, cell repeated 1×1×1
Crystal: 52 atoms, lattice volume = 565.698 Å³
Cu (atom 42 and its equivalents): n₀ = 9.2206, χ₀ = -0.0799 eV⁻¹, χ = -0.0657 eV⁻¹, U = 2.699 eV
Cu (atom 43 and its equivalents): n₀ = 9.2188, χ₀ = -0.0780 eV⁻¹, χ = -0.0646 eV⁻¹, U = 2.668 eV
Cu (atom 44 and its equivalents): n₀ = 9.2554, χ₀ = -0.0834 eV⁻¹, χ = -0.0672 eV⁻¹, U = 2.891 eV
Cu (atom 45 and its equivalents): n₀ = 9.2431, χ₀ = -0.0827 eV⁻¹, χ = -0.0667 eV⁻¹, U = 2.885 eV
Cu (atom 46 and its equivalents): n₀ = 9.2363, χ₀ = -0.0777 eV⁻¹, χ = -0.0643 eV⁻¹, U = 2.686 eV
Cu (atom 47 and its equivalents): n₀ = 9.2431, χ₀ = -0.0827 eV⁻¹, χ = -0.0667 eV⁻¹, U = 2.885 eV
Cu (atom 48 and its equivalents): n₀ = 9.2554, χ₀ = -0.0834 eV⁻¹, χ = -0.0672 eV⁻¹, U = 2.891 eV
Cu (atom 49 and its equivalents): n₀ = 9.2188, χ₀ = -0.0780 eV⁻¹, χ = -0.0646 eV⁻¹, U = 2.668 eV
(the other sites' lines are left out, though they count in each element's mean)

U by element, polymorph F3. The U used comes from the state before the last search, as the mean over that element's sites, and the last column is how far it moves when recalculated in that search's lowest state
element  U used (eV)  from             change (eV)
Cu       2.63         linear response  0.16

Occupation-matrix control in r²SCAN+U, polymorph F3, Cu with 9 electrons: 5 of 5 starts converged (the shell has 5 high-spin fillings), and the lowest 5 are listed
start                                  above lowest (eV an ion)  gap (eV)  moments (μB)
↑ z2 xz yz x2-y2 xy, ↓ z2 yz x2-y2 xy  0.0000                    1.75      O |m| 0.01 to 0.11 Cu |m| 0.72 to 0.76
↑ z2 xz yz x2-y2 xy, ↓ z2 xz yz xy     0.0015                    1.71      O |m| 0.01 to 0.11 Cu |m| 0.72 to 0.76
↑ z2 xz yz x2-y2 xy, ↓ xz yz x2-y2 xy  0.0015                    1.72      O |m| 0.01 to 0.11 Cu |m| 0.72 to 0.76
↑ z2 xz yz x2-y2 xy, ↓ z2 xz yz x2-y2  0.0015                    1.72      O |m| 0.01 to 0.11 Cu |m| 0.72 to 0.76
↑ z2 xz yz x2-y2 xy, ↓ z2 xz x2-y2 xy  0.0015                    1.71      O |m| 0.01 to 0.11 Cu |m| 0.72 to 0.76

Our DFT code, U-ramping in r²SCAN+U, polymorph F3 (some columns)
ramp step   1: up U = 0.0000 eV  F+E_penalty+E_count = -94239.21848754 eV  (n_scf = 30, accepted)
ramp step   2: up U = 0.2500 eV  F+E_penalty+E_count = -94238.85568878 eV  (n_scf = 12, accepted)
ramp step   3: up U = 0.5000 eV  F+E_penalty+E_count = -94238.49678334 eV  (n_scf = 12, accepted)
ramp step   4: up U = 1.0000 eV  F+E_penalty+E_count = -94237.78993943 eV  (n_scf = 13, accepted)
ramp step   5: up U = 1.5000 eV  F+E_penalty+E_count = -94237.09685684 eV  (n_scf = 14, accepted)
ramp step   6: up U = 2.2500 eV  F+E_penalty+E_count = -94236.08158739 eV  (n_scf = 15, accepted)
ramp step   7: up U = 2.6300 eV  F+E_penalty+E_count = -94235.57798591 eV  (n_scf = 14, accepted)

The routes to the ground state at that U, polymorph F3. Each is named for its start, which the run is free to leave. The fillings tried have the nominal charge's count of electrons, or one within an electron of it. Where none of them beat the state that the search began with, an element's lowest filling is that state's
route                          E (eV)        gap (eV)  moments (μB)
lowest of all                  -94235.59265  1.753     O |m| 0.01 to 0.11 Cu |m| 0.72 to 0.76
each element's lowest filling  -94235.57798  1.716     O |m| 0.01 to 0.11 Cu |m| 0.72 to 0.76
Our code's search              -94235.59265  1.753     O |m| 0.01 to 0.11 Cu |m| 0.72 to 0.76
U-ramping                      -94235.57799  1.715     O |m| 0.01 to 0.11 Cu |m| 0.72 to 0.76

The state that goes on, after relaxation of the cell and atoms in r²SCAN+U+D4, polymorph F3
state      atoms  volume (Å³ an atom)  space group  E (eV)        gap (eV)  moments (μB)
filling 1  52     10.926               P-1          -94240.60017  1.719     O |m| 0.01 to 0.11 Cu |m| 0.72 to 0.76

The primitive cell to which the supercells and wavevectors below refer, and its spins, polymorph F3
a =   4.8334   0.0077  -0.0014  (Å; length 4.833)
b =  -1.8721   4.9188   0.0001  (Å; length 5.263)
c =  -0.7844  -0.4010  23.8830  (Å; length 23.899)
element  fractional position   moment (μB)
Cu       0.2825 0.1417 0.5753  +0.76
Cu       0.7990 0.1534 0.6610  +0.76
Cu       0.5392 0.5217 0.7365  +0.72
Cu       0.3083 0.8541 0.8196  +0.74
Cu       0.0005 0.0009 0.9999  +0.74
Cu       0.6930 0.1471 0.1803  +0.74
Cu       0.4625 0.4790 0.2634  +0.72
Cu       0.2027 0.8471 0.3389  +0.76
Cu       0.0007 0.5003 0.4999  +0.73
Cu       0.7189 0.8589 0.4245  +0.76

Collinear spin orders in r²SCAN+U, polymorph F3: the lowest 14 of 31, each against parallel spins in its own supercell (rows of the matrix on the primitive cell)
supercell    spins                 above parallel (meV a primitive cell)  gap (eV)
110/020/001  dduddududdduduududuu  -55.664                                1.90
100/010/001  ududududdu            -55.315                                1.97
100/010/001  ududdduddu            -55.294                                1.93
100/010/001  uududududu            -53.789                                1.93
100/010/001  uuduuududu            -53.769                                1.89
100/010/001  uuududuudu            -48.446                                1.87
100/010/001  uuuddduudu            -48.427                                1.82
100/010/001  uudduddudu            -47.779                                1.95
100/020/001  duddudduuddudududuud  -47.636                                1.94
100/010/001  uduuuuuddu            -43.589                                1.87
100/010/001  udduuudddu            -42.501                                1.90
100/011/002  dduuudduduuuddduudud  -40.188                                1.93
100/010/001  uudddduuud            -37.591                                1.81
200/010/001  uuuuuddddddddduuduuu  -35.816                                1.92

The order that is called the lowest from here on, polymorph F3
dduddududdduduududuu in 110/020/001

Our DFT code, HSE06, polymorph F3, the lowest order, run in supercell 110/020/001
Crystal: 104 atoms, lattice volume = 1136.300 Å³
Magnetization: -2.0000 μB (441.0000 up, 443.0000 down)
Absolute magnetization: 20.4660 μB (∫|ρ↑−ρ↓|, with the PAW one-centre terms)
E sigma→0 (E₀):  -188185.828874 eV

Our DFT code, HSE06, polymorph F3, a rival (ududududdu in 100/010/001), run in supercell 110/020/001
Crystal: 104 atoms, lattice volume = 1136.300 Å³
Magnetization: 0.0000 μB (442.0000 up, 442.0000 down)
Absolute magnetization: 20.3483 μB (∫|ρ↑−ρ↓|, with the PAW one-centre terms)
E sigma→0 (E₀):  -188185.823104 eV

That rival above the lowest order, polymorph F3. It is the closest among the orders that fit one supercell with the lowest, kept their moments before the hybrid and differ from it in the fitted pairs' alignments. The hybrid's difference is rounded to a hundredth of a meV
functional  meV a primitive cell
r²SCAN+U    0.349
HSE06       2.880

The lowest order after its own relaxation in r²SCAN+U+D4, polymorph F3. A supercell has its own k-mesh, so this energy doesn't compare with the primitive cell's
state         atoms  volume (Å³ an atom)  space group  E (eV)         gap (eV)  moments (μB)
lowest order  104    10.928               P-1          -188481.31924  1.913     O |m| 0.00 to 0.11 Cu |m| 0.71 to 0.75



Our DFT code, the lowest of the runs with spin–orbit coupling, polymorph F3. Fully relativistic potentials give this energy a zero of its own.
r²SCAN+U gives a shell that isn't half full too little orbital moment, in an f shell by several times, so its orbital and total moments here are unreliable
Magnetization: |M| = 1.9961 μB,  M = (+1.2854, +1.5267, +0.0345) μB
E sigma→0 (E₀):  -188429.494928 eV
--- Hubbard shell moments (per corrected site; Tr N in electrons; μ in μ_B) ---
  shell 0 (Cu): Tr N=9.2207  μ_S=(+0.4635, +0.5503, +0.0122)  μ_L=(+0.0442, +0.0430, +0.0030)  μ=(+0.5077, +0.5933, +0.0151)
  shell 1 (Cu): Tr N=9.2219  μ_S=(+0.4613, +0.5479, +0.0121)  μ_L=(+0.0437, +0.0414, -0.0019)  μ=(+0.5050, +0.5893, +0.0102)
  shell 2 (Cu): Tr N=9.2581  μ_S=(-0.4309, -0.5118, -0.0115)  μ_L=(-0.0285, -0.0344, -0.0252)  μ=(-0.4594, -0.5462, -0.0368)
  shell 3 (Cu): Tr N=9.2452  μ_S=(+0.4400, +0.5230, +0.0115)  μ_L=(+0.0153, +0.0295, -0.0009)  μ=(+0.4553, +0.5525, +0.0105)
  shell 4 (Cu): Tr N=9.2362  μ_S=(+0.4452, +0.5290, +0.0112)  μ_L=(+0.0285, +0.0386, -0.0282)  μ=(+0.4737, +0.5676, -0.0170)
  (the other shells' lines are left out)

Our DFT code, high-frequency dielectric tensor by linear response in HSE06, polymorph F3, and the hybrid's share of exact exchange
  3.245    0.088   -0.019
  0.088    3.246    0.015
 -0.019    0.015    3.173
3 / trace = 3 / 9.664 = 0.31

On the structure relaxed in r2SCAN+EpsX+D4, polymorph F3 (104 atoms, P-1, 10.718 Å³ an atom). The gaps are between the points of a coarse k-mesh, and so are upper limits
method and order                E (eV)         gap (eV)  net moment (μB)  moments (μB)
r2SCAN+EpsX+D4, lowest order    -188419.41604  6.269     -2.0             Cu |m| 0.82 to 0.84
r2SCAN+EpsX+D4, parallel spins  -188419.40798  6.124     20.0             Cu |m| 0.82 to 0.85
HSE06+D4, lowest order          -188207.70481  3.661     -2.0             Cu |m| 0.76 to 0.79

The lowest order's own cell after that relaxation, and its moments over 0.3 μB, polymorph F3
a =   2.9416   4.8933   0.0016  (Å; length 5.709)
b =  -6.6545   4.8743   0.0078  (Å; length 8.249)
c =  -0.7872  -0.3793  23.7666  (Å; length 23.783)
element  fractional position   moment (μB)
Cu       0.2120 0.9280 0.5754  -0.84
Cu       0.4759 0.6752 0.6610  -0.84
Cu       0.5302 0.9903 0.7367  +0.82
Cu       0.5800 0.2750 0.8195  -0.83
Cu       0.0005 0.9999 1.0000  -0.83
Cu       0.4212 0.7248 0.1804  +0.83
Cu       0.4711 0.0095 0.2632  -0.82
Cu       0.5252 0.3249 0.3388  +0.84
Cu       0.2504 0.2498 0.5001  -0.82
Cu       0.7891 0.0719 0.4245  -0.84
Cu       0.7120 0.4279 0.5754  -0.84
Cu       0.9760 0.1751 0.6611  +0.84
Cu       0.0301 0.4903 0.7367  -0.82
Cu       0.0799 0.7749 0.8195  +0.83
Cu       0.5006 0.4999 0.9999  +0.83
Cu       0.9212 0.2249 0.1803  -0.83
Cu       0.9711 0.5095 0.2632  +0.82
Cu       0.0251 0.8249 0.3388  -0.84
Cu       0.7506 0.7499 0.4999  +0.82
Cu       0.2891 0.5718 0.4245  +0.84

### Limits

An order is the lowest only among the collinear ones that were tried, and on the one state of the open shells that they started from. Any temperature is for classical spins with fitted couplings. For an open f shell that isn't half filled, those leave out the shell's large anisotropy, and the temperature is no prediction.

## Thermal expansion and heat capacity of polymorph F3

The phonons here are calculated in the learned interatomic potential that was used for the structure search.

A harmonic crystal doesn't expand. A real one does because its frequencies change with strain, so that straining it can lower the phonons' free energy at the cost of some elastic energy. Two routes are taken. The first expands to first order about the static structure, which gives every direction. The second finds the least of the free energy over several volumes, which also gives the bulk modulus against temperature, but it keeps the static shape of the cell at each volume. Neither includes the change of frequency that the phonons' own amplitudes bring.

Polymorph F3 is an ensemble of orderings. The values are for ordering F3-1 (P-1, 52 atoms) and ordering F3-3 (P1, 52 atoms), which stand for 68% and 32% of its weight at 300 K, each for itself and for any uncalculated orderings that are assigned to it. Its values are their averages with those weights, scaled to add up to one, at every temperature, and a spread is their weighted standard deviation. Each is a periodic ordering, so disorder within a crystal isn't included.

### Ordering F3-1

The ordering (P-1, 52 atoms) was taken from DFT and relaxed again in the learned potential, since phonons need a structure at rest in the forces that are used. Its volume went from 10.879 to 10.910 Å³ per atom, a change of 0.3%, and the furthest that an atom moved within the cell was 0.031 Å. The conventional cell is then a = 4.828, b = 5.264 and c = 23.912 Å, with α = 90.2°, β = 91.8° and γ = 110.9°.

The force constants come from moving each of the 52 atoms of the primitive cell by ±0.02 Å along three axes, in a supercell of 3484 atoms whose shortest repeat is 34.6 Å. On a mesh of 12×12×2 wave vectors, which avoids Γ, the frequencies reach 35.29 THz and average 14.31 THz. The lowest is 0.46 THz, so none is imaginary.

The mesh's modes are spread as follows, per atom of the crystal. Each mode is divided among the elements by their shares of its kinetic energy.

| Frequency (THz) | All | O | P | Ca | Cu |
| --- | --- | --- | --- | --- | --- |
| 0.00 to 1.18 | 0.0044 | 0.0015 | 0.0007 | 0.0003 | 0.0019 |
| 1.18 to 2.35 | 0.0682 | 0.0165 | 0.0068 | 0.0031 | 0.0418 |
| 2.35 to 3.53 | 0.1747 | 0.0399 | 0.0145 | 0.0063 | 0.1139 |
| 3.53 to 4.71 | 0.2146 | 0.0741 | 0.0217 | 0.0139 | 0.1049 |
| 4.71 to 5.88 | 0.2332 | 0.1029 | 0.0248 | 0.0222 | 0.0833 |
| 5.88 to 7.06 | 0.2062 | 0.0978 | 0.0193 | 0.0257 | 0.0634 |
| 7.06 to 8.23 | 0.1542 | 0.0835 | 0.0133 | 0.0234 | 0.0341 |
| 8.23 to 9.41 | 0.1946 | 0.1291 | 0.0175 | 0.0119 | 0.0360 |
| 9.41 to 10.59 | 0.1526 | 0.0942 | 0.0245 | 0.0041 | 0.0299 |
| 10.59 to 11.76 | 0.1910 | 0.1297 | 0.0213 | 0.0024 | 0.0375 |
| 11.76 to 12.94 | 0.0622 | 0.0533 | 0.0030 | 0.0007 | 0.0052 |
| 12.94 to 14.12 | 0.1132 | 0.0952 | 0.0131 | 0.0001 | 0.0049 |
| 14.12 to 15.29 | 0.0174 | 0.0156 | 0.0010 | 0.0000 | 0.0008 |
| 15.29 to 16.47 | 0.1365 | 0.1157 | 0.0152 | 0.0004 | 0.0052 |
| 16.47 to 17.64 | 0.1007 | 0.0801 | 0.0180 | 0.0002 | 0.0024 |
| 17.64 to 18.82 | 0.1724 | 0.1375 | 0.0307 | 0.0002 | 0.0040 |
| 18.82 to 20.00 | 0.1206 | 0.0982 | 0.0185 | 0.0001 | 0.0038 |
| 20.00 to 21.17 | 0.0678 | 0.0569 | 0.0079 | 0.0001 | 0.0029 |
| 28.23 to 29.41 | 0.2167 | 0.1859 | 0.0301 | 0.0001 | 0.0007 |
| 29.41 to 30.58 | 0.1124 | 0.0709 | 0.0414 | 0.0000 | 0.0001 |
| 30.58 to 31.76 | 0.0876 | 0.0523 | 0.0352 | 0.0000 | 0.0001 |
| 31.76 to 32.94 | 0.0853 | 0.0498 | 0.0354 | 0.0000 | 0.0001 |
| 32.94 to 34.11 | 0.0867 | 0.0502 | 0.0363 | 0.0001 | 0.0001 |
| 34.11 to 35.29 | 0.0266 | 0.0152 | 0.0114 | 0.0000 | 0.0000 |

#### Heat capacity and entropy

With x = hν/kT, a mode adds k·x²eˣ/(eˣ − 1)² to the heat capacity, k[x/(eˣ − 1) − ln(1 − e⁻ˣ)] to the entropy, and hν/2 + kT ln(1 − e⁻ˣ) to the free energy. These are averaged over the mesh, and given per atom. The mean square frequency is 299.78 THz², which corresponds to a Debye temperature of (h/k)·√(5⟨ν²⟩/3) = 1073 K.

| T (K) | Free energy (meV) | Energy (meV) | Entropy (k) | Cv (k) | Cv (J/(g K)) |
| --- | --- | --- | --- | --- | --- |
| 0 | 88.79 | 88.79 | 0.0000 | 0.0000 | 0.0000 |
| 30 | 88.77 | 88.85 | 0.0290 | 0.0892 | 0.0261 |
| 40 | 88.73 | 88.96 | 0.0663 | 0.1778 | 0.0521 |
| 50 | 88.65 | 89.16 | 0.1168 | 0.2799 | 0.0820 |
| 75 | 88.23 | 90.05 | 0.2809 | 0.5471 | 0.1603 |
| 100 | 87.42 | 91.50 | 0.4731 | 0.7968 | 0.2335 |
| 125 | 86.19 | 93.46 | 0.6752 | 1.0181 | 0.2984 |
| 150 | 84.51 | 95.87 | 0.8784 | 1.2123 | 0.3552 |
| 200 | 79.87 | 101.81 | 1.2731 | 1.5336 | 0.4494 |
| 250 | 73.58 | 108.99 | 1.6436 | 1.7872 | 0.5237 |
| 300 | 65.74 | 117.14 | 1.9881 | 1.9907 | 0.5834 |
| 350 | 56.48 | 126.08 | 2.3077 | 2.1546 | 0.6314 |
| 400 | 45.89 | 135.66 | 2.6044 | 2.2869 | 0.6702 |
| 450 | 34.07 | 145.75 | 2.8801 | 2.3939 | 0.7015 |
| 500 | 21.10 | 156.26 | 3.1370 | 2.4807 | 0.7270 |
| 600 | −7.98 | 178.23 | 3.6015 | 2.6100 | 0.7648 |
| 700 | −40.81 | 201.13 | 4.0109 | 2.6986 | 0.7908 |
| 800 | −76.98 | 224.67 | 4.3755 | 2.7611 | 0.8091 |
| 900 | −116.12 | 248.67 | 4.7035 | 2.8066 | 0.8225 |
| 1000 | −157.95 | 273.00 | 5.0011 | 2.8406 | 0.8324 |

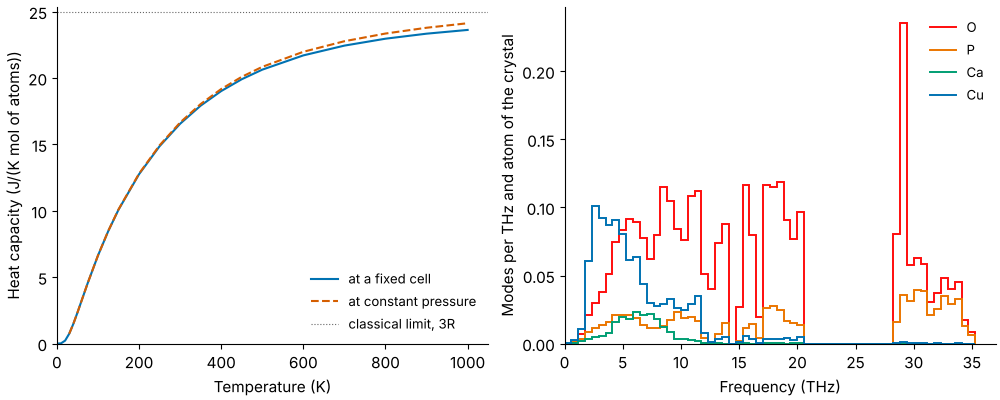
The lattice's heat capacity in ordering F3-1 (left), and the density of the phonons from which it comes, divided among the elements by their shares of each mode's kinetic energy (right).

#### Stiffness

The cell was strained by ±0.6% in each of the six Voigt directions, with shears as engineering strains, and its atoms were relaxed each time. x, y and z are the Cartesian axes in which the conventional cell's unit vectors are a = (1.000, 0.000, 0.000), b = (−0.357, 0.934, 0.000), c = (−0.032, −0.017, 0.999). Stresses are in GPa, and positive in tension.

| Strain | xx | yy | zz | yz | xz | xy | Energy (meV/atom) | Largest shift (Å) |
| --- | --- | --- | --- | --- | --- | --- | --- | --- |
| +xx | 1.028 | 0.379 | 0.382 | 0.044 | −0.058 | 0.057 | 0.213 | 0.023 |
| −xx | −1.055 | −0.393 | −0.394 | −0.040 | 0.059 | −0.054 | 0.218 | 0.022 |
| +yy | 0.375 | 0.962 | 0.425 | 0.113 | −0.022 | 0.136 | 0.200 | 0.027 |
| −yy | −0.397 | −0.983 | −0.440 | −0.112 | 0.020 | −0.133 | 0.203 | 0.028 |
| +zz | 0.376 | 0.423 | 1.165 | 0.029 | −0.089 | 0.032 | 0.243 | 0.014 |
| −zz | −0.401 | −0.442 | −1.217 | −0.032 | 0.092 | −0.027 | 0.250 | 0.015 |
| +yz | 0.039 | 0.113 | 0.027 | 0.292 | 0.111 | −0.004 | 0.060 | 0.018 |
| −yz | −0.045 | −0.112 | −0.034 | −0.292 | −0.114 | 0.004 | 0.060 | 0.017 |
| +xz | −0.063 | −0.022 | −0.090 | 0.114 | 0.277 | −0.007 | 0.059 | 0.014 |
| −xz | 0.056 | 0.020 | 0.090 | −0.111 | −0.278 | 0.007 | 0.060 | 0.014 |
| +xy | 0.052 | 0.130 | 0.029 | −0.005 | −0.007 | 0.420 | 0.089 | 0.009 |
| −xy | −0.060 | −0.139 | −0.031 | 0.004 | 0.007 | −0.419 | 0.086 | 0.009 |

Each column of the stiffness is the difference between two such stresses over 0.012. So C₁₁ = (1.028 − (−1.055))/0.012 = 173.6 GPa. Making the matrix symmetric and giving it the relaxed structure's symmetry changes no entry by more than 0.2 GPa.

| C (GPa) | xx | yy | zz | yz | xz | xy |
| --- | --- | --- | --- | --- | --- | --- |
| xx | 173.6 | 64.3 | 64.7 | 7.0 | −9.8 | 9.3 |
| yy | 64.3 | 162.0 | 72.1 | 18.8 | −3.5 | 22.4 |
| zz | 64.7 | 72.1 | 198.6 | 5.1 | −15.0 | 5.0 |
| yz | 7.0 | 18.8 | 5.1 | 48.6 | 18.8 | −0.7 |
| xz | −9.8 | −3.5 | −15.0 | 18.8 | 46.3 | −1.1 |
| xy | 9.3 | 22.4 | 5.0 | −0.7 | −1.1 | 69.9 |

Its least eigenvalue is 26.4 GPa, so it resists every strain. Its inverse is the compliance S, and one over the sum of S's upper left nine entries is the static bulk modulus under even pressure, 93.9 GPa.

#### Grüneisen parameters

The force constants were calculated again in each of the twelve strained cells. A mode with eigenvector e and angular frequency ω then has γᵢ = −⟨e|∂D/∂εᵢ|e⟩/(2ω²) = −∂ln ω/∂εᵢ, where D is the dynamical matrix, and its volume parameter is the mean of γ along x, y and z. The optical modes at Γ are these. Modes within 0.005 THz share their mean. No separate long-range electric term is added to the phonons, so the splitting of longitudinal from transverse optical modes is missing at Γ and rough near it.

| Mode | THz | Mostly | γ xx | γ yy | γ zz | γ volume |
| --- | --- | --- | --- | --- | --- | --- |
| 4 | 0.97 | O 36% | 2.15 | 0.44 | −0.90 | 0.57 |
| 5 | 1.20 | Cu 49% | 0.30 | −0.16 | 1.17 | 0.44 |
| 6 | 1.56 | Cu 49% | 1.17 | 0.66 | 0.99 | 0.94 |
| 7 | 1.60 | Cu 39% | 1.13 | 0.15 | 1.23 | 0.84 |
| 8 | 2.10 | Cu 63% | 1.26 | 0.01 | 2.65 | 1.31 |
| 9 | 2.38 | Cu 58% | 1.71 | 0.60 | 1.95 | 1.42 |
| 10 | 2.48 | Cu 51% | 1.28 | 0.35 | 1.38 | 1.00 |
| 11 | 2.64 | Cu 66% | 1.70 | 0.83 | 1.55 | 1.36 |
| 12 | 2.65 | Cu 85% | 3.06 | 1.98 | 1.06 | 2.03 |
| 13 | 2.87 | Cu 71% | 2.78 | 1.24 | 0.98 | 1.67 |
| 14 | 2.98 | Cu 81% | 3.11 | 1.62 | 2.53 | 2.42 |
| 15 | 3.06 | Cu 71% | 2.33 | 0.89 | 1.55 | 1.59 |
| 16 | 3.13 | O 48% | 3.10 | 1.33 | 0.33 | 1.58 |
| 17 | 3.31 | Cu 68% | 2.40 | 1.11 | 0.53 | 1.35 |
| 18 | 3.38 | Cu 50% | 2.42 | 0.53 | 0.15 | 1.03 |
| 19 | 3.54 | Cu 58% | 1.33 | 0.21 | 0.45 | 0.66 |
| 20 | 3.68 | Cu 50% | 1.01 | 0.27 | 0.86 | 0.71 |
| 21 | 3.94 | O 47% | 0.50 | −0.33 | 0.55 | 0.24 |
| 22 | 3.97 | Cu 52% | 1.09 | −0.03 | 0.69 | 0.58 |
| 23 | 4.03 | Cu 57% | 0.85 | 0.17 | 0.90 | 0.64 |
| 24 | 4.18 | O 33% | 1.06 | 0.53 | 1.00 | 0.86 |
| 25 | 4.37 | O 46% | 0.79 | −0.14 | 2.05 | 0.90 |
| 26 | 4.50 | Cu 65% | 0.71 | 0.48 | 0.72 | 0.64 |
| 27 | 4.73 | Cu 50% | 0.93 | 0.56 | 0.83 | 0.77 |
| 28 | 4.77 | Cu 51% | 0.80 | 0.48 | 0.79 | 0.69 |
| 29 | 5.13 | O 45% | 0.88 | 0.36 | 1.56 | 0.93 |
| 30 | 5.17 | O 49% | 1.00 | 0.49 | 1.54 | 1.01 |
| 31 | 5.31 | Cu 47% | 0.90 | 0.57 | 0.92 | 0.80 |
| 32 | 5.45 | O 54% | 1.16 | −0.13 | 1.02 | 0.68 |
| 33 | 5.56 | O 49% | 1.22 | −0.18 | 1.28 | 0.77 |
| 34 | 5.73 | Cu 46% | 1.07 | 0.20 | 0.81 | 0.70 |
| 35 | 5.93 | O 55% | 0.56 | 0.81 | 1.65 | 1.00 |
| 36 | 6.04 | O 38% | 1.25 | 0.72 | 1.05 | 1.01 |
| 37 | 6.10 | O 52% | 0.95 | 0.18 | 1.91 | 1.01 |
| 38 | 6.22 | O 59% | 1.83 | 0.57 | 0.14 | 0.84 |
| 39 | 6.24 | Cu 53% | 1.08 | 0.95 | 0.61 | 0.88 |
| 40 | 6.34 | O 37% | 1.30 | 1.17 | 0.63 | 1.04 |
| 41 | 6.38 | O 70% | 0.01 | 0.81 | 1.03 | 0.61 |
| 42 | 6.44 | O 47% | 0.55 | 0.63 | 1.04 | 0.74 |
| 43 | 6.56 | Cu 52% | 1.12 | 1.14 | 0.63 | 0.96 |
| 44 | 6.62 | Cu 56% | 1.47 | 1.12 | 0.25 | 0.95 |
| 45 | 6.70 | O 39% | 0.90 | 1.27 | 1.77 | 1.31 |
| 46 | 6.82 | Cu 39% | 1.17 | 0.57 | 1.19 | 0.98 |
| 47 | 6.86 | O 43% | 0.74 | 0.81 | 1.90 | 1.15 |
| 48 | 6.96 | O 47% | 0.83 | 1.32 | 2.43 | 1.53 |
| 49 | 7.37 | O 52% | 1.07 | 0.86 | 0.98 | 0.97 |
| 50 | 7.52 | O 47% | 1.42 | 0.75 | 1.69 | 1.29 |
| 51 | 7.56 | O 61% | 3.61 | 1.13 | 0.99 | 1.91 |
| 52 | 7.70 | O 75% | 0.96 | 1.13 | 0.53 | 0.87 |
| 53 | 7.74 | O 66% | 1.33 | 0.64 | 1.59 | 1.18 |
| 54 | 7.87 | O 53% | 0.38 | 0.68 | 1.35 | 0.80 |
| 55 | 8.00 | O 56% | 0.85 | 1.10 | 1.42 | 1.12 |
| 56 | 8.11 | O 56% | 1.28 | 1.72 | 1.30 | 1.43 |
| 57 | 8.17 | O 72% | 0.68 | 0.72 | 0.46 | 0.62 |
| 58 | 8.35 | O 76% | 0.52 | 1.25 | 0.07 | 0.62 |
| 59 | 8.49 | O 69% | 0.68 | 1.21 | 0.62 | 0.84 |
| 60 | 8.76 | O 77% | 0.50 | 1.55 | 0.28 | 0.77 |
| 61 | 8.82 | O 70% | 0.87 | 1.06 | 1.01 | 0.98 |
| 62 | 8.83 | O 62% | 1.05 | 0.96 | 1.09 | 1.03 |
| 63 | 9.17 | O 58% | 0.91 | 1.29 | 0.75 | 0.98 |
| 64 | 9.38 | O 58% | 0.89 | 0.81 | 1.47 | 1.06 |
| 65 | 9.51 | O 51% | 0.73 | 0.51 | 1.87 | 1.04 |
| 66 | 9.55 | O 60% | 0.76 | 1.15 | 1.09 | 1.00 |
| 67 | 9.57 | O 64% | 0.97 | 0.98 | 1.63 | 1.19 |
| 68 | 9.78 | O 57% | 0.89 | 0.61 | 1.45 | 0.99 |
| 69 | 9.91 | O 53% | 1.14 | 1.13 | 1.97 | 1.41 |
| 70 | 10.37 | O 65% | 0.54 | 1.05 | 1.07 | 0.89 |
| 71 | 10.56 | O 63% | 0.65 | 1.06 | 1.38 | 1.03 |
| 72 | 10.74 | O 64% | 0.53 | 1.34 | 1.80 | 1.23 |
| 73 | 10.75 | O 50% | 1.29 | 0.86 | 2.01 | 1.38 |
| 74 | 11.05 | O 73% | 1.66 | 1.66 | 1.01 | 1.44 |
| 75 | 11.19 | O 76% | 1.38 | 1.16 | 1.46 | 1.33 |
| 76 | 11.25 | O 71% | 1.41 | 1.03 | 0.80 | 1.08 |
| 77 | 11.30 | O 59% | 1.21 | 0.71 | 0.87 | 0.93 |
| 78 | 11.37 | O 58% | 1.36 | 0.91 | 0.45 | 0.91 |
| 79 | 11.40 | O 68% | 1.21 | 0.70 | 0.42 | 0.78 |
| 80 | 11.48 | O 65% | 1.19 | 0.58 | 0.49 | 0.75 |
| 81 | 11.64 | O 75% | 1.76 | 1.21 | 0.82 | 1.26 |
| 82 | 11.66 | O 80% | 1.34 | 1.20 | 1.01 | 1.18 |
| 83 | 11.82 | O 80% | 1.38 | 1.18 | 0.77 | 1.11 |
| 84 | 11.88 | O 70% | 1.57 | 1.04 | 1.11 | 1.24 |
| 85 | 12.04 | O 90% | 0.92 | 0.63 | 0.05 | 0.53 |
| 86 | 12.61 | O 95% | 0.35 | 0.57 | 0.06 | 0.33 |
| 87 | 12.89 | O 91% | −0.08 | 0.22 | 0.31 | 0.15 |
| 88 | 12.97 | O 93% | 0.13 | 0.38 | 0.32 | 0.28 |
| 89 | 13.26 | O 82% | 0.11 | 0.49 | 0.79 | 0.47 |
| 90 | 13.42 | O 84% | 0.10 | 0.69 | 0.82 | 0.54 |
| 91 | 13.93 | O 80% | 0.21 | 0.42 | 0.94 | 0.52 |
| 92 | 14.04 | O 84% | 0.23 | 0.58 | 0.72 | 0.51 |
| 93 | 15.14 | O 89% | 0.78 | 0.95 | 0.78 | 0.84 |
| 94 | 15.24 | O 88% | 0.72 | 0.92 | 0.71 | 0.78 |
| 95 | 15.43 | O 90% | 0.72 | 0.96 | 0.84 | 0.84 |
| 96 | 15.52 | O 85% | 0.36 | 0.22 | 0.81 | 0.46 |
| 97 | 15.57 | O 95% | 0.68 | 0.50 | 1.42 | 0.87 |
| 98 | 16.32 | O 80% | 0.46 | 0.76 | 0.47 | 0.56 |
| 99 | 16.38 | O 79% | 0.29 | 0.35 | 0.47 | 0.37 |
| 100 | 16.38 | O 82% | 0.32 | 0.78 | 0.45 | 0.52 |
| 101 | 17.02 | O 81% | 0.34 | 0.53 | 0.20 | 0.35 |
| 102 | 17.05 | O 82% | 0.34 | 0.54 | 0.16 | 0.34 |
| 103 | 17.16 | O 80% | 0.30 | 0.44 | 0.42 | 0.39 |
| 104 | 17.17 | O 77% | 0.29 | 0.30 | 0.18 | 0.26 |
| 105 | 17.48 | O 74% | 0.19 | 0.33 | 0.75 | 0.42 |
| 106 | 17.72 | O 78% | 0.08 | 0.33 | 0.58 | 0.33 |
| 107 | 17.85 | O 81% | 0.30 | 0.20 | 0.09 | 0.20 |
| 108 | 17.89 | O 77% | 0.22 | 0.26 | 0.55 | 0.34 |
| 109 | 18.13 | O 79% | 0.38 | 0.27 | 0.56 | 0.40 |
| 110 | 18.24 | O 79% | 0.16 | 0.49 | 0.83 | 0.49 |
| 111 | 18.34 | O 84% | 0.42 | 0.53 | 0.23 | 0.40 |
| 112 | 18.44 | O 81% | 0.48 | 0.53 | 0.37 | 0.46 |
| 113 | 18.59 | O 83% | 0.46 | 0.52 | 0.33 | 0.44 |
| 114 | 18.69 | O 80% | 0.61 | 0.63 | 0.38 | 0.54 |
| 115 | 18.81 | O 79% | 0.43 | 0.49 | 0.34 | 0.42 |
| 116 | 18.83 | O 79% | 0.38 | 0.46 | 0.30 | 0.38 |
| 117 | 19.31 | O 81% | 0.54 | 0.30 | 0.64 | 0.49 |
| 118 | 19.35 | O 81% | 0.56 | 0.32 | 0.61 | 0.50 |
| 119 | 19.65 | O 77% | 0.49 | 0.26 | 1.13 | 0.63 |
| 120 | 19.67 | O 73% | 0.58 | 0.27 | 0.88 | 0.58 |
| 121 | 19.94 | O 84% | 0.67 | 0.24 | 0.90 | 0.60 |
| 122 | 19.98 | O 83% | 0.65 | 0.28 | 0.99 | 0.64 |
| 123 | 20.04 | O 82% | 0.38 | 0.25 | 0.84 | 0.49 |
| 124 | 20.05 | O 82% | 0.45 | 0.27 | 0.87 | 0.53 |
| 125 | 28.64 | O 90% | 0.44 | 0.55 | 0.81 | 0.60 |
| 126 | 28.69 | O 94% | 0.36 | 0.50 | 0.70 | 0.52 |
| 127 | 28.81 | O 81% | 0.45 | 0.49 | 0.52 | 0.49 |
| 128 | 28.89 | O 90% | 0.39 | 0.44 | 0.55 | 0.46 |
| 129 | 28.91 | O 92% | 0.45 | 0.44 | 0.62 | 0.50 |
| 130 | 28.95 | O 91% | 0.38 | 0.56 | 0.64 | 0.53 |
| 131 | 29.02 | O 87% | 0.42 | 0.44 | 0.48 | 0.45 |
| 132 | 29.17 | O 90% | 0.43 | 0.38 | 0.45 | 0.42 |
| 133 | 29.17 | O 88% | 0.43 | 0.38 | 0.45 | 0.42 |
| 134 | 29.23 | O 75% | 0.59 | 0.61 | 0.45 | 0.55 |
| 135 | 29.29 | O 69% | 0.61 | 0.52 | 0.44 | 0.52 |
| 136 | 29.50 | O 68% | 0.62 | 0.45 | 0.51 | 0.53 |
| 137 | 29.82 | O 61% | 0.57 | 0.47 | 0.34 | 0.46 |
| 138 | 29.92 | O 60% | 0.47 | 0.43 | 0.45 | 0.45 |
| 139 | 30.18 | O 60% | 0.51 | 0.47 | 0.45 | 0.48 |
| 140 | 30.39 | O 59% | 0.34 | 0.57 | 0.58 | 0.50 |
| 141 | 30.45 | O 61% | 0.64 | 0.40 | 0.57 | 0.54 |
| 142 | 30.70 | O 61% | 0.59 | 0.39 | 0.54 | 0.51 |
| 143 | 30.80 | O 63% | 0.41 | 0.41 | 0.43 | 0.41 |
| 144 | 30.84 | O 62% | 0.49 | 0.40 | 0.43 | 0.44 |
| 145 | 30.99 | O 61% | 0.63 | 0.33 | 0.50 | 0.49 |
| 146 | 31.02 | O 61% | 0.59 | 0.44 | 0.56 | 0.53 |
| 147 | 31.28 | O 60% | 0.34 | 0.35 | 0.44 | 0.38 |
| 148 | 31.58 | O 59% | 0.31 | 0.31 | 0.31 | 0.31 |
| 149 | 32.51 | O 59% | 0.17 | 0.51 | 0.54 | 0.41 |
| 150 | 32.66 | O 59% | 0.21 | 0.50 | 0.51 | 0.41 |
| 151 | 32.93 | O 60% | 0.30 | 0.33 | 0.34 | 0.32 |
| 152 | 32.95 | O 59% | 0.18 | 0.46 | 0.47 | 0.37 |
| 153 | 33.00 | O 55% | 0.22 | 0.26 | 0.48 | 0.32 |
| 154 | 33.36 | O 59% | 0.23 | 0.47 | 0.51 | 0.40 |
| 155 | 33.38 | O 60% | 0.42 | 0.37 | 0.30 | 0.37 |
| 156 | 33.92 | O 58% | 0.41 | 0.35 | 0.50 | 0.42 |

Over the whole mesh, with the branches numbered by frequency at each wave vector:

| Branch | Range (THz) | Mean γ | Its standard deviation | Heat capacity at 300 K (k) | Mostly |
| --- | --- | --- | --- | --- | --- |
| 1 | 0.46 to 2.43 | 1.41 | 0.46 | 0.992 | Cu 54% |
| 2 | 0.54 to 2.55 | 1.19 | 0.50 | 0.991 | Cu 68% |
| 3 | 0.74 to 2.61 | 1.37 | 0.53 | 0.990 | Cu 67% |
| 4 | 0.94 to 2.70 | 1.33 | 0.53 | 0.989 | Cu 68% |
| 5 | 1.25 to 2.86 | 1.36 | 0.55 | 0.987 | Cu 60% |
| 6 | 1.41 to 3.02 | 1.44 | 0.51 | 0.986 | Cu 69% |
| 7 | 1.90 to 3.14 | 1.25 | 0.44 | 0.984 | Cu 69% |
| 8 | 1.97 to 3.43 | 1.06 | 0.42 | 0.983 | Cu 64% |
| 9 | 2.12 to 3.51 | 1.15 | 0.36 | 0.981 | Cu 60% |
| 10 | 2.44 to 3.58 | 1.00 | 0.42 | 0.979 | Cu 61% |
| 11 | 2.57 to 3.66 | 0.91 | 0.37 | 0.978 | Cu 62% |
| 12 | 2.72 to 3.71 | 0.92 | 0.38 | 0.976 | Cu 60% |
| 13 | 2.83 to 3.91 | 1.02 | 0.45 | 0.975 | Cu 58% |
| 14 | 2.93 to 3.99 | 0.89 | 0.34 | 0.973 | Cu 60% |
| 15 | 3.02 to 4.15 | 0.99 | 0.38 | 0.971 | Cu 57% |
| 16 | 3.21 to 4.25 | 0.85 | 0.26 | 0.969 | Cu 53% |
| 17 | 3.33 to 4.35 | 0.82 | 0.28 | 0.967 | Cu 52% |
| 18 | 3.37 to 4.42 | 0.80 | 0.29 | 0.965 | Cu 50% |
| 19 | 3.58 to 4.48 | 0.83 | 0.24 | 0.964 | Cu 49% |
| 20 | 3.66 to 4.57 | 0.76 | 0.21 | 0.962 | Cu 47% |
| 21 | 3.83 to 4.63 | 0.74 | 0.21 | 0.960 | Cu 45% |
| 22 | 3.96 to 4.72 | 0.74 | 0.17 | 0.958 | Cu 44% |
| 23 | 4.03 to 4.84 | 0.72 | 0.17 | 0.957 | Cu 44% |
| 24 | 4.25 to 4.92 | 0.69 | 0.20 | 0.955 | Cu 43% |
| 25 | 4.34 to 5.00 | 0.71 | 0.17 | 0.953 | Cu 42% |
| 26 | 4.52 to 5.09 | 0.66 | 0.16 | 0.952 | Cu 43% |
| 27 | 4.66 to 5.17 | 0.72 | 0.16 | 0.950 | Cu 41% |
| 28 | 4.72 to 5.26 | 0.76 | 0.16 | 0.948 | O 41% |
| 29 | 4.88 to 5.35 | 0.76 | 0.16 | 0.946 | O 42% |
| 30 | 4.99 to 5.41 | 0.76 | 0.13 | 0.944 | O 44% |
| 31 | 5.08 to 5.52 | 0.79 | 0.15 | 0.942 | O 46% |
| 32 | 5.23 to 5.58 | 0.82 | 0.15 | 0.940 | O 47% |
| 33 | 5.35 to 5.65 | 0.85 | 0.16 | 0.938 | O 49% |
| 34 | 5.47 to 5.83 | 0.82 | 0.14 | 0.935 | O 49% |
| 35 | 5.56 to 5.97 | 0.81 | 0.14 | 0.933 | O 49% |
| 36 | 5.65 to 6.04 | 0.85 | 0.13 | 0.931 | O 47% |
| 37 | 5.77 to 6.13 | 0.88 | 0.17 | 0.929 | O 45% |
| 38 | 5.85 to 6.22 | 0.90 | 0.14 | 0.926 | O 46% |
| 39 | 5.94 to 6.32 | 0.98 | 0.21 | 0.924 | O 46% |
| 40 | 6.08 to 6.37 | 0.91 | 0.19 | 0.922 | O 46% |
| 41 | 6.16 to 6.45 | 0.97 | 0.17 | 0.919 | O 44% |
| 42 | 6.30 to 6.55 | 1.03 | 0.16 | 0.917 | O 48% |
| 43 | 6.37 to 6.66 | 1.05 | 0.17 | 0.914 | O 49% |
| 44 | 6.48 to 6.75 | 1.04 | 0.15 | 0.912 | O 50% |
| 45 | 6.60 to 6.85 | 1.05 | 0.18 | 0.909 | O 54% |
| 46 | 6.68 to 7.01 | 1.08 | 0.23 | 0.906 | O 46% |
| 47 | 6.77 to 7.19 | 1.10 | 0.22 | 0.902 | O 47% |
| 48 | 6.96 to 7.28 | 1.14 | 0.27 | 0.898 | O 46% |
| 49 | 7.14 to 7.59 | 1.22 | 0.26 | 0.893 | O 47% |
| 50 | 7.32 to 7.72 | 1.15 | 0.32 | 0.889 | O 53% |
| 51 | 7.47 to 7.82 | 1.09 | 0.28 | 0.885 | O 54% |
| 52 | 7.63 to 7.94 | 1.13 | 0.26 | 0.881 | O 57% |
| 53 | 7.70 to 8.08 | 1.13 | 0.27 | 0.877 | O 59% |
| 54 | 7.78 to 8.28 | 1.02 | 0.24 | 0.873 | O 56% |
| 55 | 7.91 to 8.40 | 0.95 | 0.24 | 0.869 | O 62% |
| 56 | 8.02 to 8.54 | 0.98 | 0.23 | 0.865 | O 66% |
| 57 | 8.23 to 8.67 | 0.95 | 0.20 | 0.861 | O 69% |
| 58 | 8.33 to 8.85 | 0.97 | 0.27 | 0.858 | O 68% |
| 59 | 8.43 to 8.91 | 0.95 | 0.18 | 0.855 | O 69% |
| 60 | 8.51 to 8.99 | 0.92 | 0.20 | 0.852 | O 70% |
| 61 | 8.60 to 9.05 | 1.03 | 0.21 | 0.849 | O 66% |
| 62 | 8.81 to 9.17 | 0.97 | 0.16 | 0.845 | O 66% |
| 63 | 8.88 to 9.36 | 1.00 | 0.13 | 0.840 | O 63% |
| 64 | 9.03 to 9.41 | 1.04 | 0.17 | 0.837 | O 62% |
| 65 | 9.12 to 9.52 | 1.00 | 0.14 | 0.833 | O 63% |
| 66 | 9.35 to 9.65 | 1.05 | 0.15 | 0.828 | O 64% |
| 67 | 9.45 to 9.79 | 1.00 | 0.10 | 0.823 | O 62% |
| 68 | 9.54 to 9.92 | 1.04 | 0.10 | 0.819 | O 61% |
| 69 | 9.68 to 10.13 | 1.14 | 0.17 | 0.815 | O 60% |
| 70 | 9.85 to 10.41 | 1.13 | 0.12 | 0.809 | O 63% |
| 71 | 9.92 to 10.55 | 1.19 | 0.09 | 0.804 | O 63% |
| 72 | 10.11 to 10.71 | 1.22 | 0.08 | 0.799 | O 61% |
| 73 | 10.24 to 10.78 | 1.37 | 0.12 | 0.795 | O 60% |
| 74 | 10.33 to 11.08 | 1.28 | 0.11 | 0.788 | O 69% |
| 75 | 10.57 to 11.19 | 1.18 | 0.10 | 0.783 | O 71% |
| 76 | 10.68 to 11.28 | 1.11 | 0.11 | 0.779 | O 70% |
| 77 | 10.77 to 11.35 | 1.16 | 0.18 | 0.776 | O 69% |
| 78 | 10.84 to 11.44 | 1.11 | 0.18 | 0.773 | O 66% |
| 79 | 10.93 to 11.53 | 1.03 | 0.14 | 0.770 | O 64% |
| 80 | 11.06 to 11.61 | 1.10 | 0.22 | 0.766 | O 67% |
| 81 | 11.12 to 11.67 | 1.04 | 0.16 | 0.762 | O 68% |
| 82 | 11.23 to 11.80 | 0.98 | 0.18 | 0.758 | O 68% |
| 83 | 11.40 to 11.87 | 1.01 | 0.18 | 0.755 | O 69% |
| 84 | 11.63 to 11.99 | 1.22 | 0.15 | 0.747 | O 72% |
| 85 | 12.02 to 12.52 | 0.58 | 0.06 | 0.735 | O 93% |
| 86 | 12.53 to 12.96 | 0.41 | 0.07 | 0.714 | O 93% |
| 87 | 12.89 to 13.40 | 0.24 | 0.06 | 0.703 | O 88% |
| 88 | 12.95 to 13.41 | 0.30 | 0.07 | 0.700 | O 90% |
| 89 | 13.22 to 13.69 | 0.46 | 0.04 | 0.689 | O 83% |
| 90 | 13.43 to 13.87 | 0.44 | 0.08 | 0.681 | O 83% |
| 91 | 13.61 to 13.94 | 0.47 | 0.06 | 0.676 | O 81% |
| 92 | 13.81 to 14.11 | 0.59 | 0.07 | 0.670 | O 80% |
| 93 | 14.93 to 15.48 | 0.69 | 0.09 | 0.622 | O 88% |
| 94 | 15.00 to 15.60 | 0.70 | 0.05 | 0.619 | O 88% |
| 95 | 15.12 to 15.74 | 0.74 | 0.08 | 0.615 | O 87% |
| 96 | 15.42 to 15.77 | 0.73 | 0.06 | 0.611 | O 88% |
| 97 | 15.57 to 15.85 | 0.74 | 0.06 | 0.606 | O 86% |
| 98 | 16.01 to 16.32 | 0.64 | 0.03 | 0.589 | O 82% |
| 99 | 16.08 to 16.39 | 0.42 | 0.04 | 0.586 | O 81% |
| 100 | 16.09 to 16.42 | 0.47 | 0.06 | 0.585 | O 82% |
| 101 | 16.90 to 17.20 | 0.33 | 0.05 | 0.557 | O 80% |
| 102 | 17.01 to 17.24 | 0.35 | 0.06 | 0.554 | O 82% |
| 103 | 17.08 to 17.33 | 0.36 | 0.06 | 0.552 | O 81% |
| 104 | 17.18 to 17.42 | 0.38 | 0.05 | 0.547 | O 78% |
| 105 | 17.28 to 17.69 | 0.38 | 0.05 | 0.541 | O 77% |
| 106 | 17.50 to 17.80 | 0.30 | 0.05 | 0.535 | O 78% |
| 107 | 17.72 to 17.95 | 0.31 | 0.05 | 0.530 | O 78% |
| 108 | 17.76 to 17.98 | 0.32 | 0.06 | 0.527 | O 79% |
| 109 | 17.96 to 18.24 | 0.42 | 0.04 | 0.519 | O 79% |
| 110 | 18.03 to 18.33 | 0.40 | 0.06 | 0.516 | O 80% |
| 111 | 18.27 to 18.53 | 0.47 | 0.05 | 0.510 | O 81% |
| 112 | 18.32 to 18.59 | 0.46 | 0.04 | 0.506 | O 81% |
| 113 | 18.38 to 18.73 | 0.47 | 0.04 | 0.503 | O 80% |
| 114 | 18.65 to 18.98 | 0.47 | 0.05 | 0.495 | O 81% |
| 115 | 18.70 to 19.01 | 0.41 | 0.04 | 0.492 | O 80% |
| 116 | 18.77 to 19.11 | 0.45 | 0.06 | 0.491 | O 81% |
| 117 | 19.25 to 19.44 | 0.51 | 0.03 | 0.475 | O 83% |
| 118 | 19.26 to 19.46 | 0.52 | 0.03 | 0.475 | O 83% |
| 119 | 19.56 to 19.79 | 0.60 | 0.05 | 0.464 | O 81% |
| 120 | 19.67 to 19.92 | 0.61 | 0.05 | 0.460 | O 82% |
| 121 | 19.84 to 20.15 | 0.57 | 0.04 | 0.453 | O 81% |
| 122 | 19.99 to 20.29 | 0.55 | 0.05 | 0.450 | O 85% |
| 123 | 20.04 to 20.41 | 0.55 | 0.06 | 0.448 | O 84% |
| 124 | 20.05 to 20.52 | 0.60 | 0.04 | 0.445 | O 84% |
| 125 | 28.58 to 28.66 | 0.66 | 0.03 | 0.220 | O 80% |
| 126 | 28.64 to 28.72 | 0.58 | 0.05 | 0.218 | O 87% |
| 127 | 28.72 to 28.86 | 0.56 | 0.04 | 0.217 | O 84% |
| 128 | 28.82 to 28.90 | 0.57 | 0.04 | 0.215 | O 87% |
| 129 | 28.84 to 28.92 | 0.52 | 0.05 | 0.214 | O 86% |
| 130 | 28.89 to 28.97 | 0.50 | 0.03 | 0.213 | O 91% |
| 131 | 28.98 to 29.08 | 0.46 | 0.05 | 0.212 | O 88% |
| 132 | 29.04 to 29.16 | 0.44 | 0.05 | 0.210 | O 89% |
| 133 | 29.09 to 29.20 | 0.46 | 0.05 | 0.209 | O 85% |
| 134 | 29.14 to 29.24 | 0.46 | 0.05 | 0.208 | O 86% |
| 135 | 29.17 to 29.28 | 0.45 | 0.07 | 0.208 | O 85% |
| 136 | 29.33 to 29.72 | 0.58 | 0.04 | 0.202 | O 67% |
| 137 | 29.55 to 29.94 | 0.48 | 0.01 | 0.198 | O 65% |
| 138 | 29.56 to 30.17 | 0.48 | 0.02 | 0.197 | O 65% |
| 139 | 29.90 to 30.63 | 0.45 | 0.03 | 0.189 | O 62% |
| 140 | 30.03 to 30.68 | 0.45 | 0.02 | 0.187 | O 61% |
| 141 | 30.18 to 30.86 | 0.47 | 0.03 | 0.184 | O 61% |
| 142 | 30.33 to 30.96 | 0.46 | 0.03 | 0.181 | O 60% |
| 143 | 30.45 to 31.25 | 0.43 | 0.05 | 0.177 | O 60% |
| 144 | 30.60 to 31.38 | 0.44 | 0.04 | 0.175 | O 60% |
| 145 | 30.68 to 32.27 | 0.45 | 0.04 | 0.169 | O 60% |
| 146 | 31.02 to 32.29 | 0.40 | 0.06 | 0.163 | O 60% |
| 147 | 31.31 to 32.38 | 0.38 | 0.06 | 0.160 | O 59% |
| 148 | 31.60 to 32.70 | 0.36 | 0.06 | 0.156 | O 58% |
| 149 | 32.51 to 32.92 | 0.39 | 0.03 | 0.147 | O 58% |
| 150 | 32.62 to 33.14 | 0.39 | 0.03 | 0.145 | O 58% |
| 151 | 32.79 to 33.24 | 0.38 | 0.04 | 0.144 | O 58% |
| 152 | 32.91 to 33.76 | 0.35 | 0.03 | 0.139 | O 58% |
| 153 | 32.99 to 34.06 | 0.33 | 0.03 | 0.135 | O 58% |
| 154 | 33.21 to 34.81 | 0.36 | 0.04 | 0.130 | O 58% |
| 155 | 33.52 to 34.95 | 0.34 | 0.05 | 0.127 | O 57% |
| 156 | 33.87 to 35.29 | 0.35 | 0.04 | 0.125 | O 57% |

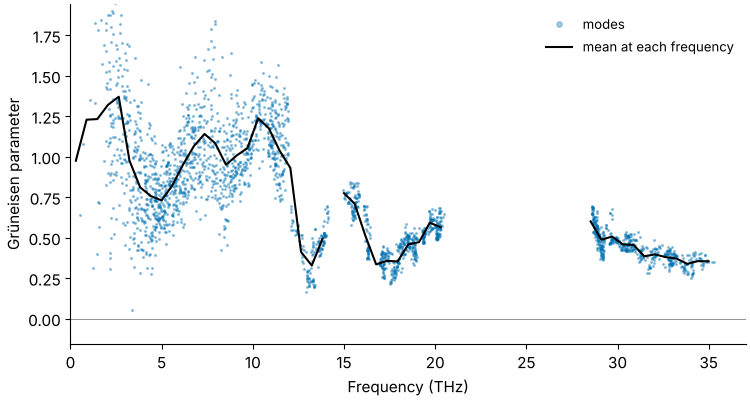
The volume Grüneisen parameters of 2,500 modes of ordering F3-1 picked at random from the mesh, of which 13 lie outside the plot. A positive one softens as the crystal swells. Modes with a negative one hold 0.0% of the heat capacity at 300 K.

#### Expansion to first order

Warming at a fixed cell builds up a thermal pressure, positive in compression, whose slope with temperature is Σ c·γᵢ/V over the modes, where c is a mode's heat capacity. Letting the cell yield turns that into α = S·Σ c·γ/V. At 300 K, Cv = 1.9907 k per atom and V = 10.910 Å³ per atom, so Cv/V = 2.5193 MPa/K.

| Direction | γ, weighted by heat capacity | Thermal pressure's slope (MPa/K) | α (10⁻⁶/K) |
| --- | --- | --- | --- |
| xx | 0.949 | 2.392 | 9.83 |
| yy | 0.736 | 1.854 | 5.46 |
| zz | 0.894 | 2.252 | 6.68 |
| yz | 0.063 | 0.160 | −2.86 |
| xz | −0.016 | −0.041 | 4.88 |
| xy | 0.005 | 0.013 | −3.30 |

The first three add up to a volume coefficient of 22.0×10⁻⁶/K, and the shears are engineering strains. The tensor's principal values are 4.5, 5.6, 11.9×10⁻⁶/K. Zero-point motion alone swells the static cell by 0.75% in volume. The heat capacity at constant pressure adds T·V·α·C·α, which is 0.0114 k per atom at 300 K.

| T (K) | γ = αBV/Cv | α along a (10⁻⁶/K) | along b | along c | α volume | Volume over the static one (%) | Cp (J/(K mol of atoms)) |
| --- | --- | --- | --- | --- | --- | --- | --- |
| 30 | 1.432 | 0.96 | 1.04 | 0.20 | 1.72 | 0.748 | 0.741 |
| 40 | 1.298 | 1.77 | 1.74 | 0.44 | 3.11 | 0.751 | 1.479 |
| 50 | 1.200 | 2.57 | 2.33 | 0.75 | 4.53 | 0.755 | 2.328 |
| 75 | 1.070 | 4.29 | 3.43 | 1.69 | 7.89 | 0.770 | 4.552 |
| 100 | 1.007 | 5.63 | 4.23 | 2.63 | 10.81 | 0.794 | 6.633 |
| 125 | 0.966 | 6.65 | 4.85 | 3.45 | 13.25 | 0.824 | 8.480 |
| 150 | 0.934 | 7.43 | 5.35 | 4.15 | 15.26 | 0.860 | 10.102 |
| 200 | 0.884 | 8.55 | 6.13 | 5.22 | 18.27 | 0.944 | 12.794 |
| 250 | 0.847 | 9.30 | 6.69 | 5.99 | 20.40 | 1.041 | 14.928 |
| 300 | 0.819 | 9.83 | 7.12 | 6.57 | 21.97 | 1.147 | 16.646 |
| 350 | 0.798 | 10.23 | 7.45 | 7.01 | 23.17 | 1.260 | 18.037 |
| 400 | 0.782 | 10.54 | 7.71 | 7.36 | 24.09 | 1.378 | 19.166 |
| 450 | 0.769 | 10.78 | 7.92 | 7.63 | 24.82 | 1.500 | 20.085 |
| 500 | 0.760 | 10.97 | 8.09 | 7.84 | 25.40 | 1.626 | 20.837 |
| 600 | 0.746 | 11.24 | 8.33 | 8.15 | 26.24 | 1.885 | 21.971 |
| 700 | 0.737 | 11.42 | 8.50 | 8.36 | 26.80 | 2.150 | 22.767 |
| 800 | 0.731 | 11.55 | 8.62 | 8.51 | 27.20 | 2.420 | 23.346 |
| 900 | 0.727 | 11.64 | 8.70 | 8.61 | 27.48 | 2.693 | 23.782 |
| 1000 | 0.723 | 11.71 | 8.76 | 8.69 | 27.69 | 2.969 | 24.122 |

Under 30 K the mesh is too coarse for the few modes that count.

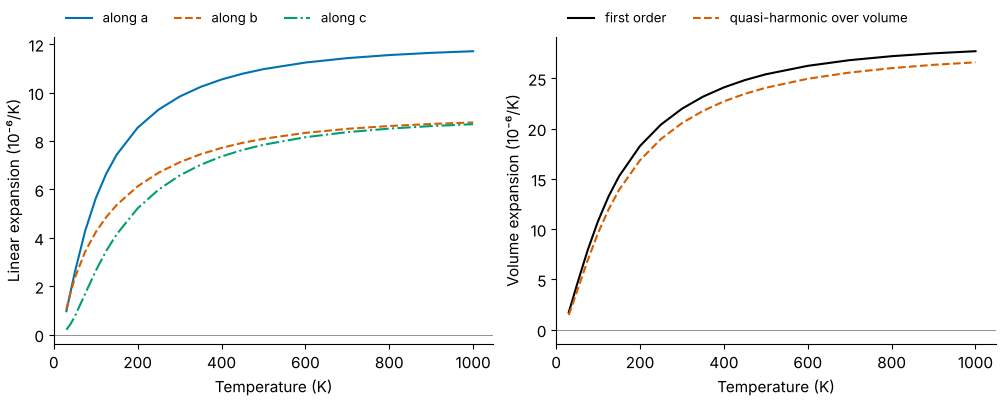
The coefficients of thermal expansion of ordering F3-1, along the conventional cell's axes to first order (left) and of its volume (right). The quasi-harmonic curve ends where its least free energy leaves the volumes in the fit, or at 1,000 K.

#### The quasi-harmonic approximation over volume

At each of these volumes the cell's shape and the atoms were relaxed in the static potential, and the phonons were calculated again. Energies are in meV per atom, the static one being measured from the static minimum.

| Change (%) | Volume (Å³/atom) | Static energy | Static pressure (GPa) | Lowest mode (THz) | Mean (THz) | Phonons' free energy at 0 K | 300 K | 600 K | 900 K | In the fit |
| --- | --- | --- | --- | --- | --- | --- | --- | --- | --- | --- |
| −3.5 | 10.528 | 4.23 | 3.682 | 0.49 | 14.594 | 90.54 | 68.32 | −3.81 | −110.18 | yes |
| −2.0 | 10.691 | 1.34 | 2.013 | 0.48 | 14.469 | 89.76 | 67.15 | −5.70 | −112.88 | yes |
| −1.0 | 10.801 | 0.33 | 0.973 | 0.48 | 14.392 | 89.28 | 66.52 | −6.70 | −114.29 | yes |
| 0.0 | 10.910 | 0.00 | 0.000 | 0.45 | 14.313 | 88.79 | 65.75 | −7.98 | −116.12 | yes |
| 1.0 | 11.019 | 0.31 | −0.904 | 0.45 | 14.235 | 88.31 | 65.01 | −9.20 | −117.86 | yes |
| 2.0 | 11.128 | 1.21 | −1.734 | 0.45 | 14.168 | 87.89 | 64.38 | −10.21 | −119.31 | yes |
| 3.5 | 11.291 | 3.58 | −2.892 | 0.44 | 14.071 | 87.29 | 63.49 | −11.66 | −121.37 | yes |
| 5.0 | 11.455 | 7.09 | −3.976 | 0.41 | 13.974 | 86.69 | 62.56 | −13.18 | −123.55 | yes |
| 7.0 | 11.673 | 13.33 | −5.186 | 0.38 | 13.854 | 85.94 | 61.31 | −15.28 | −126.57 | yes |
| 9.5 | 11.946 | 23.27 | −6.434 | 0.32 | 13.728 | 85.16 | 60.03 | −17.42 | −129.64 | yes |

The static energy is fitted by a third-order Birch–Murnaghan curve, which gives the calculated pressures within 0.05 GPa, and the phonons' free energy by a parabola, which misses it at 300 K by at most 0.062 meV per atom. Their sum F is least at the equilibrium volume. There B = V·∂²F/∂V², α = (∂s/∂V)/B with s the entropy, and Cp = Cv + T·V·B·α².

| T (K) | Volume (Å³/atom) | B (GPa) | α volume (10⁻⁶/K) | The same to first order | Cp (J/(K mol of atoms)) |
| --- | --- | --- | --- | --- | --- |
| 0 | 10.9898 | 92.1 | 0.0 | 0.0 | 0.000 |
| 50 | 10.9905 | 92.0 | 3.8 | 4.5 | 2.353 |
| 75 | 10.9919 | 91.9 | 6.9 | 7.9 | 4.590 |
| 100 | 10.9944 | 91.7 | 9.6 | 10.8 | 6.678 |
| 125 | 10.9972 | 91.6 | 12.0 | 13.3 | 8.528 |
| 150 | 11.0008 | 91.4 | 13.9 | 15.3 | 10.150 |
| 200 | 11.0093 | 91.1 | 16.9 | 18.3 | 12.839 |
| 250 | 11.0192 | 90.8 | 19.0 | 20.4 | 14.968 |
| 300 | 11.0302 | 90.4 | 20.5 | 22.0 | 16.681 |
| 350 | 11.0419 | 90.0 | 21.8 | 23.2 | 18.066 |
| 400 | 11.0543 | 89.6 | 22.7 | 24.1 | 19.189 |
| 450 | 11.0671 | 89.3 | 23.5 | 24.8 | 20.101 |
| 500 | 11.0802 | 88.9 | 24.1 | 25.4 | 20.845 |
| 600 | 11.1075 | 88.1 | 25.0 | 26.2 | 21.964 |
| 700 | 11.1355 | 87.4 | 25.6 | 26.8 | 22.745 |
| 800 | 11.1642 | 86.7 | 26.0 | 27.2 | 23.309 |
| 900 | 11.1936 | 85.9 | 26.3 | 27.5 | 23.730 |
| 1000 | 11.2231 | 85.2 | 26.6 | 27.7 | 24.055 |

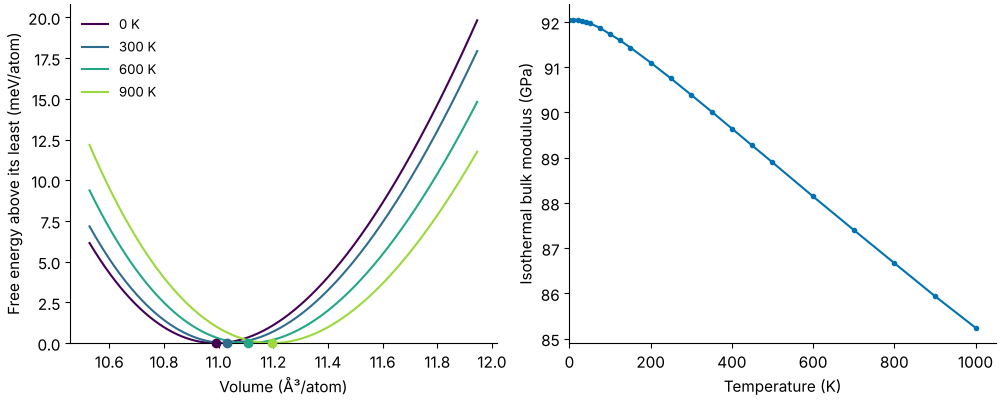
The fitted quasi-harmonic free energy of ordering F3-1 against volume, each curve measured from its own lowest value, with a dot on each minimum that lies inside the range (left). The bulk modulus is the curvature at the minimum (right).

#### Error bars

The first-order calculation was repeated with a supercell of 1560 atoms, a mesh of 10×8×2 and strains of ±1.0%. Its lowest mode is 0.50 THz. At 300 K the two runs give the following.

| Run | α along a (10⁻⁶/K) | along b | along c | α volume | γ = αBV/Cv | Static B (GPa) | Cp (J/(K mol of atoms)) | Entropy (J/(K mol of atoms)) |
| --- | --- | --- | --- | --- | --- | --- | --- | --- |
| Main | 9.83 | 7.12 | 6.57 | 21.97 | 0.82 | 93.92 | 16.65 | 16.53 |
| Repeated | 9.46 | 6.52 | 7.20 | 21.55 | 0.80 | 93.93 | 16.64 | 16.53 |

The fit over volume was repeated without an outer volume.

| Fit | B (GPa) | α volume (10⁻⁶/K) |
| --- | --- | --- |
| All volumes | 90.39 | 20.54 |
| Without the smallest | 90.43 | 20.45 |
| Without the largest | 90.25 | 20.58 |

| Value | Source | Arithmetic | Change |
| --- | --- | --- | --- |
| Volume expansion, first order (10⁻⁶/K) | supercell, mesh and strain | 21.55 − 21.97 | −0.42 |
| Volume expansion, first order (10⁻⁶/K) | the two theories | 20.54 − 21.97 | −1.43 |
| Volume expansion, quasi-harmonic over volume (10⁻⁶/K) | the two theories | 21.97 − 20.54 | 1.43 |
| Volume expansion, quasi-harmonic over volume (10⁻⁶/K) | the fit's range | 20.45 − 20.54 | −0.09 |
| Grüneisen parameter, αBV/Cv | supercell, mesh and strain | 0.80 − 0.82 | −0.02 |
| Grüneisen parameter, αBV/Cv | the two theories | −1.43 × 0.0373, which is BV/Cv in 10⁶ K | −0.05 |
| Cp (J/(K mol of atoms)) | supercell, mesh and strain | 16.64 − 16.65 | −0.01 |
| Cp (J/(K mol of atoms)) | the expansion's bar | 2 × 1.49/21.97 × 0.09, which is Cp − Cv | 0.01 |
| Vibrational entropy (J/(K mol of atoms)) | supercell, mesh and strain | 16.53 − 16.53 | 0.00 |
| Static bulk modulus (GPa) | supercell, mesh and strain | 93.93 − 93.92 | 0.01 |
| Bulk modulus, quasi-harmonic over volume (GPa) | the fit's range | 90.25 − 90.39 | −0.14 |

A value's bar is the root of the sum of the squares of its changes, and at least one in the last place that is printed.

### Ordering F3-3

The ordering (P1, 52 atoms) was taken from DFT and relaxed again in the learned potential, since phonons need a structure at rest in the forces that are used. Its volume went from 10.871 to 10.899 Å³ per atom, a change of 0.3%, and the furthest that an atom moved within the cell was 0.061 Å. The conventional cell is then a = 4.873, b = 5.280 and c = 23.642 Å, with α = 85.9°, β = 87.5° and γ = 69.1°.

The force constants come from moving each of the 52 atoms of the primitive cell by ±0.02 Å along three axes, in a supercell of 3484 atoms whose shortest repeat is 35.7 Å. On a mesh of 12×12×2 wave vectors, which avoids Γ, the frequencies reach 36.03 THz and average 14.31 THz. The lowest is 0.50 THz, so none is imaginary.

The mesh's modes are spread as follows, per atom of the crystal. Each mode is divided among the elements by their shares of its kinetic energy.

| Frequency (THz) | All | O | P | Ca | Cu |
| --- | --- | --- | --- | --- | --- |
| 0.00 to 1.20 | 0.0043 | 0.0014 | 0.0007 | 0.0002 | 0.0019 |
| 1.20 to 2.40 | 0.0764 | 0.0177 | 0.0071 | 0.0030 | 0.0485 |
| 2.40 to 3.60 | 0.1810 | 0.0428 | 0.0148 | 0.0080 | 0.1154 |
| 3.60 to 4.80 | 0.2318 | 0.0844 | 0.0232 | 0.0151 | 0.1091 |
| 4.80 to 6.00 | 0.2328 | 0.1074 | 0.0254 | 0.0184 | 0.0816 |
| 6.00 to 7.21 | 0.1890 | 0.0848 | 0.0181 | 0.0269 | 0.0592 |
| 7.21 to 8.41 | 0.1585 | 0.0932 | 0.0121 | 0.0171 | 0.0361 |
| 8.41 to 9.61 | 0.1970 | 0.1307 | 0.0221 | 0.0088 | 0.0354 |
| 9.61 to 10.81 | 0.1776 | 0.1128 | 0.0232 | 0.0080 | 0.0336 |
| 10.81 to 12.01 | 0.1449 | 0.0957 | 0.0163 | 0.0057 | 0.0271 |
| 12.01 to 13.21 | 0.0622 | 0.0524 | 0.0047 | 0.0010 | 0.0041 |
| 13.21 to 14.41 | 0.1138 | 0.0940 | 0.0139 | 0.0010 | 0.0049 |
| 14.41 to 15.61 | 0.0680 | 0.0598 | 0.0043 | 0.0002 | 0.0037 |
| 15.61 to 16.81 | 0.0859 | 0.0714 | 0.0109 | 0.0006 | 0.0030 |
| 16.81 to 18.01 | 0.1361 | 0.1070 | 0.0260 | 0.0003 | 0.0027 |
| 18.01 to 19.22 | 0.1991 | 0.1610 | 0.0324 | 0.0004 | 0.0052 |
| 19.22 to 20.42 | 0.1261 | 0.1043 | 0.0171 | 0.0003 | 0.0044 |
| 20.42 to 21.62 | 0.0003 | 0.0002 | 0.0000 | 0.0000 | 0.0000 |
| 27.62 to 28.82 | 0.0920 | 0.0762 | 0.0156 | 0.0000 | 0.0002 |
| 28.82 to 30.02 | 0.1979 | 0.1540 | 0.0434 | 0.0001 | 0.0005 |
| 30.02 to 31.23 | 0.1058 | 0.0655 | 0.0401 | 0.0000 | 0.0001 |
| 31.23 to 32.43 | 0.0664 | 0.0396 | 0.0267 | 0.0000 | 0.0001 |
| 32.43 to 33.63 | 0.0855 | 0.0503 | 0.0351 | 0.0000 | 0.0001 |
| 33.63 to 34.83 | 0.0415 | 0.0240 | 0.0175 | 0.0000 | 0.0000 |
| 34.83 to 36.03 | 0.0263 | 0.0153 | 0.0109 | 0.0000 | 0.0000 |

#### Heat capacity and entropy

With x = hν/kT, a mode adds k·x²eˣ/(eˣ − 1)² to the heat capacity, k[x/(eˣ − 1) − ln(1 − e⁻ˣ)] to the entropy, and hν/2 + kT ln(1 − e⁻ˣ) to the free energy. These are averaged over the mesh, and given per atom. The mean square frequency is 299.68 THz², which corresponds to a Debye temperature of (h/k)·√(5⟨ν²⟩/3) = 1073 K.

| T (K) | Free energy (meV) | Energy (meV) | Entropy (k) | Cv (k) | Cv (J/(g K)) |
| --- | --- | --- | --- | --- | --- |
| 0 | 88.78 | 88.78 | 0.0000 | 0.0000 | 0.0000 |
| 30 | 88.76 | 88.84 | 0.0293 | 0.0906 | 0.0266 |
| 40 | 88.72 | 88.96 | 0.0672 | 0.1800 | 0.0528 |
| 50 | 88.64 | 89.15 | 0.1182 | 0.2823 | 0.0827 |
| 75 | 88.22 | 90.05 | 0.2831 | 0.5485 | 0.1607 |
| 100 | 87.41 | 91.50 | 0.4756 | 0.7968 | 0.2335 |
| 125 | 86.16 | 93.46 | 0.6776 | 1.0173 | 0.2981 |
| 150 | 84.49 | 95.87 | 0.8806 | 1.2111 | 0.3549 |
| 200 | 79.83 | 101.81 | 1.2749 | 1.5325 | 0.4491 |
| 250 | 73.53 | 108.98 | 1.6452 | 1.7866 | 0.5236 |
| 300 | 65.69 | 117.13 | 1.9896 | 1.9904 | 0.5833 |
| 350 | 56.42 | 126.07 | 2.3092 | 2.1545 | 0.6314 |
| 400 | 45.83 | 135.65 | 2.6059 | 2.2869 | 0.6702 |
| 450 | 34.00 | 145.74 | 2.8817 | 2.3940 | 0.7015 |
| 500 | 21.02 | 156.25 | 3.1385 | 2.4809 | 0.7270 |
| 600 | −8.07 | 178.22 | 3.6030 | 2.6101 | 0.7649 |
| 700 | −40.92 | 201.12 | 4.0125 | 2.6987 | 0.7908 |
| 800 | −77.09 | 224.66 | 4.3771 | 2.7612 | 0.8092 |
| 900 | −116.25 | 248.66 | 4.7051 | 2.8067 | 0.8225 |
| 1000 | −158.10 | 273.00 | 5.0027 | 2.8406 | 0.8324 |

#### Stiffness

The cell was strained by ±0.6% in each of the six Voigt directions, with shears as engineering strains, and its atoms were relaxed each time. x, y and z are the Cartesian axes in which the conventional cell's unit vectors are a = (1.000, 0.001, 0.001), b = (0.356, 0.935, 0.001), c = (0.042, 0.059, 0.997). Stresses are in GPa, and positive in tension.

| Strain | xx | yy | zz | yz | xz | xy | Energy (meV/atom) | Largest shift (Å) |
| --- | --- | --- | --- | --- | --- | --- | --- | --- |
| +xx | 1.022 | 0.371 | 0.428 | 0.027 | 0.049 | −0.060 | 0.209 | 0.026 |
| −xx | −1.041 | −0.383 | −0.442 | −0.025 | −0.054 | 0.058 | 0.212 | 0.025 |
| +yy | 0.368 | 1.038 | 0.443 | 0.083 | 0.018 | −0.126 | 0.216 | 0.023 |
| −yy | −0.385 | −1.040 | −0.459 | −0.090 | −0.019 | 0.123 | 0.213 | 0.024 |
| +zz | 0.426 | 0.443 | 1.149 | 0.044 | 0.038 | −0.024 | 0.239 | 0.019 |
| −zz | −0.446 | −0.459 | −1.199 | −0.047 | −0.041 | 0.019 | 0.243 | 0.019 |
| +yz | 0.024 | 0.084 | 0.041 | 0.323 | −0.103 | 0.005 | 0.069 | 0.016 |
| −yz | −0.028 | −0.083 | −0.050 | −0.324 | 0.107 | −0.006 | 0.069 | 0.016 |
| +xz | 0.048 | 0.017 | 0.039 | −0.105 | 0.281 | 0.011 | 0.060 | 0.017 |
| −xz | −0.053 | −0.018 | −0.039 | 0.105 | −0.283 | −0.010 | 0.060 | 0.016 |
| +xy | −0.063 | −0.129 | −0.023 | 0.005 | 0.011 | 0.405 | 0.086 | 0.007 |
| −xy | 0.055 | 0.121 | 0.020 | −0.006 | −0.010 | −0.405 | 0.086 | 0.008 |

Each column of the stiffness is the difference between two such stresses over 0.012. So C₁₁ = (1.022 − (−1.041))/0.012 = 171.9 GPa. Making the matrix symmetric and giving it the relaxed structure's symmetry changes no entry by more than 0.3 GPa.

| C (GPa) | xx | yy | zz | yz | xz | xy |
| --- | --- | --- | --- | --- | --- | --- |
| xx | 171.9 | 62.8 | 72.6 | 4.4 | 8.5 | −9.8 |
| yy | 62.8 | 173.2 | 75.2 | 14.2 | 3.0 | −20.7 |
| zz | 72.6 | 75.2 | 195.6 | 7.6 | 6.5 | −3.6 |
| yz | 4.4 | 14.2 | 7.6 | 53.9 | −17.5 | 0.9 |
| xz | 8.5 | 3.0 | 6.5 | −17.5 | 47.0 | 1.8 |
| xy | −9.8 | −20.7 | −3.6 | 0.9 | 1.8 | 67.5 |

Its least eigenvalue is 31.1 GPa, so it resists every strain. Its inverse is the compliance S, and one over the sum of S's upper left nine entries is the static bulk modulus under even pressure, 100.3 GPa.

#### Grüneisen parameters

The force constants were calculated again in each of the twelve strained cells. A mode with eigenvector e and angular frequency ω then has γᵢ = −⟨e|∂D/∂εᵢ|e⟩/(2ω²) = −∂ln ω/∂εᵢ, where D is the dynamical matrix, and its volume parameter is the mean of γ along x, y and z. The optical modes at Γ are these. Modes within 0.005 THz share their mean. No separate long-range electric term is added to the phonons, so the splitting of longitudinal from transverse optical modes is missing at Γ and rough near it.

| Mode | THz | Mostly | γ xx | γ yy | γ zz | γ volume |
| --- | --- | --- | --- | --- | --- | --- |
| 4 | 1.07 | Cu 43% | 0.75 | −0.28 | 0.12 | 0.20 |
| 5 | 1.35 | Cu 43% | 1.16 | 1.00 | 2.15 | 1.44 |
| 6 | 1.56 | Cu 50% | 0.79 | 0.16 | 0.97 | 0.64 |
| 7 | 1.68 | Cu 44% | 0.46 | 0.00 | 0.84 | 0.44 |
| 8 | 2.15 | Cu 57% | 2.11 | −0.09 | 3.15 | 1.72 |
| 9 | 2.31 | Cu 65% | 5.92 | 2.62 | 3.21 | 3.92 |
| 10 | 2.39 | Cu 61% | 1.68 | 0.13 | 2.14 | 1.32 |
| 11 | 2.56 | Cu 70% | 2.23 | 1.00 | 1.46 | 1.56 |
| 12 | 2.58 | Cu 57% | 1.45 | 0.88 | 1.10 | 1.14 |
| 13 | 2.65 | Cu 57% | 1.61 | 1.44 | 3.04 | 2.03 |
| 14 | 2.89 | Cu 57% | 1.68 | 0.24 | 1.97 | 1.30 |
| 15 | 2.94 | Cu 74% | 2.43 | 0.92 | 2.85 | 2.07 |
| 16 | 3.05 | Cu 64% | 1.70 | 0.61 | 1.03 | 1.11 |
| 17 | 3.34 | Cu 61% | 1.41 | 0.62 | 1.34 | 1.12 |
| 18 | 3.41 | Cu 50% | 1.38 | 0.50 | 0.24 | 0.71 |
| 19 | 3.52 | Cu 45% | 0.49 | −0.61 | 0.81 | 0.23 |
| 20 | 3.68 | Cu 54% | 0.76 | −0.08 | 0.16 | 0.28 |
| 21 | 3.83 | Cu 54% | 0.79 | 0.00 | 0.23 | 0.34 |
| 22 | 4.06 | Cu 63% | −0.07 | 0.03 | 0.27 | 0.08 |
| 23 | 4.12 | Cu 50% | 0.76 | −0.22 | 0.84 | 0.46 |
| 24 | 4.21 | Cu 50% | 0.33 | −1.06 | 0.22 | −0.17 |
| 25 | 4.26 | O 50% | −0.10 | −0.10 | −0.21 | −0.14 |
| 26 | 4.40 | Cu 49% | 0.35 | −0.69 | 0.86 | 0.17 |
| 27 | 4.70 | Cu 38% | 0.41 | 0.22 | 0.92 | 0.51 |
| 28 | 4.80 | Cu 47% | 0.51 | −0.27 | 0.85 | 0.36 |
| 29 | 5.02 | O 51% | 0.76 | −0.39 | 0.85 | 0.41 |
| 30 | 5.22 | O 55% | 0.20 | 0.28 | 0.89 | 0.46 |
| 31 | 5.39 | O 44% | 1.15 | 0.65 | 1.29 | 1.03 |
| 32 | 5.48 | O 49% | 0.63 | −0.16 | 0.82 | 0.43 |
| 33 | 5.52 | O 40% | 0.58 | 0.00 | 0.95 | 0.51 |
| 34 | 5.61 | O 50% | 0.87 | 0.35 | 0.93 | 0.72 |
| 35 | 5.72 | O 48% | 1.27 | 0.88 | 1.00 | 1.05 |
| 36 | 5.75 | O 48% | 1.17 | 0.04 | 1.24 | 0.82 |
| 37 | 5.92 | O 54% | 0.58 | 0.21 | 1.43 | 0.74 |
| 38 | 6.10 | O 41% | 1.00 | 0.77 | 0.61 | 0.79 |
| 39 | 6.20 | O 68% | 0.63 | 1.06 | 1.26 | 0.98 |
| 40 | 6.31 | Cu 43% | 1.43 | 1.44 | 0.39 | 1.09 |
| 41 | 6.39 | O 41% | 0.77 | 1.12 | 0.87 | 0.92 |
| 42 | 6.44 | O 64% | 0.43 | 1.60 | 1.31 | 1.11 |
| 43 | 6.54 | Cu 52% | 1.39 | 1.10 | 1.08 | 1.19 |
| 44 | 6.65 | Cu 46% | 1.15 | 0.98 | 1.05 | 1.06 |
| 45 | 6.77 | O 39% | 1.27 | 0.97 | 1.21 | 1.15 |
| 46 | 6.91 | Cu 46% | 1.04 | 0.81 | 0.83 | 0.89 |
| 47 | 6.93 | O 32% | 0.84 | 1.12 | 1.80 | 1.25 |
| 48 | 7.16 | Cu 47% | 0.92 | 0.62 | 1.95 | 1.16 |
| 49 | 7.34 | O 56% | 1.74 | 1.31 | 1.32 | 1.46 |
| 50 | 7.44 | Cu 41% | 0.73 | 0.99 | 1.92 | 1.21 |
| 51 | 7.63 | O 67% | 0.85 | 0.99 | 0.99 | 0.94 |
| 52 | 7.70 | O 56% | 0.43 | 0.30 | 1.31 | 0.68 |
| 53 | 7.87 | O 71% | 1.27 | 1.02 | 0.83 | 1.04 |
| 54 | 7.99 | O 67% | 0.73 | 0.91 | 1.09 | 0.91 |
| 55 | 8.11 | O 73% | 0.58 | 1.19 | 0.93 | 0.90 |
| 56 | 8.25 | O 60% | 0.55 | 0.79 | 1.09 | 0.81 |
| 57 | 8.46 | O 64% | 0.79 | 1.16 | 1.08 | 1.01 |
| 58 | 8.49 | O 70% | 0.98 | 1.34 | 0.84 | 1.05 |
| 59 | 8.66 | O 72% | 0.80 | 1.13 | 1.16 | 1.03 |
| 60 | 8.74 | O 72% | 0.72 | 1.53 | 0.36 | 0.87 |
| 61 | 8.84 | O 81% | 0.54 | 1.39 | 0.63 | 0.85 |
| 62 | 9.00 | O 63% | 0.52 | 1.34 | 1.33 | 1.06 |
| 63 | 9.10 | O 59% | 0.77 | 0.90 | 1.28 | 0.98 |
| 64 | 9.33 | O 60% | 0.86 | 0.87 | 1.24 | 0.99 |
| 65 | 9.38 | O 56% | 1.11 | 1.44 | 1.19 | 1.24 |
| 66 | 9.64 | O 57% | 0.74 | 0.53 | 1.75 | 1.00 |
| 67 | 9.78 | O 57% | 1.04 | 1.14 | 1.75 | 1.31 |
| 68 | 9.95 | O 58% | 0.85 | 0.98 | 1.29 | 1.04 |
| 69 | 10.08 | O 56% | 0.83 | 1.03 | 0.85 | 0.91 |
| 70 | 10.20 | O 61% | 1.12 | 1.09 | 1.43 | 1.22 |
| 71 | 10.37 | O 62% | 1.06 | 1.40 | 1.56 | 1.34 |
| 72 | 10.67 | O 62% | 1.50 | 1.65 | 1.22 | 1.46 |
| 73 | 10.77 | O 70% | 1.19 | 1.50 | 1.29 | 1.33 |
| 74 | 10.90 | O 74% | 1.43 | 1.32 | 0.52 | 1.09 |
| 75 | 11.03 | O 71% | 1.38 | 1.15 | 1.10 | 1.21 |
| 76 | 11.07 | O 49% | 1.10 | 0.51 | 0.75 | 0.78 |
| 77 | 11.18 | O 61% | 1.18 | 1.38 | −0.02 | 0.84 |
| 78 | 11.24 | O 77% | 1.15 | 1.26 | 0.55 | 0.98 |
| 79 | 11.37 | O 65% | 1.19 | 0.75 | 0.71 | 0.88 |
| 80 | 11.44 | O 63% | 1.11 | 0.72 | 1.02 | 0.95 |
| 81 | 11.66 | O 75% | 1.99 | 1.28 | 0.44 | 1.24 |
| 82 | 11.69 | O 76% | 1.84 | 1.26 | 0.57 | 1.22 |
| 83 | 11.82 | O 67% | 1.17 | 0.65 | 0.59 | 0.80 |
| 84 | 12.10 | O 96% | 0.55 | 0.59 | 0.31 | 0.48 |
| 85 | 12.41 | O 76% | 1.09 | 0.92 | 2.57 | 1.53 |
| 86 | 12.82 | O 90% | −0.13 | 0.27 | 0.46 | 0.20 |
| 87 | 13.19 | O 83% | 0.07 | 0.40 | 0.44 | 0.30 |
| 88 | 13.31 | O 82% | 0.14 | 0.41 | 0.89 | 0.48 |
| 89 | 13.48 | O 82% | 0.14 | 0.59 | 0.91 | 0.55 |
| 90 | 13.57 | O 84% | 0.07 | 0.56 | 0.71 | 0.44 |
| 91 | 13.91 | O 81% | 0.19 | 0.40 | 0.93 | 0.51 |
| 92 | 14.00 | O 86% | 0.18 | 0.44 | 0.77 | 0.46 |
| 93 | 14.92 | O 87% | 0.69 | 0.78 | 0.73 | 0.73 |
| 94 | 15.06 | O 92% | 0.90 | 0.94 | 0.93 | 0.92 |
| 95 | 15.19 | O 93% | 0.88 | 0.82 | 1.01 | 0.90 |
| 96 | 15.42 | O 92% | 0.82 | 0.92 | 0.96 | 0.90 |
| 97 | 15.99 | O 77% | 0.35 | 0.33 | 0.42 | 0.37 |
| 98 | 16.13 | O 84% | 0.38 | 0.43 | 0.68 | 0.50 |
| 99 | 16.25 | O 85% | 0.67 | 0.85 | 0.77 | 0.76 |
| 100 | 16.36 | O 84% | 0.45 | 1.09 | 0.45 | 0.66 |
| 101 | 16.92 | O 81% | 0.28 | 0.40 | 0.18 | 0.29 |
| 102 | 17.00 | O 82% | 0.30 | 0.35 | 0.28 | 0.31 |
| 103 | 17.40 | O 77% | 0.02 | 0.14 | 0.44 | 0.20 |
| 104 | 17.53 | O 74% | 0.13 | 0.17 | 0.74 | 0.35 |
| 105 | 17.57 | O 77% | 0.05 | 0.14 | 0.71 | 0.30 |
| 106 | 17.73 | O 76% | 0.21 | 0.46 | 0.66 | 0.44 |
| 107 | 18.06 | O 77% | 0.32 | 0.53 | 0.78 | 0.54 |
| 108 | 18.13 | O 83% | 0.41 | 0.34 | 0.38 | 0.38 |
| 109 | 18.24 | O 79% | 0.41 | 0.51 | 0.35 | 0.43 |
| 110 | 18.29 | O 81% | 0.33 | 0.50 | 0.51 | 0.45 |
| 111 | 18.37 | O 80% | 0.24 | 0.32 | 0.41 | 0.32 |
| 112 | 18.44 | O 81% | 0.46 | 0.53 | 0.43 | 0.47 |
| 113 | 18.51 | O 82% | 0.37 | 0.42 | 0.27 | 0.35 |
| 114 | 18.65 | O 80% | 0.61 | 0.53 | 0.30 | 0.48 |
| 115 | 18.78 | O 77% | 0.73 | 0.44 | 0.39 | 0.52 |
| 116 | 18.79 | O 79% | 0.62 | 0.51 | 0.36 | 0.50 |
| 117 | 19.11 | O 84% | 0.56 | 0.44 | 0.57 | 0.52 |
| 118 | 19.25 | O 84% | 0.54 | 0.37 | 0.75 | 0.56 |
| 119 | 19.33 | O 80% | 0.51 | 0.39 | 0.73 | 0.54 |
| 120 | 19.59 | O 80% | 0.37 | 0.12 | 0.59 | 0.36 |
| 121 | 19.89 | O 84% | 0.79 | 0.33 | 0.89 | 0.67 |
| 122 | 19.96 | O 77% | 0.60 | 0.28 | 1.15 | 0.68 |
| 123 | 19.99 | O 78% | 0.63 | 0.31 | 0.80 | 0.58 |
| 124 | 20.02 | O 84% | 0.80 | 0.37 | 0.99 | 0.72 |
| 125 | 28.57 | O 84% | 0.38 | 0.55 | 0.73 | 0.55 |
| 126 | 28.59 | O 82% | 0.51 | 0.60 | 0.78 | 0.63 |
| 127 | 28.70 | O 89% | 0.44 | 0.57 | 0.65 | 0.56 |
| 128 | 28.78 | O 91% | 0.26 | 0.24 | 0.24 | 0.25 |
| 129 | 28.83 | O 78% | 0.58 | 0.64 | 0.63 | 0.61 |
| 130 | 28.88 | O 89% | 0.54 | 0.56 | 0.56 | 0.55 |
| 131 | 28.92 | O 93% | 0.47 | 0.39 | 0.63 | 0.50 |
| 132 | 28.95 | O 89% | 0.64 | 0.51 | 0.41 | 0.52 |
| 133 | 28.98 | O 80% | 0.71 | 0.51 | 0.34 | 0.52 |
| 134 | 29.10 | O 86% | 0.55 | 0.54 | 0.73 | 0.60 |
| 135 | 29.26 | O 70% | 0.50 | 0.61 | 0.57 | 0.56 |
| 136 | 29.52 | O 65% | 0.48 | 0.70 | 0.69 | 0.62 |
| 137 | 29.59 | O 63% | 0.62 | 0.54 | 0.46 | 0.54 |
| 138 | 29.75 | O 65% | 0.65 | 0.67 | 0.61 | 0.65 |
| 139 | 29.95 | O 61% | 0.59 | 0.49 | 0.51 | 0.53 |
| 140 | 30.21 | O 63% | 0.58 | 0.49 | 0.51 | 0.53 |
| 141 | 30.40 | O 62% | 0.44 | 0.44 | 0.52 | 0.47 |
| 142 | 30.48 | O 64% | 0.42 | 0.40 | 0.48 | 0.43 |
| 143 | 30.64 | O 63% | 0.39 | 0.32 | 0.45 | 0.39 |
| 144 | 30.83 | O 61% | 0.60 | 0.54 | 0.62 | 0.59 |
| 145 | 30.89 | O 60% | 0.51 | 0.41 | 0.57 | 0.50 |
| 146 | 31.02 | O 62% | 0.55 | 0.50 | 0.58 | 0.54 |
| 147 | 31.06 | O 63% | 0.55 | 0.58 | 0.64 | 0.59 |
| 148 | 31.34 | O 60% | 0.49 | 0.26 | 0.48 | 0.41 |
| 149 | 32.15 | O 60% | 0.46 | 0.45 | 0.50 | 0.47 |
| 150 | 32.78 | O 60% | 0.13 | 0.37 | 0.37 | 0.29 |
| 151 | 32.97 | O 58% | 0.10 | 0.33 | 0.48 | 0.30 |
| 152 | 33.07 | O 59% | 0.15 | 0.37 | 0.50 | 0.34 |
| 153 | 33.25 | O 59% | 0.24 | 0.39 | 0.46 | 0.36 |
| 154 | 33.44 | O 59% | 0.11 | 0.41 | 0.54 | 0.35 |
| 155 | 33.73 | O 59% | 0.24 | 0.40 | 0.51 | 0.38 |
| 156 | 35.27 | O 59% | 0.17 | 0.14 | 0.31 | 0.21 |

Over the whole mesh, with the branches numbered by frequency at each wave vector:

| Branch | Range (THz) | Mean γ | Its standard deviation | Heat capacity at 300 K (k) | Mostly |
| --- | --- | --- | --- | --- | --- |
| 1 | 0.50 to 2.35 | 1.22 | 1.19 | 0.993 | Cu 62% |
| 2 | 0.55 to 2.47 | 1.09 | 1.17 | 0.991 | Cu 67% |
| 3 | 0.84 to 2.53 | 1.15 | 0.64 | 0.990 | Cu 69% |
| 4 | 1.00 to 2.64 | 1.26 | 0.86 | 0.989 | Cu 67% |
| 5 | 1.29 to 2.84 | 1.21 | 0.74 | 0.987 | Cu 64% |
| 6 | 1.55 to 2.92 | 1.17 | 0.42 | 0.986 | Cu 68% |
| 7 | 1.97 to 3.23 | 0.82 | 0.67 | 0.984 | Cu 64% |
| 8 | 2.05 to 3.34 | 0.77 | 0.51 | 0.983 | Cu 63% |
| 9 | 2.13 to 3.40 | 0.80 | 0.59 | 0.981 | Cu 62% |
| 10 | 2.37 to 3.52 | 0.77 | 0.71 | 0.980 | Cu 63% |
| 11 | 2.49 to 3.60 | 0.73 | 0.47 | 0.978 | Cu 60% |
| 12 | 2.57 to 3.77 | 0.68 | 0.47 | 0.976 | Cu 58% |
| 13 | 2.74 to 3.92 | 0.68 | 0.34 | 0.975 | Cu 56% |
| 14 | 2.92 to 3.99 | 0.73 | 0.39 | 0.973 | Cu 58% |
| 15 | 2.96 to 4.08 | 0.67 | 0.32 | 0.971 | Cu 56% |
| 16 | 3.08 to 4.18 | 0.63 | 0.27 | 0.970 | Cu 53% |
| 17 | 3.34 to 4.27 | 0.58 | 0.24 | 0.968 | Cu 50% |
| 18 | 3.43 to 4.33 | 0.62 | 0.23 | 0.966 | Cu 48% |
| 19 | 3.54 to 4.41 | 0.63 | 0.21 | 0.964 | Cu 47% |
| 20 | 3.71 to 4.52 | 0.59 | 0.22 | 0.963 | Cu 46% |
| 21 | 3.81 to 4.62 | 0.58 | 0.23 | 0.961 | Cu 46% |
| 22 | 3.99 to 4.70 | 0.59 | 0.23 | 0.959 | Cu 46% |
| 23 | 4.13 to 4.79 | 0.59 | 0.25 | 0.958 | Cu 45% |
| 24 | 4.25 to 4.87 | 0.58 | 0.21 | 0.956 | Cu 44% |
| 25 | 4.31 to 4.96 | 0.60 | 0.21 | 0.955 | Cu 42% |
| 26 | 4.41 to 5.06 | 0.56 | 0.18 | 0.953 | O 42% |
| 27 | 4.58 to 5.15 | 0.60 | 0.20 | 0.951 | O 42% |
| 28 | 4.73 to 5.24 | 0.55 | 0.18 | 0.949 | O 44% |
| 29 | 4.90 to 5.31 | 0.56 | 0.17 | 0.947 | O 45% |
| 30 | 5.02 to 5.38 | 0.59 | 0.15 | 0.945 | O 45% |
| 31 | 5.12 to 5.43 | 0.64 | 0.17 | 0.943 | O 46% |
| 32 | 5.22 to 5.53 | 0.66 | 0.12 | 0.941 | O 46% |
| 33 | 5.31 to 5.61 | 0.64 | 0.14 | 0.939 | O 48% |
| 34 | 5.41 to 5.75 | 0.70 | 0.12 | 0.936 | O 48% |
| 35 | 5.53 to 5.81 | 0.70 | 0.12 | 0.934 | O 49% |
| 36 | 5.65 to 5.89 | 0.77 | 0.12 | 0.932 | O 49% |
| 37 | 5.74 to 5.99 | 0.78 | 0.14 | 0.930 | O 48% |
| 38 | 5.87 to 6.07 | 0.81 | 0.15 | 0.927 | O 45% |
| 39 | 5.97 to 6.20 | 0.82 | 0.13 | 0.924 | O 46% |
| 40 | 6.04 to 6.33 | 0.88 | 0.16 | 0.922 | O 46% |
| 41 | 6.18 to 6.41 | 0.94 | 0.14 | 0.919 | O 45% |
| 42 | 6.32 to 6.58 | 1.03 | 0.11 | 0.916 | O 46% |
| 43 | 6.42 to 6.71 | 1.07 | 0.13 | 0.914 | O 47% |
| 44 | 6.51 to 6.78 | 1.06 | 0.14 | 0.911 | O 47% |
| 45 | 6.61 to 6.92 | 1.08 | 0.16 | 0.908 | O 44% |
| 46 | 6.70 to 7.18 | 1.05 | 0.16 | 0.904 | O 44% |
| 47 | 6.85 to 7.31 | 1.13 | 0.16 | 0.901 | O 41% |
| 48 | 7.02 to 7.45 | 1.10 | 0.17 | 0.896 | O 46% |
| 49 | 7.15 to 7.53 | 1.11 | 0.21 | 0.893 | O 50% |
| 50 | 7.32 to 7.68 | 1.04 | 0.16 | 0.889 | O 52% |
| 51 | 7.47 to 7.90 | 1.01 | 0.18 | 0.884 | O 59% |
| 52 | 7.61 to 7.98 | 1.03 | 0.16 | 0.880 | O 59% |
| 53 | 7.69 to 8.10 | 1.05 | 0.16 | 0.876 | O 62% |
| 54 | 7.93 to 8.21 | 1.13 | 0.26 | 0.872 | O 61% |
| 55 | 8.05 to 8.47 | 0.97 | 0.14 | 0.867 | O 66% |
| 56 | 8.22 to 8.60 | 0.91 | 0.11 | 0.863 | O 66% |
| 57 | 8.36 to 8.69 | 0.97 | 0.13 | 0.859 | O 65% |
| 58 | 8.43 to 8.81 | 0.89 | 0.11 | 0.856 | O 70% |
| 59 | 8.53 to 8.90 | 0.94 | 0.12 | 0.853 | O 70% |
| 60 | 8.61 to 8.99 | 0.96 | 0.12 | 0.849 | O 70% |
| 61 | 8.72 to 9.08 | 1.01 | 0.10 | 0.846 | O 67% |
| 62 | 8.85 to 9.17 | 1.00 | 0.08 | 0.842 | O 67% |
| 63 | 9.01 to 9.29 | 1.05 | 0.11 | 0.839 | O 65% |
| 64 | 9.12 to 9.40 | 1.03 | 0.11 | 0.835 | O 64% |
| 65 | 9.22 to 9.51 | 1.10 | 0.12 | 0.831 | O 63% |
| 66 | 9.39 to 9.65 | 1.05 | 0.12 | 0.828 | O 62% |
| 67 | 9.52 to 9.81 | 1.08 | 0.11 | 0.822 | O 63% |
| 68 | 9.59 to 10.00 | 1.11 | 0.10 | 0.818 | O 62% |
| 69 | 9.71 to 10.07 | 1.10 | 0.08 | 0.814 | O 61% |
| 70 | 9.82 to 10.28 | 1.17 | 0.11 | 0.809 | O 61% |
| 71 | 9.93 to 10.44 | 1.16 | 0.10 | 0.805 | O 61% |
| 72 | 10.12 to 10.67 | 1.18 | 0.11 | 0.798 | O 66% |
| 73 | 10.34 to 10.78 | 1.13 | 0.09 | 0.794 | O 65% |
| 74 | 10.42 to 10.94 | 1.12 | 0.09 | 0.790 | O 68% |
| 75 | 10.50 to 11.05 | 1.08 | 0.10 | 0.786 | O 66% |
| 76 | 10.55 to 11.16 | 1.09 | 0.11 | 0.783 | O 66% |
| 77 | 10.68 to 11.26 | 1.06 | 0.10 | 0.780 | O 64% |
| 78 | 10.77 to 11.36 | 1.08 | 0.15 | 0.776 | O 63% |
| 79 | 10.85 to 11.45 | 1.09 | 0.16 | 0.773 | O 64% |
| 80 | 10.92 to 11.53 | 1.02 | 0.15 | 0.769 | O 64% |
| 81 | 11.07 to 11.64 | 1.09 | 0.09 | 0.763 | O 68% |
| 82 | 11.19 to 11.83 | 1.07 | 0.10 | 0.759 | O 70% |
| 83 | 11.70 to 12.07 | 0.93 | 0.06 | 0.746 | O 67% |
| 84 | 12.10 to 12.34 | 1.07 | 0.44 | 0.734 | O 85% |
| 85 | 12.34 to 12.53 | 0.97 | 0.39 | 0.727 | O 83% |
| 86 | 12.80 to 13.30 | 0.26 | 0.02 | 0.706 | O 89% |
| 87 | 13.05 to 13.54 | 0.36 | 0.07 | 0.694 | O 83% |
| 88 | 13.23 to 13.60 | 0.40 | 0.04 | 0.690 | O 83% |
| 89 | 13.41 to 13.69 | 0.38 | 0.05 | 0.686 | O 85% |
| 90 | 13.48 to 13.94 | 0.53 | 0.03 | 0.679 | O 81% |
| 91 | 13.75 to 14.04 | 0.49 | 0.06 | 0.673 | O 81% |
| 92 | 13.82 to 14.12 | 0.49 | 0.06 | 0.671 | O 81% |
| 93 | 14.64 to 15.33 | 0.66 | 0.05 | 0.631 | O 85% |
| 94 | 14.95 to 15.57 | 0.85 | 0.08 | 0.622 | O 89% |
| 95 | 15.09 to 15.60 | 0.86 | 0.04 | 0.618 | O 89% |
| 96 | 15.23 to 15.86 | 0.83 | 0.05 | 0.611 | O 87% |
| 97 | 15.79 to 16.04 | 0.46 | 0.05 | 0.597 | O 82% |
| 98 | 15.98 to 16.14 | 0.50 | 0.04 | 0.592 | O 83% |
| 99 | 16.04 to 16.30 | 0.67 | 0.05 | 0.588 | O 84% |
| 100 | 16.22 to 16.51 | 0.75 | 0.05 | 0.583 | O 83% |
| 101 | 16.87 to 17.06 | 0.22 | 0.05 | 0.560 | O 81% |
| 102 | 16.98 to 17.21 | 0.34 | 0.04 | 0.555 | O 80% |
| 103 | 17.19 to 17.42 | 0.28 | 0.04 | 0.547 | O 77% |
| 104 | 17.30 to 17.68 | 0.33 | 0.04 | 0.542 | O 77% |
| 105 | 17.46 to 17.76 | 0.32 | 0.06 | 0.537 | O 79% |
| 106 | 17.72 to 17.94 | 0.41 | 0.02 | 0.528 | O 78% |
| 107 | 17.90 to 18.06 | 0.41 | 0.03 | 0.524 | O 78% |
| 108 | 17.99 to 18.15 | 0.41 | 0.03 | 0.521 | O 79% |
| 109 | 18.03 to 18.27 | 0.42 | 0.05 | 0.517 | O 80% |
| 110 | 18.07 to 18.37 | 0.44 | 0.06 | 0.514 | O 79% |
| 111 | 18.19 to 18.50 | 0.47 | 0.06 | 0.511 | O 80% |
| 112 | 18.39 to 18.59 | 0.49 | 0.05 | 0.506 | O 81% |
| 113 | 18.52 to 18.75 | 0.51 | 0.05 | 0.500 | O 81% |
| 114 | 18.60 to 18.89 | 0.42 | 0.08 | 0.497 | O 80% |
| 115 | 18.69 to 18.95 | 0.50 | 0.06 | 0.495 | O 82% |
| 116 | 18.78 to 19.02 | 0.51 | 0.07 | 0.492 | O 82% |
| 117 | 18.99 to 19.17 | 0.53 | 0.03 | 0.485 | O 83% |
| 118 | 19.07 to 19.41 | 0.55 | 0.03 | 0.479 | O 83% |
| 119 | 19.13 to 19.49 | 0.52 | 0.05 | 0.476 | O 82% |
| 120 | 19.59 to 19.78 | 0.53 | 0.15 | 0.465 | O 84% |
| 121 | 19.69 to 19.95 | 0.57 | 0.13 | 0.460 | O 84% |
| 122 | 19.86 to 20.21 | 0.65 | 0.07 | 0.451 | O 83% |
| 123 | 20.00 to 20.33 | 0.66 | 0.06 | 0.448 | O 81% |
| 124 | 20.02 to 20.44 | 0.69 | 0.05 | 0.445 | O 82% |
| 125 | 28.46 to 28.58 | 0.66 | 0.07 | 0.222 | O 75% |
| 126 | 28.53 to 28.63 | 0.56 | 0.06 | 0.220 | O 78% |
| 127 | 28.62 to 28.75 | 0.55 | 0.06 | 0.218 | O 84% |
| 128 | 28.68 to 28.79 | 0.52 | 0.06 | 0.217 | O 89% |
| 129 | 28.77 to 28.86 | 0.54 | 0.03 | 0.216 | O 89% |
| 130 | 28.82 to 28.91 | 0.51 | 0.06 | 0.215 | O 90% |
| 131 | 28.87 to 28.98 | 0.50 | 0.04 | 0.214 | O 90% |
| 132 | 28.92 to 29.01 | 0.49 | 0.04 | 0.213 | O 91% |
| 133 | 28.97 to 29.13 | 0.52 | 0.07 | 0.211 | O 87% |
| 134 | 29.03 to 29.23 | 0.58 | 0.03 | 0.209 | O 80% |
| 135 | 29.13 to 29.41 | 0.57 | 0.02 | 0.207 | O 76% |
| 136 | 29.28 to 29.55 | 0.51 | 0.04 | 0.204 | O 70% |
| 137 | 29.36 to 29.78 | 0.54 | 0.02 | 0.201 | O 67% |
| 138 | 29.59 to 30.05 | 0.55 | 0.02 | 0.196 | O 63% |
| 139 | 29.70 to 30.17 | 0.56 | 0.03 | 0.194 | O 63% |
| 140 | 29.77 to 30.45 | 0.55 | 0.04 | 0.191 | O 63% |
| 141 | 29.88 to 30.63 | 0.53 | 0.04 | 0.188 | O 63% |
| 142 | 30.13 to 30.89 | 0.53 | 0.05 | 0.184 | O 63% |
| 143 | 30.28 to 31.03 | 0.55 | 0.04 | 0.181 | O 62% |
| 144 | 30.49 to 31.33 | 0.50 | 0.08 | 0.176 | O 60% |
| 145 | 30.90 to 31.76 | 0.49 | 0.05 | 0.170 | O 60% |
| 146 | 30.98 to 32.14 | 0.48 | 0.02 | 0.166 | O 61% |
| 147 | 31.17 to 32.51 | 0.47 | 0.02 | 0.162 | O 60% |
| 148 | 31.46 to 32.61 | 0.40 | 0.07 | 0.157 | O 59% |
| 149 | 32.12 to 32.97 | 0.44 | 0.04 | 0.149 | O 59% |
| 150 | 32.81 to 33.16 | 0.34 | 0.04 | 0.144 | O 59% |
| 151 | 32.92 to 33.30 | 0.33 | 0.02 | 0.142 | O 59% |
| 152 | 33.04 to 33.58 | 0.34 | 0.04 | 0.139 | O 58% |
| 153 | 33.20 to 34.41 | 0.30 | 0.03 | 0.132 | O 58% |
| 154 | 33.44 to 35.16 | 0.32 | 0.03 | 0.128 | O 58% |
| 155 | 33.69 to 35.53 | 0.30 | 0.04 | 0.124 | O 58% |
| 156 | 35.27 to 36.03 | 0.20 | 0.02 | 0.110 | O 58% |

#### Expansion to first order

Warming at a fixed cell builds up a thermal pressure, positive in compression, whose slope with temperature is Σ c·γᵢ/V over the modes, where c is a mode's heat capacity. Letting the cell yield turns that into α = S·Σ c·γ/V. At 300 K, Cv = 1.9904 k per atom and V = 10.899 Å³ per atom, so Cv/V = 2.5214 MPa/K.

| Direction | γ, weighted by heat capacity | Thermal pressure's slope (MPa/K) | α (10⁻⁶/K) |
| --- | --- | --- | --- |
| xx | 0.835 | 2.105 | 7.78 |
| yy | 0.649 | 1.636 | 3.54 |
| zz | 0.897 | 2.262 | 7.06 |
| yz | 0.089 | 0.224 | 3.35 |
| xz | 0.130 | 0.328 | 5.52 |
| xy | 0.012 | 0.030 | 2.85 |

The first three add up to a volume coefficient of 18.4×10⁻⁶/K, and the shears are engineering strains. The tensor's principal values are 2.8, 4.7, 10.8×10⁻⁶/K. Zero-point motion alone swells the static cell by 0.72% in volume. The heat capacity at constant pressure adds T·V·α·C·α, which is 0.0097 k per atom at 300 K.

| T (K) | γ = αBV/Cv | α along a (10⁻⁶/K) | along b | along c | α volume | Volume over the static one (%) | Cp (J/(K mol of atoms)) |
| --- | --- | --- | --- | --- | --- | --- | --- |
| 30 | 1.036 | 0.92 | 0.47 | 0.40 | 1.19 | 0.722 | 0.754 |
| 40 | 0.926 | 1.57 | 0.79 | 0.75 | 2.11 | 0.724 | 1.497 |
| 50 | 0.862 | 2.16 | 1.08 | 1.15 | 3.07 | 0.726 | 2.348 |
| 75 | 0.807 | 3.39 | 1.74 | 2.24 | 5.59 | 0.737 | 4.563 |
| 100 | 0.796 | 4.36 | 2.34 | 3.27 | 8.01 | 0.754 | 6.631 |
| 125 | 0.790 | 5.12 | 2.86 | 4.16 | 10.15 | 0.777 | 8.469 |
| 150 | 0.782 | 5.74 | 3.32 | 4.90 | 11.97 | 0.805 | 10.088 |
| 200 | 0.764 | 6.65 | 4.05 | 6.04 | 14.79 | 0.872 | 12.778 |
| 250 | 0.746 | 7.30 | 4.60 | 6.87 | 16.83 | 0.951 | 14.912 |
| 300 | 0.731 | 7.79 | 5.02 | 7.48 | 18.37 | 1.039 | 16.629 |
| 350 | 0.718 | 8.15 | 5.35 | 7.95 | 19.55 | 1.134 | 18.019 |
| 400 | 0.708 | 8.44 | 5.61 | 8.32 | 20.47 | 1.234 | 19.146 |
| 450 | 0.701 | 8.66 | 5.82 | 8.61 | 21.19 | 1.339 | 20.062 |
| 500 | 0.694 | 8.84 | 5.98 | 8.84 | 21.77 | 1.446 | 20.812 |
| 600 | 0.686 | 9.10 | 6.22 | 9.18 | 22.61 | 1.668 | 21.940 |
| 700 | 0.680 | 9.27 | 6.39 | 9.40 | 23.18 | 1.897 | 22.729 |
| 800 | 0.676 | 9.39 | 6.50 | 9.56 | 23.57 | 2.131 | 23.302 |
| 900 | 0.673 | 9.48 | 6.58 | 9.67 | 23.86 | 2.368 | 23.732 |
| 1000 | 0.671 | 9.54 | 6.64 | 9.76 | 24.07 | 2.608 | 24.066 |

Under 30 K the mesh is too coarse for the few modes that count.

#### The quasi-harmonic approximation over volume

At each of these volumes the cell's shape and the atoms were relaxed in the static potential, and the phonons were calculated again. Energies are in meV per atom, the static one being measured from the static minimum.

| Change (%) | Volume (Å³/atom) | Static energy | Static pressure (GPa) | Lowest mode (THz) | Mean (THz) | Phonons' free energy at 0 K | 300 K | 600 K | 900 K | In the fit |
| --- | --- | --- | --- | --- | --- | --- | --- | --- | --- | --- |
| −3.5 | 10.517 | 4.46 | 3.883 | 0.51 | 14.609 | 90.62 | 68.36 | −3.78 | −110.16 | yes |
| −2.0 | 10.681 | 1.41 | 2.117 | 0.51 | 14.476 | 89.80 | 67.18 | −5.68 | −112.86 | yes |
| −1.0 | 10.790 | 0.35 | 1.027 | 0.50 | 14.389 | 89.26 | 66.35 | −7.05 | −114.81 | yes |
| 0.0 | 10.899 | 0.00 | 0.000 | 0.50 | 14.312 | 88.78 | 65.69 | −8.07 | −116.25 | yes |
| 1.0 | 11.008 | 0.34 | −0.975 | 0.49 | 14.229 | 88.27 | 64.92 | −9.34 | −118.06 | yes |
| 2.0 | 11.117 | 1.31 | −1.888 | 0.49 | 14.153 | 87.80 | 64.21 | −10.48 | −119.69 | yes |
| 3.5 | 11.280 | 3.91 | −3.188 | 0.47 | 14.038 | 87.08 | 63.14 | −12.24 | −122.21 | yes |
| 5.0 | 11.444 | 7.78 | −4.378 | 0.47 | 13.924 | 86.38 | 62.02 | −14.10 | −124.88 | yes |
| 7.0 | 11.662 | 14.75 | −5.842 | 0.44 | 13.773 | 85.44 | 60.45 | −16.74 | −128.68 | yes |
| 9.5 | 11.934 | 25.96 | −7.145 | 0.33 | 13.644 | 84.64 | 58.99 | −19.22 | −132.24 | no |

Modes that are imaginary or under 0.1 THz are left out of the sums, and take their entropy with them. So the fit uses the longest run of volumes round the static one in which a real lowest mode keeps a third of its frequency, the share that is left out changes by under 0.05%, the cell relaxed, and the results lie on smooth curves.

The static energy is fitted by a third-order Birch–Murnaghan curve, which gives the calculated pressures within 0.02 GPa, and the phonons' free energy by a parabola, which misses it at 300 K by at most 0.091 meV per atom. Their sum F is least at the equilibrium volume. There B = V·∂²F/∂V², α = (∂s/∂V)/B with s the entropy, and Cp = Cv + T·V·B·α².

| T (K) | Volume (Å³/atom) | B (GPa) | α volume (10⁻⁶/K) | The same to first order | Cp (J/(K mol of atoms)) |
| --- | --- | --- | --- | --- | --- |
| 0 | 10.9806 | 98.2 | 0.0 | 0.0 | 0.000 |
| 50 | 10.9812 | 98.1 | 4.0 | 3.1 | 2.379 |
| 75 | 10.9829 | 97.9 | 7.0 | 5.6 | 4.607 |
| 100 | 10.9852 | 97.7 | 9.8 | 8.0 | 6.684 |
| 125 | 10.9881 | 97.5 | 12.2 | 10.2 | 8.527 |
| 150 | 10.9918 | 97.2 | 14.2 | 12.0 | 10.148 |
| 200 | 11.0004 | 96.7 | 17.3 | 14.8 | 12.841 |
| 250 | 11.0107 | 96.1 | 19.6 | 16.8 | 14.977 |
| 300 | 11.0218 | 95.5 | 21.4 | 18.4 | 16.696 |
| 350 | 11.0341 | 94.8 | 22.8 | 19.5 | 18.088 |
| 400 | 11.0470 | 94.2 | 24.0 | 20.5 | 19.217 |
| 450 | 11.0607 | 93.5 | 25.0 | 21.2 | 20.136 |
| 500 | 11.0748 | 92.8 | 25.8 | 21.8 | 20.887 |
| 600 | 11.1039 | 91.4 | 27.1 | 22.6 | 22.022 |
| 700 | 11.1348 | 90.0 | 28.3 | 23.2 | 22.821 |
| 800 | 11.1669 | 88.6 | 29.2 | 23.6 | 23.407 |
| 900 | 11.2001 | 87.2 | 30.1 | 23.9 | 23.854 |
| 1000 | 11.2344 | 85.7 | 30.9 | 24.1 | 24.209 |

#### Error bars

The first-order calculation was repeated with a supercell of 1560 atoms, a mesh of 8×8×2 and strains of ±1.0%. Its lowest mode is 0.60 THz. At 300 K the two runs give the following.

| Run | α along a (10⁻⁶/K) | along b | along c | α volume | γ = αBV/Cv | Static B (GPa) | Cp (J/(K mol of atoms)) | Entropy (J/(K mol of atoms)) |
| --- | --- | --- | --- | --- | --- | --- | --- | --- |
| Main | 7.79 | 5.02 | 7.48 | 18.37 | 0.73 | 100.27 | 16.63 | 16.54 |
| Repeated | 7.61 | 6.72 | 7.21 | 19.69 | 0.78 | 100.09 | 16.64 | 16.54 |

The fit over volume was repeated without an outer volume.

| Fit | B (GPa) | α volume (10⁻⁶/K) |
| --- | --- | --- |
| All volumes | 95.46 | 21.38 |
| Without the smallest | 94.44 | 21.08 |
| Without the largest | 96.55 | 20.80 |

| Value | Source | Arithmetic | Change |
| --- | --- | --- | --- |
| Volume expansion, first order (10⁻⁶/K) | supercell, mesh and strain | 19.69 − 18.37 | 1.32 |
| Volume expansion, first order (10⁻⁶/K) | the two theories | 21.38 − 18.37 | 3.01 |
| Volume expansion, quasi-harmonic over volume (10⁻⁶/K) | the two theories | 18.37 − 21.38 | −3.01 |
| Volume expansion, quasi-harmonic over volume (10⁻⁶/K) | the fit's range | 20.80 − 21.38 | −0.58 |
| Grüneisen parameter, αBV/Cv | supercell, mesh and strain | 0.78 − 0.73 | 0.05 |
| Grüneisen parameter, αBV/Cv | the two theories | 3.01 × 0.0398, which is BV/Cv in 10⁶ K | 0.12 |
| Cp (J/(K mol of atoms)) | supercell, mesh and strain | 16.64 − 16.63 | 0.01 |
| Cp (J/(K mol of atoms)) | the expansion's bar | 2 × 3.29/18.37 × 0.08, which is Cp − Cv | 0.03 |
| Vibrational entropy (J/(K mol of atoms)) | supercell, mesh and strain | 16.54 − 16.54 | 0.00 |
| Static bulk modulus (GPa) | supercell, mesh and strain | 100.09 − 100.27 | −0.18 |
| Bulk modulus, quasi-harmonic over volume (GPa) | the fit's range | 96.55 − 95.46 | 1.09 |

A value's bar is the root of the sum of the squares of its changes, and at least one in the last place that is printed.

### The polymorph's values

| At 300 K | Value | Error bar | The bar covers | Spread among orderings |
| --- | --- | --- | --- | --- |
| Volume expansion, first order (10⁻⁶/K) | 20.8 | ±2.1 | supercell, mesh and strain; the two theories | 1.7 |
| Volume expansion, quasi-harmonic over volume (10⁻⁶/K) | 20.8 | ±2.0 | the two theories; the fit's range | 0.4 |
| Grüneisen parameter, αBV/Cv | 0.79 | ±0.08 | supercell, mesh and strain; the two theories | 0.04 |
| Cp (J/(K mol of atoms)) | 16.64 | ±0.02 | supercell, mesh and strain; the expansion's bar | 0.01 |
| Vibrational entropy (J/(K mol of atoms)) | 16.53 | ±0.01 | supercell, mesh and strain | 0.01 |
| Static bulk modulus (GPa) | 96.0 | ±0.1 | supercell, mesh and strain | 3.0 |
| Bulk modulus, quasi-harmonic over volume (GPa) | 92.0 | ±0.4 | the fit's range | 2.4 |
| Cp (J/(g K)) | 0.586 | ±0.001 | supercell, mesh and strain; the expansion's bar | 0.000 |
| Debye temperature of the hot limit, from the mean square frequency (K) | 1073 | not calculated | nothing | 0 |

The linear expansion of ordering F3-1 at 300 K, to first order and in 10⁻⁶/K, is:

| Run | Along a | Along b | Along c | Least principal value | Middle | Greatest |
| --- | --- | --- | --- | --- | --- | --- |
| Main | 9.8 | 7.1 | 6.6 | 4.5 | 5.6 | 11.9 |
| Repeated with other settings | 9.5 | 6.5 | 7.2 | 4.2 | 5.9 | 11.4 |

As a test, six supercells were drawn from the harmonic phonons' own distribution of displacements, with zero-point motion. This is the rms force that the harmonic constants miss in them, as a share of the whole, at the first of 100, 300 and 600 K where it passes 40%. The test's supercell is smaller than the phonons', and has harmonic constants of its own. A large share need not shift an element's mean frequency much.

| T (K) | All atoms of ordering F3-3 | O | P | Ca | Cu |
| --- | --- | --- | --- | --- | --- |
| 600 | 28% | 27% | 23% | 37% | 42% |

Each error bar is the weighted mean of the orderings' own. No bar covers anharmonicity beyond the quasi-harmonic level or the functional's error. The potential has no spins, so magnetic order, its heat capacity and its coupling to the lattice are left out. For Cu in ordering F3-3 42% of the rms force isn't harmonic at 600 K, so that element's motion is rough from there. No separate long-range electric term is added to the phonons, so the splitting of longitudinal from transverse optical modes is missing at Γ and rough near it. Values above room temperature assume that the phase survives.

## Thermal conductivity of the lattice of polymorph F3

The phonons here are calculated in the learned interatomic potential that was used for the structure search.

Phonons carry heat in two ways. Each mode travels as a particle until it is scattered, which gives κ = Σ c·v·v·τ/V from its heat capacity c, group velocity v and lifetime τ. Where branches lie closer together than their widths, heat also passes between them like a wave. That second part, the coherence, comes from the terms of the Green–Kubo formula that join two different branches at one wave vector, each weighted by a Lorentzian of their difference in frequency with the sum of their widths. It is negligible in simple crystals, but its share grows with temperature, and it can dominate in large or soft cells. Both need the modes' widths, and so the cubic part of the energy.

Polymorph F3 is an ensemble of orderings. The values are for ordering F3-1 (P-1, 52 atoms) and ordering F3-3 (P1, 52 atoms), which stand for 68% and 32% of its weight at 300 K, each for itself and for any uncalculated orderings that are assigned to it. Its values are their averages with those weights, scaled to add up to one, at every temperature, and a spread is their weighted standard deviation. Each is a periodic ordering, so disorder within a crystal isn't included.

### Ordering F3-1

The structure (52 atoms in the primitive cell) is at rest in the potential, and its harmonic constants come from a supercell of 3484 atoms.

#### How anharmonic it is

Six supercells were drawn at each temperature from the harmonic phonons' own distribution of displacements, with zero-point motion and without modes under 0.3 THz. The measure is the rms of the force that the harmonic constants miss, over the rms of the whole force. The test's supercell is smaller than the phonons', and has harmonic constants of its own. Perturbation theory is taken here to be rough where that passes 0.4.

| T (K) | All atoms | O | P | Ca | Cu |
| --- | --- | --- | --- | --- | --- |
| 100 | 0.181 | 0.181 | 0.177 | 0.178 | 0.208 |
| 300 | 0.196 | 0.194 | 0.177 | 0.245 | 0.282 |
| 600 | 0.263 | 0.264 | 0.224 | 0.326 | 0.383 |

#### Third-order force constants

Each atom of the primitive cell was moved by ±0.03 Å along each axis, together with each atom within 4.66 Å of it, in a supercell of 364 atoms. That took 70,776 supercells. From the force F on a third atom, Φ = −[F(+,+) − F(+,−) − F(−,+) + F(−,−)]/(4h²), where h is the step. The constants were kept for the 35,518 ordered sets of three atoms, the first in the primitive cell, that all lie within that range of one another. They should not depend on the order of the three, and averaging over the orders changed them by 0.33%. They should also sum to zero over any one atom, since moving the whole crystal costs nothing. The cut-off breaks that rule slightly, and restoring it changed them by 0.57%.

#### Widths

A mode decays into two others, or merges with one, at a rate given by the golden rule, and its width is that rate over 2π. The sum runs over a mesh of 126 wave vectors, of which 64 are distinct, with tetrahedra for the conservation of energy. Natural isotopes add a width that doesn't depend on temperature. Widths here are full widths in THz, and a lifetime is τ = 1/(2π × width). These are the optical modes at Γ. The rule fails for a mode that is wider than its frequency, and overstates the isotopes' width in a flat branch. No separate long-range electric term is added to the phonons, so the splitting of longitudinal from transverse optical modes is missing at Γ and rough near it.

| Mode | THz | Width at 100 K | 300 K | 600 K | From isotopes | Lifetime at 300 K (ps) |
| --- | --- | --- | --- | --- | --- | --- |
| 4 | 0.97 | 0.0015 | 0.0066 | 0.0140 | 0.0000 | 24.2 |
| 5 | 1.20 | 0.0019 | 0.0088 | 0.0187 | 0.0000 | 18.2 |
| 6 | 1.56 | 0.0019 | 0.0096 | 0.0206 | 0.0000 | 16.6 |
| 7 | 1.60 | 0.0026 | 0.0128 | 0.0273 | 0.0000 | 12.4 |
| 8 | 2.10 | 0.0095 | 0.0443 | 0.0950 | 0.0003 | 3.57 |
| 9 | 2.38 | 0.0074 | 0.0345 | 0.0737 | 0.0003 | 4.57 |
| 10 | 2.48 | 0.0059 | 0.0278 | 0.0594 | 0.0002 | 5.69 |
| 11 | 2.64 | 0.0199 | 0.0848 | 0.1782 | 0.0003 | 1.87 |
| 12 | 2.65 | 0.0333 | 0.1396 | 0.2930 | 0.0007 | 1.13 |
| 13 | 2.87 | 0.0323 | 0.1368 | 0.2866 | 0.0008 | 1.16 |
| 14 | 2.98 | 0.0372 | 0.1601 | 0.3369 | 0.0009 | 0.989 |
| 15 | 3.06 | 0.0192 | 0.0864 | 0.1831 | 0.0008 | 1.82 |
| 16 | 3.13 | 0.0272 | 0.1197 | 0.2527 | 0.0004 | 1.33 |
| 17 | 3.31 | 0.0225 | 0.0974 | 0.2051 | 0.0007 | 1.62 |
| 18 | 3.38 | 0.0117 | 0.0535 | 0.1139 | 0.0005 | 2.95 |
| 19 | 3.54 | 0.0058 | 0.0305 | 0.0661 | 0.0005 | 5.13 |
| 20 | 3.68 | 0.0125 | 0.0599 | 0.1278 | 0.0005 | 2.64 |
| 21 | 3.94 | 0.0102 | 0.0500 | 0.1071 | 0.0003 | 3.16 |
| 22 | 3.97 | 0.0140 | 0.0662 | 0.1415 | 0.0006 | 2.38 |
| 23 | 4.03 | 0.0089 | 0.0439 | 0.0944 | 0.0008 | 3.56 |
| 24 | 4.18 | 0.0114 | 0.0581 | 0.1259 | 0.0005 | 2.71 |
| 25 | 4.37 | 0.0260 | 0.0994 | 0.2068 | 0.0006 | 1.59 |
| 26 | 4.50 | 0.0257 | 0.0863 | 0.1771 | 0.0010 | 1.82 |
| 27 | 4.73 | 0.0254 | 0.0874 | 0.1809 | 0.0009 | 1.80 |
| 28 | 4.77 | 0.0283 | 0.0955 | 0.1968 | 0.0010 | 1.65 |
| 29 | 5.13 | 0.0298 | 0.1070 | 0.2230 | 0.0006 | 1.48 |
| 30 | 5.17 | 0.0175 | 0.0771 | 0.1651 | 0.0006 | 2.05 |
| 31 | 5.31 | 0.0176 | 0.0681 | 0.1436 | 0.0013 | 2.29 |
| 32 | 5.45 | 0.0298 | 0.1040 | 0.2152 | 0.0007 | 1.52 |
| 33 | 5.56 | 0.0575 | 0.1887 | 0.3868 | 0.0008 | 0.840 |
| 34 | 5.73 | 0.0564 | 0.1797 | 0.3678 | 0.0009 | 0.881 |
| 35 | 5.93 | 0.0253 | 0.1026 | 0.2174 | 0.0006 | 1.54 |
| 36 | 6.04 | 0.0256 | 0.1027 | 0.2170 | 0.0020 | 1.52 |
| 37 | 6.10 | 0.0241 | 0.1122 | 0.2425 | 0.0017 | 1.40 |
| 38 | 6.22 | 0.0373 | 0.1412 | 0.2972 | 0.0012 | 1.12 |
| 39 | 6.24 | 0.0475 | 0.1677 | 0.3499 | 0.0013 | 0.942 |
| 40 | 6.34 | 0.0824 | 0.2678 | 0.5495 | 0.0015 | 0.591 |
| 41 | 6.38 | 0.0232 | 0.0951 | 0.2030 | 0.0004 | 1.67 |
| 42 | 6.44 | 0.0423 | 0.1450 | 0.3028 | 0.0013 | 1.09 |
| 43 | 6.56 | 0.0804 | 0.2638 | 0.5424 | 0.0009 | 0.601 |
| 44 | 6.62 | 0.0638 | 0.2130 | 0.4390 | 0.0024 | 0.739 |
| 45 | 6.70 | 0.0336 | 0.1303 | 0.2758 | 0.0014 | 1.21 |
| 46 | 6.82 | 0.0394 | 0.1345 | 0.2794 | 0.0015 | 1.17 |
| 47 | 6.86 | 0.0331 | 0.1156 | 0.2409 | 0.0020 | 1.35 |
| 48 | 6.96 | 0.0284 | 0.1176 | 0.2522 | 0.0012 | 1.34 |
| 49 | 7.37 | 0.0413 | 0.1490 | 0.3143 | 0.0017 | 1.06 |
| 50 | 7.52 | 0.0491 | 0.1640 | 0.3411 | 0.0012 | 0.963 |
| 51 | 7.56 | 0.0610 | 0.1924 | 0.3941 | 0.0022 | 0.818 |
| 52 | 7.70 | 0.0374 | 0.1580 | 0.3455 | 0.0007 | 1.00 |
| 53 | 7.74 | 0.0423 | 0.1440 | 0.3012 | 0.0011 | 1.10 |
| 54 | 7.87 | 0.0332 | 0.1177 | 0.2483 | 0.0012 | 1.34 |
| 55 | 8.00 | 0.0328 | 0.1195 | 0.2538 | 0.0033 | 1.30 |
| 56 | 8.11 | 0.0330 | 0.1243 | 0.2664 | 0.0021 | 1.26 |
| 57 | 8.17 | 0.0426 | 0.1637 | 0.3535 | 0.0008 | 0.967 |
| 58 | 8.35 | 0.0386 | 0.1464 | 0.3149 | 0.0007 | 1.08 |
| 59 | 8.49 | 0.0425 | 0.1475 | 0.3143 | 0.0011 | 1.07 |
| 60 | 8.76 | 0.0986 | 0.3052 | 0.6287 | 0.0014 | 0.519 |
| 61 | 8.82 | 0.0662 | 0.2186 | 0.4626 | 0.0020 | 0.721 |
| 62 | 8.83 | 0.0609 | 0.2028 | 0.4296 | 0.0021 | 0.777 |
| 63 | 9.17 | 0.0801 | 0.2665 | 0.5674 | 0.0005 | 0.596 |
| 64 | 9.38 | 0.0568 | 0.1961 | 0.4371 | 0.0009 | 0.808 |
| 65 | 9.51 | 0.0575 | 0.1756 | 0.3778 | 0.0006 | 0.903 |
| 66 | 9.55 | 0.0877 | 0.2667 | 0.5562 | 0.0009 | 0.595 |
| 67 | 9.57 | 0.0659 | 0.2027 | 0.4269 | 0.0008 | 0.782 |
| 68 | 9.78 | 0.0520 | 0.1760 | 0.3808 | 0.0023 | 0.893 |
| 69 | 9.91 | 0.0860 | 0.2574 | 0.5314 | 0.0006 | 0.617 |
| 70 | 10.37 | 0.0681 | 0.2246 | 0.4871 | 0.0013 | 0.705 |
| 71 | 10.56 | 0.0761 | 0.2307 | 0.4928 | 0.0009 | 0.687 |
| 72 | 10.74 | 0.0657 | 0.1935 | 0.4066 | 0.0009 | 0.819 |
| 73 | 10.75 | 0.0709 | 0.2190 | 0.4656 | 0.0014 | 0.722 |
| 74 | 11.05 | 0.1393 | 0.3937 | 0.8236 | 0.0014 | 0.403 |
| 75 | 11.19 | 0.0995 | 0.2927 | 0.6219 | 0.0028 | 0.539 |
| 76 | 11.25 | 0.1123 | 0.3247 | 0.6857 | 0.0019 | 0.487 |
| 77 | 11.30 | 0.0718 | 0.2186 | 0.4627 | 0.0040 | 0.715 |
| 78 | 11.37 | 0.0833 | 0.2508 | 0.5296 | 0.0029 | 0.627 |
| 79 | 11.40 | 0.0666 | 0.2017 | 0.4276 | 0.0031 | 0.777 |
| 80 | 11.48 | 0.0569 | 0.1741 | 0.3684 | 0.0042 | 0.892 |
| 81 | 11.64 | 0.1013 | 0.2999 | 0.6488 | 0.0012 | 0.529 |
| 82 | 11.66 | 0.1053 | 0.2952 | 0.6256 | 0.0010 | 0.537 |
| 83 | 11.82 | 0.1207 | 0.3276 | 0.6786 | 0.0015 | 0.484 |
| 84 | 11.88 | 0.1210 | 0.3346 | 0.6984 | 0.0022 | 0.473 |
| 85 | 12.04 | 0.0671 | 0.1707 | 0.3474 | 0.0026 | 0.918 |
| 86 | 12.61 | 0.0572 | 0.1472 | 0.2991 | 0.0007 | 1.08 |
| 87 | 12.89 | 0.0448 | 0.1174 | 0.2387 | 0.0010 | 1.34 |
| 88 | 12.97 | 0.0514 | 0.1313 | 0.2670 | 0.0023 | 1.19 |
| 89 | 13.26 | 0.0778 | 0.2164 | 0.4442 | 0.0006 | 0.734 |
| 90 | 13.42 | 0.0853 | 0.2263 | 0.4654 | 0.0005 | 0.702 |
| 91 | 13.93 | 0.0983 | 0.2390 | 0.4742 | 0.0031 | 0.658 |
| 92 | 14.04 | 0.0890 | 0.2120 | 0.4192 | 0.0022 | 0.743 |
| 93 | 15.14 | 0.1532 | 0.3517 | 0.7043 | 0.0013 | 0.451 |
| 94 | 15.24 | 0.1359 | 0.3046 | 0.6054 | 0.0018 | 0.519 |
| 95 | 15.43 | 0.1468 | 0.3229 | 0.6365 | 0.0018 | 0.490 |
| 96 | 15.52 | 0.1040 | 0.2233 | 0.4332 | 0.0054 | 0.696 |
| 97 | 15.57 | 0.1348 | 0.2830 | 0.5462 | 0.0047 | 0.553 |
| 98 | 16.32 | 0.1198 | 0.2450 | 0.4794 | 0.0043 | 0.638 |
| 99 | 16.38 | 0.1014 | 0.2018 | 0.3883 | 0.0029 | 0.777 |
| 100 | 16.38 | 0.1306 | 0.2664 | 0.5213 | 0.0023 | 0.592 |
| 101 | 17.02 | 0.1413 | 0.2639 | 0.4977 | 0.0026 | 0.597 |
| 102 | 17.05 | 0.1281 | 0.2452 | 0.4673 | 0.0057 | 0.634 |
| 103 | 17.16 | 0.1093 | 0.2051 | 0.3925 | 0.0076 | 0.748 |
| 104 | 17.17 | 0.0892 | 0.1633 | 0.3072 | 0.0021 | 0.962 |
| 105 | 17.48 | 0.1036 | 0.2358 | 0.5007 | 0.0023 | 0.669 |
| 106 | 17.72 | 0.0824 | 0.1938 | 0.4162 | 0.0023 | 0.812 |
| 107 | 17.85 | 0.0982 | 0.1732 | 0.3259 | 0.0025 | 0.906 |
| 108 | 17.89 | 0.0893 | 0.2086 | 0.4470 | 0.0032 | 0.751 |
| 109 | 18.13 | 0.1253 | 0.2372 | 0.4616 | 0.0035 | 0.661 |
| 110 | 18.24 | 0.1034 | 0.2341 | 0.4977 | 0.0023 | 0.673 |
| 111 | 18.34 | 0.1390 | 0.2557 | 0.4960 | 0.0055 | 0.609 |
| 112 | 18.44 | 0.1756 | 0.3190 | 0.6100 | 0.0046 | 0.492 |
| 113 | 18.59 | 0.1514 | 0.2801 | 0.5457 | 0.0092 | 0.550 |
| 114 | 18.69 | 0.1633 | 0.3115 | 0.6181 | 0.0020 | 0.508 |
| 115 | 18.81 | 0.1238 | 0.2316 | 0.4555 | 0.0052 | 0.672 |
| 116 | 18.83 | 0.1088 | 0.1998 | 0.3880 | 0.0063 | 0.772 |
| 117 | 19.31 | 0.1529 | 0.2822 | 0.5466 | 0.0139 | 0.537 |
| 118 | 19.35 | 0.1707 | 0.3111 | 0.6001 | 0.0240 | 0.475 |
| 119 | 19.65 | 0.1885 | 0.3558 | 0.6972 | 0.0041 | 0.442 |
| 120 | 19.67 | 0.1897 | 0.3564 | 0.6922 | 0.0046 | 0.441 |
| 121 | 19.94 | 0.1424 | 0.2798 | 0.5590 | 0.0056 | 0.558 |
| 122 | 19.98 | 0.1732 | 0.3064 | 0.5819 | 0.0037 | 0.513 |
| 123 | 20.04 | 0.1959 | 0.3625 | 0.7022 | 0.0139 | 0.423 |
| 124 | 20.05 | 0.1899 | 0.3476 | 0.6704 | 0.0148 | 0.439 |
| 125 | 28.64 | 0.1492 | 0.2133 | 0.3602 | 0.0402 | 0.628 |
| 126 | 28.69 | 0.1805 | 0.2603 | 0.4420 | 0.1195 | 0.419 |
| 127 | 28.81 | 0.1703 | 0.2487 | 0.4247 | 0.0034 | 0.631 |
| 128 | 28.89 | 0.1169 | 0.1831 | 0.3213 | 0.0458 | 0.695 |
| 129 | 28.91 | 0.1195 | 0.1787 | 0.3073 | 0.0431 | 0.718 |
| 130 | 28.95 | 0.1652 | 0.2418 | 0.4133 | 0.0812 | 0.493 |
| 131 | 29.02 | 0.1752 | 0.2513 | 0.4255 | 0.0356 | 0.555 |
| 132 | 29.17 | 0.1554 | 0.2190 | 0.3679 | 0.0439 | 0.605 |
| 133 | 29.17 | 0.1456 | 0.2080 | 0.3518 | 0.0460 | 0.627 |
| 134 | 29.23 | 0.2378 | 0.3297 | 0.5508 | 0.0241 | 0.450 |
| 135 | 29.29 | 0.2327 | 0.3352 | 0.5693 | 0.0000 | 0.475 |
| 136 | 29.50 | 0.2605 | 0.3687 | 0.6196 | 0.0035 | 0.428 |
| 137 | 29.82 | 0.4038 | 0.5678 | 0.9517 | 0.0036 | 0.279 |
| 138 | 29.92 | 0.3841 | 0.5585 | 0.9496 | 0.0035 | 0.283 |
| 139 | 30.18 | 0.2652 | 0.3781 | 0.6368 | 0.0032 | 0.417 |
| 140 | 30.39 | 0.3489 | 0.4785 | 0.7912 | 0.0038 | 0.330 |
| 141 | 30.45 | 0.1226 | 0.1719 | 0.2868 | 0.0086 | 0.882 |
| 142 | 30.70 | 0.1353 | 0.1893 | 0.3143 | 0.0076 | 0.808 |
| 143 | 30.80 | 0.1066 | 0.1585 | 0.2693 | 0.0024 | 0.989 |
| 144 | 30.84 | 0.1055 | 0.1621 | 0.2780 | 0.0035 | 0.961 |
| 145 | 30.99 | 0.1226 | 0.1918 | 0.3306 | 0.0028 | 0.818 |
| 146 | 31.02 | 0.1537 | 0.2353 | 0.4021 | 0.0023 | 0.670 |
| 147 | 31.28 | 0.1313 | 0.1943 | 0.3285 | 0.0016 | 0.812 |
| 148 | 31.58 | 0.2716 | 0.3424 | 0.5396 | 0.0015 | 0.463 |
| 149 | 32.51 | 0.1393 | 0.2331 | 0.4052 | 0.0007 | 0.681 |
| 150 | 32.66 | 0.2028 | 0.3185 | 0.5426 | 0.0069 | 0.489 |
| 151 | 32.93 | 0.1018 | 0.1575 | 0.2673 | 0.0096 | 0.952 |
| 152 | 32.95 | 0.1322 | 0.2460 | 0.4414 | 0.0082 | 0.626 |
| 153 | 33.00 | 0.0369 | 0.0569 | 0.0962 | 0.0113 | 2.33 |
| 154 | 33.36 | 0.1417 | 0.2155 | 0.3616 | 0.0054 | 0.721 |
| 155 | 33.38 | 0.1497 | 0.2095 | 0.3412 | 0.0045 | 0.744 |
| 156 | 33.92 | 0.0570 | 0.0944 | 0.1627 | 0.0032 | 1.63 |

Over the whole mesh at 300 K, with the branches numbered by frequency and the means weighted by heat capacity:

| Branch | Mean THz | Heat capacity (kJ/(m³ K)) | Mean speed (km/s) | Mean width (THz) | Particle conductivity (mW/(m K)) |
| --- | --- | --- | --- | --- | --- |
| 1 | 1.86 | 24.0 | 1.600 | 0.0406 | 379.7 |
| 2 | 2.03 | 23.9 | 1.398 | 0.0596 | 389.3 |
| 3 | 2.15 | 23.9 | 1.212 | 0.0639 | 163.1 |
| 4 | 2.24 | 24.1 | 1.326 | 0.0614 | 326.1 |
| 5 | 2.45 | 24.0 | 1.147 | 0.0535 | 122.7 |
| 6 | 2.59 | 24.0 | 1.194 | 0.0641 | 96.9 |
| 7 | 2.73 | 23.9 | 1.253 | 0.0516 | 134.5 |
| 8 | 2.86 | 23.9 | 1.130 | 0.0543 | 49.7 |
| 9 | 2.98 | 23.9 | 1.158 | 0.0556 | 62.2 |
| 10 | 3.11 | 23.8 | 1.161 | 0.0535 | 57.1 |
| 11 | 3.23 | 23.8 | 0.963 | 0.0562 | 30.8 |
| 12 | 3.34 | 23.8 | 0.992 | 0.0599 | 29.3 |
| 13 | 3.47 | 23.7 | 0.966 | 0.0601 | 30.1 |
| 14 | 3.58 | 23.7 | 1.037 | 0.0578 | 29.5 |
| 15 | 3.71 | 23.6 | 1.098 | 0.0619 | 33.1 |
| 16 | 3.83 | 23.6 | 1.073 | 0.0607 | 30.9 |
| 17 | 3.95 | 23.5 | 1.025 | 0.0631 | 30.1 |
| 18 | 4.07 | 23.5 | 0.992 | 0.0665 | 25.7 |
| 19 | 4.17 | 23.5 | 0.985 | 0.0698 | 21.8 |
| 20 | 4.27 | 23.4 | 0.937 | 0.0728 | 21.8 |
| 21 | 4.36 | 23.4 | 0.861 | 0.0799 | 16.3 |
| 22 | 4.47 | 23.3 | 0.908 | 0.0782 | 19.5 |
| 23 | 4.56 | 23.3 | 0.827 | 0.0844 | 13.0 |
| 24 | 4.65 | 23.2 | 0.696 | 0.0928 | 8.2 |
| 25 | 4.73 | 23.2 | 0.674 | 0.0923 | 8.1 |
| 26 | 4.83 | 23.2 | 0.722 | 0.1008 | 8.8 |
| 27 | 4.92 | 23.1 | 0.646 | 0.1061 | 5.7 |
| 28 | 4.99 | 23.1 | 0.874 | 0.1140 | 10.9 |
| 29 | 5.11 | 23.0 | 0.756 | 0.1129 | 8.9 |
| 30 | 5.20 | 23.0 | 0.719 | 0.1085 | 7.3 |
| 31 | 5.30 | 22.9 | 0.842 | 0.1109 | 9.5 |
| 32 | 5.39 | 22.9 | 0.675 | 0.1129 | 6.1 |
| 33 | 5.50 | 22.8 | 0.640 | 0.1089 | 5.8 |
| 34 | 5.61 | 22.8 | 0.667 | 0.1103 | 6.0 |
| 35 | 5.71 | 22.7 | 0.609 | 0.1092 | 5.4 |
| 36 | 5.83 | 22.6 | 0.606 | 0.1101 | 4.8 |
| 37 | 5.92 | 22.6 | 0.632 | 0.1103 | 5.8 |
| 38 | 6.01 | 22.5 | 0.645 | 0.1106 | 5.9 |
| 39 | 6.10 | 22.5 | 0.579 | 0.1165 | 4.5 |
| 40 | 6.21 | 22.4 | 0.555 | 0.1199 | 4.1 |
| 41 | 6.31 | 22.4 | 0.578 | 0.1349 | 4.4 |
| 42 | 6.42 | 22.3 | 0.546 | 0.1370 | 3.6 |
| 43 | 6.51 | 22.2 | 0.571 | 0.1342 | 3.6 |
| 44 | 6.61 | 22.2 | 0.518 | 0.1362 | 3.3 |
| 45 | 6.72 | 22.1 | 0.583 | 0.1172 | 4.9 |
| 46 | 6.85 | 22.0 | 0.633 | 0.1188 | 5.0 |
| 47 | 7.01 | 21.9 | 0.658 | 0.1267 | 4.9 |
| 48 | 7.14 | 21.9 | 0.685 | 0.1280 | 5.4 |
| 49 | 7.33 | 21.7 | 0.635 | 0.1474 | 4.1 |
| 50 | 7.48 | 21.6 | 0.643 | 0.1529 | 4.1 |
| 51 | 7.61 | 21.5 | 0.610 | 0.1617 | 3.3 |
| 52 | 7.75 | 21.4 | 0.519 | 0.1619 | 2.5 |
| 53 | 7.88 | 21.4 | 0.627 | 0.1658 | 3.2 |
| 54 | 8.04 | 21.2 | 0.637 | 0.1537 | 3.5 |
| 55 | 8.17 | 21.2 | 0.641 | 0.1738 | 3.2 |
| 56 | 8.33 | 21.0 | 0.625 | 0.1722 | 3.2 |
| 57 | 8.44 | 21.0 | 0.600 | 0.1843 | 2.8 |
| 58 | 8.55 | 20.9 | 0.570 | 0.1917 | 2.3 |
| 59 | 8.65 | 20.8 | 0.691 | 0.2010 | 3.2 |
| 60 | 8.75 | 20.7 | 0.615 | 0.2177 | 2.2 |
| 61 | 8.84 | 20.7 | 0.607 | 0.2254 | 2.1 |
| 62 | 8.97 | 20.6 | 0.586 | 0.2185 | 2.1 |
| 63 | 9.11 | 20.5 | 0.612 | 0.2122 | 2.6 |
| 64 | 9.23 | 20.4 | 0.569 | 0.2180 | 2.1 |
| 65 | 9.33 | 20.3 | 0.502 | 0.2199 | 1.8 |
| 66 | 9.51 | 20.1 | 0.544 | 0.2046 | 1.9 |
| 67 | 9.64 | 20.0 | 0.578 | 0.1912 | 2.5 |
| 68 | 9.75 | 19.9 | 0.520 | 0.1940 | 1.8 |
| 69 | 9.90 | 19.8 | 0.512 | 0.2123 | 1.8 |
| 70 | 10.07 | 19.7 | 0.696 | 0.2036 | 3.1 |
| 71 | 10.22 | 19.6 | 0.740 | 0.2159 | 3.3 |
| 72 | 10.36 | 19.5 | 0.697 | 0.2099 | 2.8 |
| 73 | 10.50 | 19.3 | 0.550 | 0.2427 | 1.7 |
| 74 | 10.70 | 19.2 | 0.764 | 0.2879 | 2.9 |
| 75 | 10.84 | 19.1 | 0.588 | 0.2688 | 1.6 |
| 76 | 10.95 | 19.0 | 0.643 | 0.2477 | 2.2 |
| 77 | 11.04 | 18.9 | 0.671 | 0.2568 | 2.6 |
| 78 | 11.12 | 18.8 | 0.652 | 0.2553 | 2.5 |
| 79 | 11.21 | 18.7 | 0.681 | 0.2518 | 2.6 |
| 80 | 11.33 | 18.6 | 0.553 | 0.2700 | 1.4 |
| 81 | 11.43 | 18.6 | 0.567 | 0.2596 | 1.5 |
| 82 | 11.55 | 18.5 | 0.601 | 0.2713 | 1.6 |
| 83 | 11.66 | 18.4 | 0.511 | 0.2836 | 1.1 |
| 84 | 11.85 | 18.2 | 0.394 | 0.3242 | 0.6 |
| 85 | 12.21 | 17.9 | 0.459 | 0.1714 | 1.6 |
| 86 | 12.76 | 17.4 | 0.368 | 0.1807 | 0.9 |
| 87 | 13.09 | 17.1 | 0.442 | 0.1708 | 1.3 |
| 88 | 13.16 | 17.0 | 0.423 | 0.1802 | 1.1 |
| 89 | 13.46 | 16.8 | 0.409 | 0.2286 | 0.8 |
| 90 | 13.68 | 16.6 | 0.360 | 0.2432 | 0.6 |
| 91 | 13.83 | 16.4 | 0.284 | 0.2427 | 0.4 |
| 92 | 13.97 | 16.3 | 0.323 | 0.2538 | 0.5 |
| 93 | 15.28 | 15.1 | 0.496 | 0.2971 | 1.0 |
| 94 | 15.36 | 15.1 | 0.538 | 0.3169 | 1.0 |
| 95 | 15.46 | 15.0 | 0.529 | 0.3177 | 0.8 |
| 96 | 15.56 | 14.9 | 0.353 | 0.3248 | 0.4 |
| 97 | 15.69 | 14.8 | 0.381 | 0.3298 | 0.4 |
| 98 | 16.18 | 14.3 | 0.235 | 0.3208 | 0.2 |
| 99 | 16.26 | 14.3 | 0.240 | 0.2481 | 0.2 |
| 100 | 16.28 | 14.2 | 0.255 | 0.2684 | 0.2 |
| 101 | 17.04 | 13.6 | 0.288 | 0.2245 | 0.3 |
| 102 | 17.12 | 13.5 | 0.231 | 0.2363 | 0.2 |
| 103 | 17.18 | 13.4 | 0.272 | 0.2364 | 0.3 |
| 104 | 17.31 | 13.3 | 0.335 | 0.1918 | 0.5 |
| 105 | 17.48 | 13.2 | 0.484 | 0.2019 | 1.1 |
| 106 | 17.67 | 13.0 | 0.337 | 0.2184 | 0.4 |
| 107 | 17.80 | 12.9 | 0.268 | 0.1915 | 0.3 |
| 108 | 17.88 | 12.8 | 0.257 | 0.2151 | 0.2 |
| 109 | 18.09 | 12.6 | 0.310 | 0.2236 | 0.3 |
| 110 | 18.18 | 12.6 | 0.310 | 0.2275 | 0.4 |
| 111 | 18.35 | 12.4 | 0.286 | 0.2684 | 0.2 |
| 112 | 18.46 | 12.3 | 0.307 | 0.2838 | 0.3 |
| 113 | 18.56 | 12.2 | 0.277 | 0.2928 | 0.2 |
| 114 | 18.78 | 12.1 | 0.289 | 0.2716 | 0.3 |
| 115 | 18.86 | 12.0 | 0.317 | 0.2395 | 0.3 |
| 116 | 18.91 | 11.9 | 0.317 | 0.2728 | 0.3 |
| 117 | 19.36 | 11.6 | 0.219 | 0.3321 | 0.1 |
| 118 | 19.37 | 11.6 | 0.218 | 0.3423 | 0.1 |
| 119 | 19.68 | 11.3 | 0.297 | 0.3092 | 0.2 |
| 120 | 19.81 | 11.2 | 0.416 | 0.3108 | 0.4 |
| 121 | 20.01 | 11.0 | 0.385 | 0.3479 | 0.3 |
| 122 | 20.12 | 10.9 | 0.340 | 0.3571 | 0.3 |
| 123 | 20.18 | 10.9 | 0.465 | 0.3576 | 0.4 |
| 124 | 20.27 | 10.8 | 0.439 | 0.3430 | 0.5 |
| 125 | 28.62 | 5.3 | 0.088 | 0.3118 | 0.0 |
| 126 | 28.68 | 5.3 | 0.077 | 0.2919 | 0.0 |
| 127 | 28.77 | 5.3 | 0.147 | 0.3003 | 0.0 |
| 128 | 28.85 | 5.2 | 0.086 | 0.3467 | 0.0 |
| 129 | 28.89 | 5.2 | 0.113 | 0.3009 | 0.0 |
| 130 | 28.94 | 5.2 | 0.119 | 0.2878 | 0.0 |
| 131 | 29.03 | 5.1 | 0.180 | 0.2550 | 0.1 |
| 132 | 29.09 | 5.1 | 0.203 | 0.2354 | 0.1 |
| 133 | 29.16 | 5.1 | 0.188 | 0.2865 | 0.0 |
| 134 | 29.20 | 5.1 | 0.142 | 0.2821 | 0.0 |
| 135 | 29.23 | 5.1 | 0.121 | 0.2738 | 0.0 |
| 136 | 29.51 | 4.9 | 0.477 | 0.3561 | 0.2 |
| 137 | 29.72 | 4.8 | 0.518 | 0.3236 | 0.3 |
| 138 | 29.79 | 4.8 | 0.633 | 0.3369 | 0.4 |
| 139 | 30.23 | 4.6 | 0.696 | 0.3372 | 0.4 |
| 140 | 30.34 | 4.5 | 0.657 | 0.2729 | 0.5 |
| 141 | 30.48 | 4.5 | 0.669 | 0.2782 | 0.5 |
| 142 | 30.69 | 4.4 | 0.648 | 0.2191 | 0.5 |
| 143 | 30.87 | 4.3 | 0.750 | 0.2144 | 0.8 |
| 144 | 31.02 | 4.2 | 0.867 | 0.2024 | 1.1 |
| 145 | 31.34 | 4.1 | 1.407 | 0.2309 | 2.2 |
| 146 | 31.73 | 4.0 | 1.206 | 0.1639 | 2.5 |
| 147 | 31.91 | 3.9 | 0.890 | 0.1794 | 1.5 |
| 148 | 32.17 | 3.8 | 1.060 | 0.1541 | 3.6 |
| 149 | 32.74 | 3.6 | 0.434 | 0.2580 | 0.2 |
| 150 | 32.87 | 3.5 | 0.579 | 0.2483 | 0.3 |
| 151 | 32.99 | 3.5 | 0.650 | 0.2353 | 0.6 |
| 152 | 33.34 | 3.4 | 0.876 | 0.1779 | 1.1 |
| 153 | 33.59 | 3.3 | 1.218 | 0.1799 | 1.9 |
| 154 | 33.93 | 3.2 | 1.346 | 0.2078 | 1.7 |
| 155 | 34.17 | 3.1 | 1.310 | 0.1696 | 2.2 |
| 156 | 34.35 | 3.0 | 1.183 | 0.1926 | 1.6 |

The heat capacity comes to 2.52 MJ/(m³ K), and the last column to 2.40 W/(m K). The mean mode moves at 0.66 km/s and has a width of 0.17 THz, against a mean spacing between branches of 35.29/156 = 0.23 THz. Weighted by the particle conductivity, the median speed is 2.79 km/s, the median lifetime 8.3 ps and the median mean free path 27 nm.

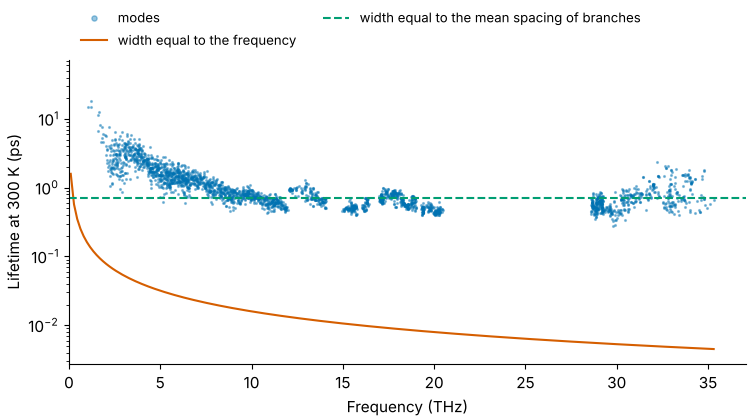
The lifetimes at 300 K of 2,500 modes of ordering F3-1, picked at random from the mesh's distinct wave vectors. Modes below the dashed line overlap their neighbours, as do some above it where branches crowd. Below the solid line a mode would hardly oscillate, and none of those drawn lies there.

#### The conductivity

Conductivities are in W/(m K). x, y and z are the Cartesian axes in which the conventional cell's unit vectors are a = (1.000, 0.000, 0.000), b = (−0.357, 0.934, 0.000), c = (−0.032, −0.017, 0.999).

| T (K) | xx | yy | zz | yz | xz | xy | Mean as particles | Mean between branches | Mean in total | Width ÷ frequency, capped at 100%, mean by heat capacity |
| --- | --- | --- | --- | --- | --- | --- | --- | --- | --- | --- |
| 50 | 32.979 | 22.784 | 44.104 | 2.761 | −2.416 | 1.301 | 33.260 | 0.029 | 33.289 | 0.2% |
| 100 | 10.696 | 7.557 | 11.058 | 0.755 | −0.519 | 0.664 | 9.599 | 0.172 | 9.770 | 0.5% |
| 150 | 6.401 | 4.587 | 6.160 | 0.442 | −0.252 | 0.448 | 5.410 | 0.306 | 5.716 | 0.9% |
| 200 | 4.722 | 3.414 | 4.420 | 0.325 | −0.161 | 0.358 | 3.779 | 0.406 | 4.185 | 1.2% |
| 300 | 3.319 | 2.439 | 3.049 | 0.227 | −0.090 | 0.277 | 2.396 | 0.540 | 2.936 | 1.9% |
| 400 | 2.712 | 2.026 | 2.479 | 0.184 | −0.062 | 0.238 | 1.780 | 0.626 | 2.406 | 2.5% |
| 500 | 2.370 | 1.799 | 2.169 | 0.159 | −0.048 | 0.215 | 1.426 | 0.686 | 2.113 | 3.0% |
| 600 | 2.146 | 1.652 | 1.973 | 0.142 | −0.041 | 0.199 | 1.193 | 0.730 | 1.924 | 3.6% |
| 750 | 1.923 | 1.508 | 1.784 | 0.125 | −0.034 | 0.182 | 0.960 | 0.778 | 1.739 | 4.4% |
| 900 | 1.774 | 1.413 | 1.662 | 0.113 | −0.031 | 0.170 | 0.804 | 0.812 | 1.616 | 5.3% |

At 300 K the principal values are 2.28, 3.12 and 3.40, and the terms between branches give 18% of the mean. From 300 to 600 K the mean goes as T to the power −0.61, where particles with a classical heat capacity would give −1. The value at 50 K hangs on few modes, and is the least sure.

With the heat capacity C, the mean conductivity gives the diffusivity κ/C, which sets how fast a change of temperature spreads, and the effusivity √(κC), which sets how much heat a surface takes up.

| T (K) | κ (W/(m K)) | C (MJ/(m³ K)) | Diffusivity (mm²/s) | Effusivity (W √s/(m² K)) |
| --- | --- | --- | --- | --- |
| 100 | 9.77 | 1.01 | 9.69 | 3140 |
| 300 | 2.94 | 2.52 | 1.17 | 2720 |
| 600 | 1.92 | 3.30 | 0.583 | 2520 |

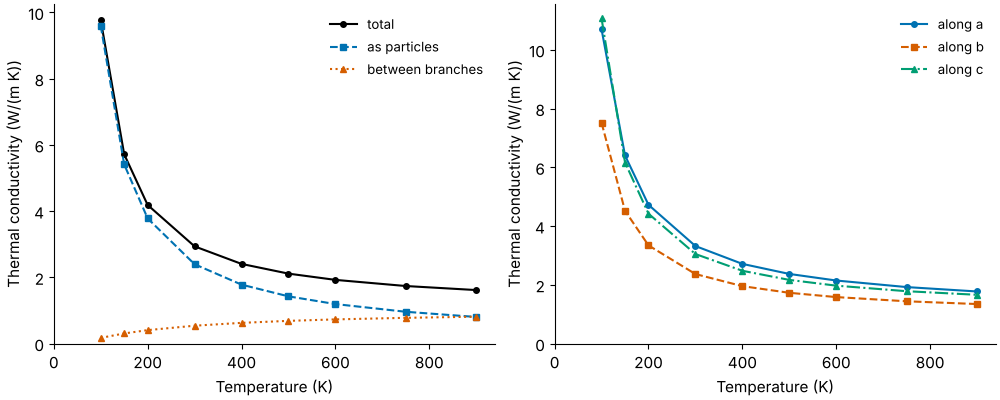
The lattice's thermal conductivity of ordering F3-1, from the first run (on a mesh, with Lorentzian lines), as the mean over directions with its two parts (left), and in total along the conventional cell's axes (right).

#### Which phonons carry it

| Frequency (THz) | Particle conductivity at 300 K (mW/(m K)) |
| --- | --- |
| 0.00 to 1.77 | 1147.0 |
| 1.77 to 3.53 | 741.5 |
| 3.53 to 5.30 | 285.4 |
| 5.30 to 7.06 | 85.2 |
| 7.06 to 8.83 | 43.4 |
| 8.83 to 10.59 | 29.6 |
| 10.59 to 12.36 | 21.0 |
| 12.36 to 14.13 | 5.8 |
| 14.13 to 15.89 | 3.7 |
| 15.89 to 17.66 | 3.2 |
| 17.66 to 19.42 | 3.4 |
| 19.42 to 21.19 | 2.2 |
| 21.19 to 22.96 | 0.0 |
| 22.96 to 24.72 | 0.0 |
| 24.72 to 26.49 | 0.0 |
| 26.49 to 28.25 | 0.0 |
| 28.25 to 30.02 | 1.1 |
| 30.02 to 31.78 | 8.5 |
| 31.78 to 33.55 | 8.1 |
| 33.55 to 35.32 | 6.6 |

| Mean free path up to (nm) | Share of the particle conductivity |
| --- | --- |
| 0.24 | 0.3% |
| 0.48 | 1.7% |
| 0.96 | 5.5% |
| 1.9 | 12.0% |
| 3.9 | 21.3% |
| 7.7 | 32.9% |
| 15 | 41.1% |
| 31 | 50.9% |
| 62 | 72.1% |
| 124 | 83.3% |
| 247 | 90.8% |

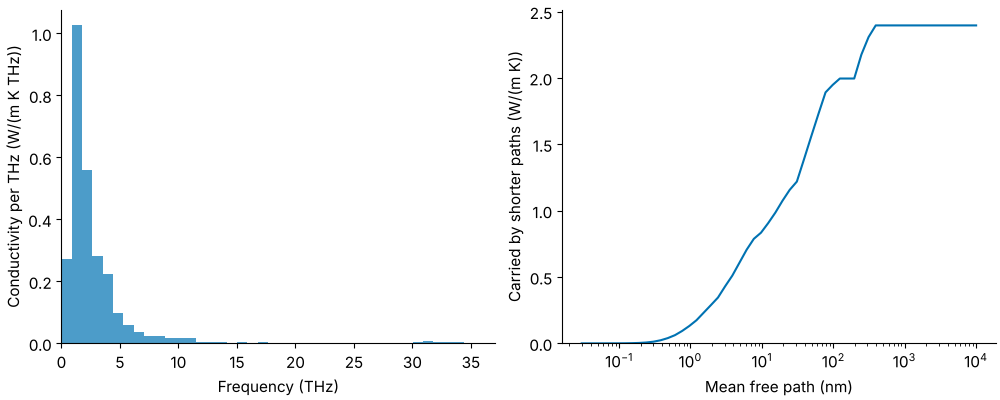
Which phonons of ordering F3-1 carry the particle part of the conductivity at 300 K, by frequency (left) and accumulated over mean free path (right). Half of it comes from under 1.9 THz, and half from paths shorter than 27 nm.

Walls a distance L apart add a rate of about v/L to each mode. This is the mean conductivity with them, taking the terms between branches as unchanged, beside that of an isotopically pure crystal.

| T (K) | Large crystal | L = 10 nm | L = 30 nm | L = 100 nm | L = 1,000 nm | No isotopes |
| --- | --- | --- | --- | --- | --- | --- |
| 100 | 9.77 | 1.54 | 2.67 | 4.33 | 7.74 | 9.95 |
| 300 | 2.94 | 1.46 | 1.86 | 2.29 | 2.80 | 2.95 |
| 600 | 1.92 | 1.35 | 1.55 | 1.73 | 1.89 | 1.93 |

#### Convergence

At 300 K, as means over directions in W/(m K):

| Run | Wave vectors | Range of the constants (Å) | As particles | Between branches | Total |
| --- | --- | --- | --- | --- | --- |
| Main | 126 | 4.66 | 2.396 | 0.540 | 2.936 |
| Coarser mesh | 30 | 4.66 | 1.639 | 0.553 | 2.192 |
| Coarser mesh and shorter range | 30 | 3.82 | 1.469 | 0.565 | 2.034 |

The runs' differences give an error bar on the mean at 300 K. Where the finer mesh gives more, what a mesh misses is taken to go as its spacing.

| Source | Arithmetic | Change (W/(m K)) |
| --- | --- | --- |
| Mesh, carried on to an endless one | (2.936 − 2.192)/(∛(126/30) − 1) | 1.213 |
| Range of the constants | 2.034 − 2.192 | −0.158 |

The root of the sum of their squares is 1.223 W/(m K).

A finite mesh misses the longest sound waves, and relaxation times treat collisions that keep the crystal momentum as if they resisted the flow. Both tend to make the value too low, and leaving out four-phonon scattering and defects makes it too high.

### Ordering F3-3

The structure (52 atoms in the primitive cell) is at rest in the potential, and its harmonic constants come from a supercell of 3484 atoms.

#### How anharmonic it is

Six supercells were drawn at each temperature from the harmonic phonons' own distribution of displacements, with zero-point motion and without modes under 0.3 THz. The measure is the rms of the force that the harmonic constants miss, over the rms of the whole force. The test's supercell is smaller than the phonons', and has harmonic constants of its own. Perturbation theory is taken here to be rough where that passes 0.4.

| T (K) | All atoms | O | P | Ca | Cu |
| --- | --- | --- | --- | --- | --- |
| 100 | 0.178 | 0.178 | 0.173 | 0.186 | 0.218 |
| 300 | 0.206 | 0.202 | 0.193 | 0.211 | 0.296 |
| 600 | 0.275 | 0.275 | 0.225 | 0.369 | 0.416 |

#### Third-order force constants

Each atom of the primitive cell was moved by ±0.03 Å along each axis, together with each atom within 4.97 Å of it, in a supercell of 364 atoms. That took 88,848 supercells. From the force F on a third atom, Φ = −[F(+,+) − F(+,−) − F(−,+) + F(−,−)]/(4h²), where h is the step. The constants were kept for the 55,606 ordered sets of three atoms, the first in the primitive cell, that all lie within that range of one another. They should not depend on the order of the three, and averaging over the orders changed them by 0.29%. They should also sum to zero over any one atom, since moving the whole crystal costs nothing. The cut-off breaks that rule slightly, and restoring it changed them by 0.50%.

#### Widths

A mode decays into two others, or merges with one, at a rate given by the golden rule, and its width is that rate over 2π. The sum runs over a mesh of 126 wave vectors, of which 64 are distinct, with tetrahedra for the conservation of energy. Natural isotopes add a width that doesn't depend on temperature. Widths here are full widths in THz, and a lifetime is τ = 1/(2π × width). These are the optical modes at Γ. The rule fails for a mode that is wider than its frequency, and overstates the isotopes' width in a flat branch. No separate long-range electric term is added to the phonons, so the splitting of longitudinal from transverse optical modes is missing at Γ and rough near it.

| Mode | THz | Width at 100 K | 300 K | 600 K | From isotopes | Lifetime at 300 K (ps) |
| --- | --- | --- | --- | --- | --- | --- |
| 4 | 1.07 | 0.0019 | 0.0083 | 0.0176 | 0.0000 | 19.1 |
| 5 | 1.35 | 0.0028 | 0.0128 | 0.0273 | 0.0000 | 12.4 |
| 6 | 1.56 | 0.0019 | 0.0097 | 0.0209 | 0.0000 | 16.5 |
| 7 | 1.68 | 0.0023 | 0.0109 | 0.0233 | 0.0000 | 14.6 |
| 8 | 2.15 | 0.0226 | 0.0968 | 0.2037 | 0.0004 | 1.64 |
| 9 | 2.31 | 0.0758 | 0.3056 | 0.6361 | 0.0005 | 0.520 |
| 10 | 2.39 | 0.0200 | 0.0836 | 0.1752 | 0.0004 | 1.89 |
| 11 | 2.56 | 0.0392 | 0.1590 | 0.3310 | 0.0007 | 0.997 |
| 12 | 2.58 | 0.0323 | 0.1322 | 0.2757 | 0.0004 | 1.20 |
| 13 | 2.65 | 0.0134 | 0.0577 | 0.1215 | 0.0003 | 2.74 |
| 14 | 2.89 | 0.0188 | 0.0810 | 0.1707 | 0.0005 | 1.95 |
| 15 | 2.94 | 0.0474 | 0.1935 | 0.4034 | 0.0006 | 0.820 |
| 16 | 3.05 | 0.0191 | 0.0827 | 0.1741 | 0.0006 | 1.91 |
| 17 | 3.34 | 0.0260 | 0.1101 | 0.2303 | 0.0006 | 1.44 |
| 18 | 3.41 | 0.0067 | 0.0328 | 0.0705 | 0.0003 | 4.81 |
| 19 | 3.52 | 0.0112 | 0.0506 | 0.1072 | 0.0005 | 3.11 |
| 20 | 3.68 | 0.0115 | 0.0482 | 0.1017 | 0.0005 | 3.27 |
| 21 | 3.83 | 0.0088 | 0.0387 | 0.0830 | 0.0007 | 4.04 |
| 22 | 4.06 | 0.0153 | 0.0591 | 0.1235 | 0.0011 | 2.65 |
| 23 | 4.12 | 0.0247 | 0.0936 | 0.1950 | 0.0006 | 1.69 |
| 24 | 4.21 | 0.0234 | 0.0893 | 0.1857 | 0.0007 | 1.77 |
| 25 | 4.26 | 0.0191 | 0.0729 | 0.1521 | 0.0004 | 2.17 |
| 26 | 4.40 | 0.0327 | 0.1136 | 0.2335 | 0.0008 | 1.39 |
| 27 | 4.70 | 0.0346 | 0.1208 | 0.2509 | 0.0009 | 1.31 |
| 28 | 4.80 | 0.0219 | 0.0828 | 0.1739 | 0.0006 | 1.91 |
| 29 | 5.02 | 0.0431 | 0.1439 | 0.2959 | 0.0008 | 1.10 |
| 30 | 5.22 | 0.0238 | 0.0877 | 0.1829 | 0.0005 | 1.81 |
| 31 | 5.39 | 0.0431 | 0.1436 | 0.2951 | 0.0006 | 1.10 |
| 32 | 5.48 | 0.0483 | 0.1543 | 0.3151 | 0.0007 | 1.03 |
| 33 | 5.52 | 0.0498 | 0.1610 | 0.3291 | 0.0012 | 0.981 |
| 34 | 5.61 | 0.0450 | 0.1533 | 0.3164 | 0.0008 | 1.03 |
| 35 | 5.72 | 0.0666 | 0.2161 | 0.4450 | 0.0011 | 0.733 |
| 36 | 5.75 | 0.0393 | 0.1352 | 0.2791 | 0.0006 | 1.17 |
| 37 | 5.92 | 0.0494 | 0.1645 | 0.3403 | 0.0010 | 0.961 |
| 38 | 6.10 | 0.1002 | 0.3073 | 0.6242 | 0.0016 | 0.515 |
| 39 | 6.20 | 0.0269 | 0.1067 | 0.2268 | 0.0005 | 1.48 |
| 40 | 6.31 | 0.1112 | 0.3514 | 0.7178 | 0.0020 | 0.450 |
| 41 | 6.39 | 0.0766 | 0.2487 | 0.5113 | 0.0015 | 0.636 |
| 42 | 6.44 | 0.0469 | 0.1583 | 0.3278 | 0.0008 | 1.00 |
| 43 | 6.54 | 0.0804 | 0.2584 | 0.5309 | 0.0022 | 0.611 |
| 44 | 6.65 | 0.0461 | 0.1560 | 0.3231 | 0.0018 | 1.01 |
| 45 | 6.77 | 0.0342 | 0.1266 | 0.2674 | 0.0029 | 1.23 |
| 46 | 6.91 | 0.0486 | 0.1647 | 0.3420 | 0.0023 | 0.953 |
| 47 | 6.93 | 0.0426 | 0.1575 | 0.3322 | 0.0035 | 0.989 |
| 48 | 7.16 | 0.0309 | 0.1137 | 0.2394 | 0.0026 | 1.37 |
| 49 | 7.34 | 0.0478 | 0.1782 | 0.3770 | 0.0016 | 0.885 |
| 50 | 7.44 | 0.0356 | 0.1319 | 0.2778 | 0.0028 | 1.18 |
| 51 | 7.63 | 0.0404 | 0.1627 | 0.3526 | 0.0007 | 0.974 |
| 52 | 7.70 | 0.0373 | 0.1296 | 0.2720 | 0.0011 | 1.22 |
| 53 | 7.87 | 0.0456 | 0.1554 | 0.3272 | 0.0006 | 1.02 |
| 54 | 7.99 | 0.0425 | 0.1544 | 0.3311 | 0.0011 | 1.02 |
| 55 | 8.11 | 0.0337 | 0.1423 | 0.3141 | 0.0015 | 1.11 |
| 56 | 8.25 | 0.0331 | 0.1282 | 0.2770 | 0.0009 | 1.23 |
| 57 | 8.46 | 0.0369 | 0.1420 | 0.3104 | 0.0022 | 1.10 |
| 58 | 8.49 | 0.0552 | 0.1974 | 0.4224 | 0.0014 | 0.801 |
| 59 | 8.66 | 0.0606 | 0.1979 | 0.4152 | 0.0014 | 0.798 |
| 60 | 8.74 | 0.0772 | 0.2525 | 0.5272 | 0.0007 | 0.628 |
| 61 | 8.84 | 0.0795 | 0.2589 | 0.5407 | 0.0014 | 0.611 |
| 62 | 9.00 | 0.0498 | 0.1627 | 0.3416 | 0.0006 | 0.975 |
| 63 | 9.10 | 0.0497 | 0.1734 | 0.3705 | 0.0008 | 0.914 |
| 64 | 9.33 | 0.0633 | 0.2096 | 0.4450 | 0.0009 | 0.756 |
| 65 | 9.38 | 0.0872 | 0.2874 | 0.6055 | 0.0014 | 0.551 |
| 66 | 9.64 | 0.0618 | 0.2006 | 0.4256 | 0.0009 | 0.790 |
| 67 | 9.78 | 0.0588 | 0.1852 | 0.3910 | 0.0016 | 0.852 |
| 68 | 9.95 | 0.0594 | 0.1872 | 0.3960 | 0.0018 | 0.842 |
| 69 | 10.08 | 0.0669 | 0.2182 | 0.4668 | 0.0008 | 0.727 |
| 70 | 10.20 | 0.0651 | 0.2058 | 0.4369 | 0.0016 | 0.767 |
| 71 | 10.37 | 0.0714 | 0.2367 | 0.5088 | 0.0015 | 0.668 |
| 72 | 10.67 | 0.1175 | 0.3508 | 0.7423 | 0.0012 | 0.452 |
| 73 | 10.77 | 0.1077 | 0.3231 | 0.6915 | 0.0012 | 0.491 |
| 74 | 10.90 | 0.0826 | 0.2470 | 0.5192 | 0.0023 | 0.638 |
| 75 | 11.03 | 0.0842 | 0.2496 | 0.5329 | 0.0015 | 0.634 |
| 76 | 11.07 | 0.0523 | 0.1757 | 0.3792 | 0.0064 | 0.874 |
| 77 | 11.18 | 0.0953 | 0.2849 | 0.6035 | 0.0024 | 0.554 |
| 78 | 11.24 | 0.0933 | 0.2751 | 0.5830 | 0.0013 | 0.576 |
| 79 | 11.37 | 0.0648 | 0.2010 | 0.4290 | 0.0055 | 0.771 |
| 80 | 11.44 | 0.0620 | 0.1902 | 0.4059 | 0.0040 | 0.819 |
| 81 | 11.66 | 0.1325 | 0.3785 | 0.8071 | 0.0004 | 0.420 |
| 82 | 11.69 | 0.1245 | 0.3468 | 0.7250 | 0.0006 | 0.458 |
| 83 | 11.82 | 0.0752 | 0.2182 | 0.4647 | 0.0036 | 0.717 |
| 84 | 12.10 | 0.0542 | 0.1405 | 0.2853 | 0.0000 | 1.13 |
| 85 | 12.41 | 0.1149 | 0.3093 | 0.6469 | 0.0085 | 0.501 |
| 86 | 12.82 | 0.0523 | 0.1318 | 0.2661 | 0.0023 | 1.19 |
| 87 | 13.19 | 0.0850 | 0.2124 | 0.4289 | 0.0007 | 0.747 |
| 88 | 13.31 | 0.0946 | 0.2571 | 0.5226 | 0.0011 | 0.616 |
| 89 | 13.48 | 0.0839 | 0.2185 | 0.4445 | 0.0015 | 0.724 |
| 90 | 13.57 | 0.0727 | 0.1844 | 0.3749 | 0.0024 | 0.852 |
| 91 | 13.91 | 0.0873 | 0.2123 | 0.4212 | 0.0039 | 0.736 |
| 92 | 14.00 | 0.0879 | 0.2111 | 0.4177 | 0.0043 | 0.739 |
| 93 | 14.92 | 0.1248 | 0.2834 | 0.5638 | 0.0021 | 0.557 |
| 94 | 15.06 | 0.1580 | 0.3587 | 0.7226 | 0.0012 | 0.442 |
| 95 | 15.19 | 0.1372 | 0.3102 | 0.6288 | 0.0024 | 0.509 |
| 96 | 15.42 | 0.1629 | 0.3527 | 0.6924 | 0.0026 | 0.448 |
| 97 | 15.99 | 0.1021 | 0.2033 | 0.3898 | 0.0059 | 0.761 |
| 98 | 16.13 | 0.1103 | 0.2308 | 0.4489 | 0.0026 | 0.682 |
| 99 | 16.25 | 0.1151 | 0.2382 | 0.4622 | 0.0116 | 0.637 |
| 100 | 16.36 | 0.1599 | 0.3199 | 0.6210 | 0.0026 | 0.493 |
| 101 | 16.92 | 0.1220 | 0.2403 | 0.4705 | 0.0087 | 0.639 |
| 102 | 17.00 | 0.1147 | 0.2313 | 0.4595 | 0.0092 | 0.662 |
| 103 | 17.40 | 0.0828 | 0.1629 | 0.3188 | 0.0070 | 0.937 |
| 104 | 17.53 | 0.1053 | 0.2272 | 0.4721 | 0.0022 | 0.694 |
| 105 | 17.57 | 0.0866 | 0.1753 | 0.3493 | 0.0053 | 0.882 |
| 106 | 17.73 | 0.1034 | 0.2282 | 0.4789 | 0.0008 | 0.695 |
| 107 | 18.06 | 0.1082 | 0.2371 | 0.4965 | 0.0045 | 0.659 |
| 108 | 18.13 | 0.0989 | 0.1900 | 0.3758 | 0.0066 | 0.810 |
| 109 | 18.24 | 0.1510 | 0.2803 | 0.5409 | 0.0035 | 0.561 |
| 110 | 18.29 | 0.1492 | 0.2791 | 0.5453 | 0.0044 | 0.561 |
| 111 | 18.37 | 0.0811 | 0.1841 | 0.3953 | 0.0029 | 0.851 |
| 112 | 18.44 | 0.1496 | 0.2811 | 0.5512 | 0.0038 | 0.559 |
| 113 | 18.51 | 0.1098 | 0.2027 | 0.3959 | 0.0027 | 0.775 |
| 114 | 18.65 | 0.1483 | 0.2759 | 0.5382 | 0.0040 | 0.568 |
| 115 | 18.78 | 0.1404 | 0.2676 | 0.5299 | 0.0068 | 0.580 |
| 116 | 18.79 | 0.1375 | 0.2608 | 0.5160 | 0.0075 | 0.593 |
| 117 | 19.11 | 0.1821 | 0.3359 | 0.6554 | 0.0147 | 0.454 |
| 118 | 19.25 | 0.1626 | 0.2980 | 0.5790 | 0.0110 | 0.515 |
| 119 | 19.33 | 0.1859 | 0.3763 | 0.7609 | 0.0144 | 0.407 |
| 120 | 19.59 | 0.2313 | 0.4064 | 0.7705 | 0.0000 | 0.392 |
| 121 | 19.89 | 0.1444 | 0.2733 | 0.5342 | 0.0028 | 0.577 |
| 122 | 19.96 | 0.1455 | 0.2704 | 0.5232 | 0.0001 | 0.588 |
| 123 | 19.99 | 0.1425 | 0.2714 | 0.5322 | 0.0011 | 0.584 |
| 124 | 20.02 | 0.1630 | 0.2951 | 0.5663 | 0.0066 | 0.528 |
| 125 | 28.57 | 0.2027 | 0.2873 | 0.4846 | 0.0217 | 0.515 |
| 126 | 28.59 | 0.1848 | 0.2628 | 0.4431 | 0.0443 | 0.518 |
| 127 | 28.70 | 0.2611 | 0.3739 | 0.6331 | 0.0309 | 0.393 |
| 128 | 28.78 | 0.1118 | 0.1747 | 0.3063 | 0.0154 | 0.837 |
| 129 | 28.83 | 0.1866 | 0.2668 | 0.4512 | 0.0221 | 0.551 |
| 130 | 28.88 | 0.2069 | 0.2939 | 0.4957 | 0.0396 | 0.477 |
| 131 | 28.92 | 0.0969 | 0.1432 | 0.2459 | 0.0473 | 0.835 |
| 132 | 28.95 | 0.2078 | 0.3041 | 0.5192 | 0.0643 | 0.432 |
| 133 | 28.98 | 0.2256 | 0.3296 | 0.5629 | 0.0105 | 0.468 |
| 134 | 29.10 | 0.1383 | 0.2058 | 0.3545 | 0.0177 | 0.712 |
| 135 | 29.26 | 0.1386 | 0.2113 | 0.3664 | 0.0054 | 0.734 |
| 136 | 29.52 | 0.2970 | 0.3968 | 0.6502 | 0.0035 | 0.398 |
| 137 | 29.59 | 0.3155 | 0.4280 | 0.7063 | 0.0019 | 0.370 |
| 138 | 29.75 | 0.2263 | 0.3033 | 0.4971 | 0.0041 | 0.518 |
| 139 | 29.95 | 0.2237 | 0.3053 | 0.5043 | 0.0053 | 0.512 |
| 140 | 30.21 | 0.2652 | 0.3649 | 0.6056 | 0.0072 | 0.428 |
| 141 | 30.40 | 0.2153 | 0.3247 | 0.5588 | 0.0068 | 0.480 |
| 142 | 30.48 | 0.1225 | 0.1820 | 0.3100 | 0.0025 | 0.862 |
| 143 | 30.64 | 0.1876 | 0.2702 | 0.4545 | 0.0032 | 0.582 |
| 144 | 30.83 | 0.0752 | 0.1303 | 0.2330 | 0.0023 | 1.20 |
| 145 | 30.89 | 0.1286 | 0.1922 | 0.3273 | 0.0017 | 0.821 |
| 146 | 31.02 | 0.2011 | 0.2963 | 0.4999 | 0.0041 | 0.530 |
| 147 | 31.06 | 0.2105 | 0.3100 | 0.5236 | 0.0030 | 0.508 |
| 148 | 31.34 | 0.0942 | 0.1423 | 0.2417 | 0.0031 | 1.09 |
| 149 | 32.15 | 0.0839 | 0.1412 | 0.2462 | 0.0029 | 1.10 |
| 150 | 32.78 | 0.1137 | 0.1751 | 0.2962 | 0.0021 | 0.898 |
| 151 | 32.97 | 0.0829 | 0.1350 | 0.2325 | 0.0130 | 1.08 |
| 152 | 33.07 | 0.1025 | 0.1750 | 0.3061 | 0.0129 | 0.847 |
| 153 | 33.25 | 0.1079 | 0.1817 | 0.3165 | 0.0063 | 0.847 |
| 154 | 33.44 | 0.2069 | 0.3016 | 0.5002 | 0.0037 | 0.521 |
| 155 | 33.73 | 0.1730 | 0.2477 | 0.4064 | 0.0046 | 0.631 |
| 156 | 35.27 | 0.1052 | 0.1548 | 0.2551 | 0.0100 | 0.966 |

Over the whole mesh at 300 K, with the branches numbered by frequency and the means weighted by heat capacity:

| Branch | Mean THz | Heat capacity (kJ/(m³ K)) | Mean speed (km/s) | Mean width (THz) | Particle conductivity (mW/(m K)) |
| --- | --- | --- | --- | --- | --- |
| 1 | 1.84 | 24.0 | 1.240 | 0.0702 | 282.7 |
| 2 | 1.98 | 24.0 | 1.254 | 0.0867 | 430.9 |
| 3 | 2.12 | 23.9 | 1.113 | 0.0836 | 119.8 |
| 4 | 2.25 | 24.1 | 1.209 | 0.0612 | 315.5 |
| 5 | 2.43 | 24.1 | 1.109 | 0.0711 | 97.1 |
| 6 | 2.57 | 24.0 | 1.115 | 0.0788 | 62.6 |
| 7 | 2.73 | 24.0 | 1.368 | 0.0683 | 103.9 |
| 8 | 2.86 | 23.9 | 1.081 | 0.0685 | 36.4 |
| 9 | 2.97 | 23.9 | 1.057 | 0.0721 | 26.8 |
| 10 | 3.09 | 23.9 | 0.999 | 0.0692 | 27.7 |
| 11 | 3.22 | 23.8 | 0.954 | 0.0748 | 22.1 |
| 12 | 3.34 | 23.8 | 1.069 | 0.0696 | 27.5 |
| 13 | 3.46 | 23.7 | 1.030 | 0.0689 | 25.1 |
| 14 | 3.59 | 23.7 | 1.002 | 0.0697 | 24.5 |
| 15 | 3.70 | 23.7 | 0.934 | 0.0719 | 20.7 |
| 16 | 3.80 | 23.6 | 1.016 | 0.0719 | 23.3 |
| 17 | 3.92 | 23.6 | 0.885 | 0.0740 | 18.1 |
| 18 | 4.02 | 23.5 | 0.868 | 0.0814 | 16.1 |
| 19 | 4.13 | 23.5 | 0.923 | 0.0856 | 16.4 |
| 20 | 4.23 | 23.5 | 0.794 | 0.0879 | 12.8 |
| 21 | 4.33 | 23.4 | 0.758 | 0.0885 | 10.9 |
| 22 | 4.41 | 23.4 | 0.809 | 0.1004 | 10.7 |
| 23 | 4.50 | 23.3 | 0.716 | 0.1139 | 7.5 |
| 24 | 4.59 | 23.3 | 0.679 | 0.1161 | 5.9 |
| 25 | 4.68 | 23.3 | 0.614 | 0.1181 | 4.8 |
| 26 | 4.77 | 23.2 | 0.584 | 0.1191 | 4.5 |
| 27 | 4.88 | 23.2 | 0.677 | 0.1251 | 6.0 |
| 28 | 4.97 | 23.1 | 0.628 | 0.1292 | 4.7 |
| 29 | 5.08 | 23.1 | 0.594 | 0.1218 | 4.4 |
| 30 | 5.18 | 23.0 | 0.573 | 0.1235 | 4.1 |
| 31 | 5.28 | 23.0 | 0.537 | 0.1257 | 3.6 |
| 32 | 5.37 | 22.9 | 0.542 | 0.1233 | 3.7 |
| 33 | 5.47 | 22.9 | 0.531 | 0.1254 | 3.3 |
| 34 | 5.58 | 22.8 | 0.529 | 0.1187 | 3.8 |
| 35 | 5.66 | 22.8 | 0.533 | 0.1244 | 3.6 |
| 36 | 5.77 | 22.7 | 0.432 | 0.1305 | 2.3 |
| 37 | 5.87 | 22.6 | 0.463 | 0.1346 | 2.5 |
| 38 | 5.98 | 22.6 | 0.409 | 0.1412 | 1.9 |
| 39 | 6.10 | 22.5 | 0.463 | 0.1446 | 2.3 |
| 40 | 6.20 | 22.5 | 0.418 | 0.1458 | 1.8 |
| 41 | 6.31 | 22.4 | 0.441 | 0.1527 | 2.0 |
| 42 | 6.43 | 22.3 | 0.435 | 0.1590 | 1.9 |
| 43 | 6.54 | 22.3 | 0.464 | 0.1532 | 2.2 |
| 44 | 6.65 | 22.2 | 0.482 | 0.1499 | 2.1 |
| 45 | 6.75 | 22.1 | 0.582 | 0.1437 | 3.5 |
| 46 | 6.90 | 22.0 | 0.673 | 0.1340 | 4.8 |
| 47 | 7.05 | 21.9 | 0.605 | 0.1486 | 3.5 |
| 48 | 7.20 | 21.8 | 0.577 | 0.1491 | 3.1 |
| 49 | 7.33 | 21.8 | 0.560 | 0.1510 | 3.1 |
| 50 | 7.48 | 21.7 | 0.548 | 0.1574 | 2.6 |
| 51 | 7.66 | 21.5 | 0.561 | 0.1614 | 2.8 |
| 52 | 7.78 | 21.4 | 0.564 | 0.1666 | 2.8 |
| 53 | 7.92 | 21.3 | 0.526 | 0.1704 | 2.2 |
| 54 | 8.08 | 21.2 | 0.426 | 0.1795 | 1.4 |
| 55 | 8.25 | 21.1 | 0.533 | 0.1868 | 1.9 |
| 56 | 8.37 | 21.0 | 0.437 | 0.1952 | 1.3 |
| 57 | 8.50 | 20.9 | 0.482 | 0.1942 | 1.7 |
| 58 | 8.61 | 20.9 | 0.385 | 0.1837 | 1.2 |
| 59 | 8.71 | 20.8 | 0.445 | 0.2171 | 1.3 |
| 60 | 8.81 | 20.7 | 0.481 | 0.2265 | 1.5 |
| 61 | 8.93 | 20.6 | 0.494 | 0.2245 | 1.4 |
| 62 | 9.04 | 20.5 | 0.380 | 0.2137 | 0.9 |
| 63 | 9.17 | 20.4 | 0.386 | 0.2303 | 1.0 |
| 64 | 9.28 | 20.3 | 0.446 | 0.2000 | 1.3 |
| 65 | 9.40 | 20.2 | 0.450 | 0.2012 | 1.3 |
| 66 | 9.51 | 20.2 | 0.409 | 0.1917 | 1.2 |
| 67 | 9.68 | 20.0 | 0.405 | 0.1973 | 1.2 |
| 68 | 9.82 | 19.9 | 0.406 | 0.2079 | 1.1 |
| 69 | 9.93 | 19.8 | 0.431 | 0.2051 | 1.3 |
| 70 | 10.08 | 19.7 | 0.513 | 0.2070 | 1.6 |
| 71 | 10.19 | 19.6 | 0.549 | 0.2146 | 1.7 |
| 72 | 10.39 | 19.4 | 0.516 | 0.2465 | 1.4 |
| 73 | 10.52 | 19.3 | 0.468 | 0.2359 | 1.3 |
| 74 | 10.63 | 19.3 | 0.543 | 0.2373 | 1.6 |
| 75 | 10.75 | 19.1 | 0.488 | 0.2503 | 1.3 |
| 76 | 10.84 | 19.1 | 0.525 | 0.2691 | 1.3 |
| 77 | 10.93 | 19.0 | 0.595 | 0.2615 | 1.8 |
| 78 | 11.04 | 18.9 | 0.601 | 0.2634 | 2.1 |
| 79 | 11.13 | 18.8 | 0.633 | 0.2721 | 2.1 |
| 80 | 11.25 | 18.7 | 0.614 | 0.2649 | 1.9 |
| 81 | 11.40 | 18.6 | 0.502 | 0.2704 | 1.2 |
| 82 | 11.52 | 18.5 | 0.509 | 0.2772 | 1.1 |
| 83 | 11.90 | 18.2 | 0.416 | 0.2619 | 0.8 |
| 84 | 12.23 | 17.9 | 0.186 | 0.2435 | 0.3 |
| 85 | 12.42 | 17.7 | 0.210 | 0.2527 | 0.2 |
| 86 | 13.00 | 17.2 | 0.453 | 0.1668 | 1.4 |
| 87 | 13.32 | 16.9 | 0.382 | 0.2212 | 0.7 |
| 88 | 13.44 | 16.8 | 0.361 | 0.2198 | 0.6 |
| 89 | 13.55 | 16.7 | 0.257 | 0.1962 | 0.4 |
| 90 | 13.73 | 16.5 | 0.386 | 0.2345 | 0.7 |
| 91 | 13.89 | 16.4 | 0.271 | 0.2303 | 0.4 |
| 92 | 13.96 | 16.3 | 0.277 | 0.2392 | 0.4 |
| 93 | 15.03 | 15.4 | 0.594 | 0.3113 | 1.1 |
| 94 | 15.28 | 15.1 | 0.523 | 0.3424 | 0.8 |
| 95 | 15.37 | 15.1 | 0.433 | 0.3478 | 0.6 |
| 96 | 15.56 | 14.9 | 0.557 | 0.3790 | 0.8 |
| 97 | 15.95 | 14.5 | 0.201 | 0.2610 | 0.2 |
| 98 | 16.07 | 14.4 | 0.134 | 0.2516 | 0.1 |
| 99 | 16.19 | 14.3 | 0.245 | 0.3417 | 0.2 |
| 100 | 16.34 | 14.2 | 0.228 | 0.2683 | 0.2 |
| 101 | 16.95 | 13.7 | 0.219 | 0.2190 | 0.2 |
| 102 | 17.10 | 13.5 | 0.271 | 0.2288 | 0.3 |
| 103 | 17.33 | 13.3 | 0.229 | 0.1849 | 0.3 |
| 104 | 17.46 | 13.2 | 0.369 | 0.2100 | 0.6 |
| 105 | 17.59 | 13.1 | 0.320 | 0.1886 | 0.5 |
| 106 | 17.85 | 12.9 | 0.181 | 0.2344 | 0.1 |
| 107 | 17.96 | 12.8 | 0.219 | 0.2292 | 0.2 |
| 108 | 18.05 | 12.7 | 0.220 | 0.2231 | 0.2 |
| 109 | 18.16 | 12.6 | 0.242 | 0.2591 | 0.2 |
| 110 | 18.25 | 12.5 | 0.294 | 0.2607 | 0.3 |
| 111 | 18.33 | 12.4 | 0.304 | 0.2636 | 0.3 |
| 112 | 18.48 | 12.3 | 0.242 | 0.2691 | 0.2 |
| 113 | 18.64 | 12.2 | 0.232 | 0.2813 | 0.1 |
| 114 | 18.74 | 12.1 | 0.317 | 0.2621 | 0.3 |
| 115 | 18.80 | 12.0 | 0.260 | 0.2834 | 0.2 |
| 116 | 18.88 | 12.0 | 0.280 | 0.2941 | 0.2 |
| 117 | 19.09 | 11.8 | 0.230 | 0.3223 | 0.1 |
| 118 | 19.25 | 11.7 | 0.359 | 0.3175 | 0.3 |
| 119 | 19.34 | 11.6 | 0.328 | 0.3452 | 0.3 |
| 120 | 19.68 | 11.3 | 0.311 | 0.3140 | 0.2 |
| 121 | 19.81 | 11.2 | 0.427 | 0.3198 | 0.4 |
| 122 | 20.09 | 11.0 | 0.409 | 0.3514 | 0.4 |
| 123 | 20.17 | 10.9 | 0.358 | 0.3558 | 0.3 |
| 124 | 20.26 | 10.8 | 0.350 | 0.3521 | 0.3 |
| 125 | 28.51 | 5.4 | 0.114 | 0.3401 | 0.0 |
| 126 | 28.59 | 5.4 | 0.149 | 0.3484 | 0.0 |
| 127 | 28.68 | 5.3 | 0.168 | 0.3289 | 0.0 |
| 128 | 28.75 | 5.3 | 0.126 | 0.3393 | 0.0 |
| 129 | 28.81 | 5.3 | 0.115 | 0.3276 | 0.0 |
| 130 | 28.86 | 5.2 | 0.137 | 0.2883 | 0.0 |
| 131 | 28.92 | 5.2 | 0.131 | 0.3074 | 0.0 |
| 132 | 28.97 | 5.2 | 0.110 | 0.3158 | 0.0 |
| 133 | 29.03 | 5.2 | 0.152 | 0.3171 | 0.0 |
| 134 | 29.13 | 5.1 | 0.225 | 0.3024 | 0.1 |
| 135 | 29.23 | 5.1 | 0.287 | 0.3279 | 0.1 |
| 136 | 29.40 | 5.0 | 0.349 | 0.4269 | 0.1 |
| 137 | 29.54 | 4.9 | 0.461 | 0.3886 | 0.2 |
| 138 | 29.83 | 4.8 | 0.550 | 0.3803 | 0.3 |
| 139 | 29.95 | 4.7 | 0.532 | 0.3525 | 0.3 |
| 140 | 30.12 | 4.6 | 0.627 | 0.3071 | 0.4 |
| 141 | 30.25 | 4.6 | 0.635 | 0.2820 | 0.5 |
| 142 | 30.48 | 4.5 | 0.643 | 0.2616 | 0.5 |
| 143 | 30.66 | 4.4 | 0.735 | 0.2375 | 0.7 |
| 144 | 30.96 | 4.3 | 0.885 | 0.2230 | 1.0 |
| 145 | 31.27 | 4.2 | 0.898 | 0.1997 | 1.2 |
| 146 | 31.50 | 4.1 | 1.146 | 0.2258 | 1.5 |
| 147 | 31.80 | 3.9 | 1.281 | 0.1957 | 2.3 |
| 148 | 32.07 | 3.8 | 1.097 | 0.1863 | 1.6 |
| 149 | 32.64 | 3.6 | 0.791 | 0.1934 | 1.2 |
| 150 | 32.96 | 3.5 | 0.351 | 0.1951 | 0.2 |
| 151 | 33.12 | 3.5 | 0.490 | 0.2375 | 0.3 |
| 152 | 33.32 | 3.4 | 0.616 | 0.2067 | 0.5 |
| 153 | 33.80 | 3.2 | 1.174 | 0.2030 | 1.4 |
| 154 | 34.08 | 3.1 | 1.612 | 0.2428 | 2.0 |
| 155 | 34.38 | 3.0 | 1.688 | 0.2488 | 2.2 |
| 156 | 35.62 | 2.7 | 0.708 | 0.1710 | 0.5 |

The heat capacity comes to 2.52 MJ/(m³ K), and the last column to 1.92 W/(m K). The mean mode moves at 0.58 km/s and has a width of 0.18 THz, against a mean spacing between branches of 36.03/156 = 0.23 THz. Weighted by the particle conductivity, the median speed is 2.95 km/s, the median lifetime 10 ps and the median mean free path 35 nm.

#### The conductivity

Conductivities are in W/(m K). x, y and z are the Cartesian axes in which the conventional cell's unit vectors are a = (1.000, 0.001, 0.001), b = (0.356, 0.935, 0.001), c = (0.042, 0.059, 0.997).

| T (K) | xx | yy | zz | yz | xz | xy | Mean as particles | Mean between branches | Mean in total | Width ÷ frequency, capped at 100%, mean by heat capacity |
| --- | --- | --- | --- | --- | --- | --- | --- | --- | --- | --- |
| 50 | 23.544 | 13.602 | 44.789 | 3.146 | 1.131 | −1.881 | 27.282 | 0.030 | 27.312 | 0.2% |
| 100 | 7.932 | 4.788 | 11.039 | 0.764 | 0.296 | −0.647 | 7.754 | 0.166 | 7.920 | 0.6% |
| 150 | 4.870 | 3.035 | 6.057 | 0.419 | 0.161 | −0.415 | 4.347 | 0.307 | 4.654 | 1.0% |
| 200 | 3.668 | 2.344 | 4.326 | 0.299 | 0.111 | −0.330 | 3.029 | 0.417 | 3.446 | 1.4% |
| 300 | 2.669 | 1.782 | 2.994 | 0.206 | 0.069 | −0.263 | 1.916 | 0.566 | 2.481 | 2.1% |
| 400 | 2.239 | 1.553 | 2.449 | 0.166 | 0.052 | −0.234 | 1.422 | 0.659 | 2.080 | 2.7% |
| 500 | 1.996 | 1.429 | 2.152 | 0.144 | 0.044 | −0.216 | 1.139 | 0.721 | 1.859 | 3.3% |
| 600 | 1.837 | 1.349 | 1.964 | 0.130 | 0.038 | −0.203 | 0.952 | 0.764 | 1.717 | 3.9% |
| 750 | 1.678 | 1.271 | 1.779 | 0.115 | 0.033 | −0.188 | 0.766 | 0.810 | 1.576 | 4.9% |
| 900 | 1.570 | 1.219 | 1.658 | 0.104 | 0.030 | −0.176 | 0.641 | 0.841 | 1.482 | 5.8% |

At 300 K the principal values are 1.67, 2.74 and 3.03, and the terms between branches give 23% of the mean. From 300 to 600 K the mean goes as T to the power −0.53, where particles with a classical heat capacity would give −1. The value at 50 K hangs on few modes, and is the least sure.

With the heat capacity C, the mean conductivity gives the diffusivity κ/C, which sets how fast a change of temperature spreads, and the effusivity √(κC), which sets how much heat a surface takes up.

| T (K) | κ (W/(m K)) | C (MJ/(m³ K)) | Diffusivity (mm²/s) | Effusivity (W √s/(m² K)) |
| --- | --- | --- | --- | --- |
| 100 | 7.92 | 1.01 | 7.85 | 2830 |
| 300 | 2.48 | 2.52 | 0.984 | 2500 |
| 600 | 1.72 | 3.31 | 0.519 | 2380 |

#### Which phonons carry it

| Frequency (THz) | Particle conductivity at 300 K (mW/(m K)) |
| --- | --- |
| 0.00 to 1.80 | 1108.2 |
| 1.80 to 3.60 | 500.7 |
| 3.60 to 5.40 | 171.8 |
| 5.40 to 7.21 | 43.4 |
| 7.21 to 9.01 | 26.6 |
| 9.01 to 10.81 | 17.9 |
| 10.81 to 12.61 | 12.9 |
| 12.61 to 14.41 | 4.5 |
| 14.41 to 16.21 | 3.7 |
| 16.21 to 18.02 | 2.5 |
| 18.02 to 19.82 | 3.1 |
| 19.82 to 21.62 | 1.2 |
| 21.62 to 23.42 | 0.0 |
| 23.42 to 25.22 | 0.0 |
| 25.22 to 27.02 | 0.0 |
| 27.02 to 28.82 | 0.1 |
| 28.82 to 30.63 | 2.6 |
| 30.63 to 32.43 | 8.7 |
| 32.43 to 34.23 | 5.0 |
| 34.23 to 36.03 | 2.9 |

| Mean free path up to (nm) | Share of the particle conductivity |
| --- | --- |
| 0.24 | 0.4% |
| 0.48 | 2.3% |
| 0.96 | 6.6% |
| 1.9 | 12.6% |
| 3.9 | 21.5% |
| 7.7 | 32.0% |
| 15 | 37.3% |
| 31 | 46.8% |
| 62 | 63.5% |
| 124 | 73.4% |
| 247 | 73.4% |

Walls a distance L apart add a rate of about v/L to each mode. This is the mean conductivity with them, taking the terms between branches as unchanged, beside that of an isotopically pure crystal.

| T (K) | Large crystal | L = 10 nm | L = 30 nm | L = 100 nm | L = 1,000 nm | No isotopes |
| --- | --- | --- | --- | --- | --- | --- |
| 100 | 7.92 | 1.23 | 2.03 | 3.18 | 5.75 | 8.01 |
| 300 | 2.48 | 1.25 | 1.53 | 1.85 | 2.32 | 2.49 |
| 600 | 1.72 | 1.23 | 1.36 | 1.51 | 1.68 | 1.72 |

#### Convergence

At 300 K, as means over directions in W/(m K):

| Run | Wave vectors | Range of the constants (Å) | As particles | Between branches | Total |
| --- | --- | --- | --- | --- | --- |
| Main | 126 | 4.97 | 1.916 | 0.566 | 2.481 |
| Coarser mesh | 30 | 4.97 | 1.158 | 0.579 | 1.737 |
| Coarser mesh and shorter range | 30 | 4.07 | 0.983 | 0.593 | 1.576 |

The runs' differences give an error bar on the mean at 300 K. Where the finer mesh gives more, what a mesh misses is taken to go as its spacing.

| Source | Arithmetic | Change (W/(m K)) |
| --- | --- | --- |
| Mesh, carried on to an endless one | (2.481 − 1.737)/(∛(126/30) − 1) | 1.213 |
| Range of the constants | 1.576 − 1.737 | −0.161 |

The root of the sum of their squares is 1.224 W/(m K).

A finite mesh misses the longest sound waves, and relaxation times treat collisions that keep the crystal momentum as if they resisted the flow. Both tend to make the value too low, and leaving out four-phonon scattering and defects makes it too high.

### The polymorph's values

| T (K) | Mean over directions (W/(m K)) | Share from coherence between branches | Spread among orderings |
| --- | --- | --- | --- |
| 100 | 9.17 | 2% | 0.87 |
| 200 | 3.95 | 10% | 0.35 |
| 300 | 2.79 | 20% | 0.21 |
| 600 | 1.86 | 40% | 0.097 |
| 900 | 1.57 | 52% | 0.063 |

At 300 K the mean is 2.8 ± 1.2 W/(m K). That bar is the mean's alone, and covers the mesh and the range of the third-order constants, but those constants weren't tested against DFT for ordering F3-1 or ordering F3-3. It doesn't cover the harmonic supercell's size, four-phonon scattering, the shift of frequencies with temperature or defects, which may matter more.

At 300 K ordering F3-1 conducts 3.32, 2.37 and 3.05 W/(m K) along its conventional axes a, b and c. Half of its particle part comes from mean free paths under 27 nm, and grains of 30 nm would bring the average over the orderings down to 1.75 W/(m K).

The error bar is the weighted mean of the orderings' own, which are 1.223 for ordering F3-1 and 1.224 for ordering F3-3. Along the cell's longest repeat ordering F3-1 conducts 3.05 W/(m K) at 300 K on the main mesh, and 1.13 on the coarser one. The main mesh is fine along that line and coarse across it, which can overstate the sound waves that run that way. So that value and the anisotropy aren't converged. In ordering F3-1 a coarser mesh changes the value at 300 K by −25%, so it isn't converged to better than that. Along the cell's longest repeat ordering F3-3 conducts 2.99 W/(m K) at 300 K on the main mesh, and 1.01 on the coarser one. The main mesh is fine along that line and coarse across it, which can overstate the sound waves that run that way. So that value and the anisotropy aren't converged. In ordering F3-3 a coarser mesh changes the value at 300 K by −30%, so it isn't converged to better than that. The potential has no spins, so magnetic order, its heat capacity and its coupling to the lattice are left out. For Cu in ordering F3-3 42% of the rms force isn't harmonic at 600 K, so that element's motion is rough from there. No separate long-range electric term is added to the phonons, so the splitting of longitudinal from transverse optical modes is missing at Γ and rough near it. The values are for a perfect crystal, and assume that the phase survives at each temperature.

## Inelastic neutron scattering of polymorph F3

The phonons here are calculated in the learned interatomic potential that was used for the structure search.

A neutron that creates a phonon loses that phonon's energy, so the scattering at each momentum transfer Q maps the spectrum. For one mode of angular frequency ω and eigenvector e, the strength is |Σ b·exp(−Q·U·Q/2)·(Q·e)/√m|²·(n + 1)·ħ/(2ω). Σ runs over the primitive cell's N atoms, b is the natural element's coherent scattering length in pymatgen's table, U the atom's mean square displacement, m its mass and n the mode's occupation. The dynamical matrix is taken at Q with the atoms' positions in its phases, so e already holds the phase factor through which the atoms interfere. S(Q, E) is the sum of the strengths in an energy bin, averaged over the directions of Q, and divided by N and by the bin's width. Modes under 0.1 THz are left out.

Polymorph F3 is an ensemble of orderings. This covers ordering F3-1 (P-1, 52 atoms) and ordering F3-3 (P1, 52 atoms), which stand for 68% and 32% of its weight at 300 K, each for itself and for any uncalculated orderings that are assigned to it.

### Ordering F3-1

The phonons are the learned potential's, from a supercell of 3484 atoms. In each of 40 shells of Q, 0.25 1/Å thick, 100 vectors were drawn at random. The table gives S(Q, E) in thousandths of fm² per meV and atom, averaged over ranges of Q in 1/Å. Empty rows are skipped. Below the optical modes the scattering comes from few of the vectors, and is the least sure. Warming fills the low modes, but its thermal factor also weakens every one-phonon line, so the warm spectrum can lie under the cold one at high energies.

| Energy (meV) | 20 K, Q 0 to 2 | 20 K, Q 2 to 4 | 20 K, Q 4 to 6 | 20 K, Q 6 to 8 | 20 K, Q 8 to 10 | 300 K, Q 2 to 10 |
| --- | --- | --- | --- | --- | --- | --- |
| 0.0 to 2.6 | 0.1 | 1.0 | 9.9 | 2.4 | 8.7 | 48.0 |
| 2.6 to 5.2 | 0.3 | 4.4 | 12.6 | 13.2 | 27.1 | 70.9 |
| 5.2 to 7.8 | 0.7 | 8.7 | 22.6 | 29.7 | 58.7 | 97.5 |
| 7.8 to 10.5 | 2.3 | 22.3 | 61.2 | 101.1 | 171.1 | 214.6 |
| 10.5 to 13.1 | 2.8 | 22.8 | 62.0 | 107.4 | 169.2 | 180.9 |
| 13.1 to 15.7 | 2.2 | 19.8 | 53.4 | 95.9 | 137.9 | 135.8 |
| 15.7 to 18.3 | 2.1 | 19.8 | 54.7 | 93.2 | 152.0 | 125.8 |
| 18.3 to 20.9 | 2.0 | 22.9 | 58.4 | 109.5 | 163.0 | 127.4 |
| 20.9 to 23.5 | 2.0 | 18.9 | 49.7 | 90.8 | 134.3 | 97.6 |
| 23.5 to 26.2 | 1.8 | 16.1 | 43.2 | 74.0 | 114.6 | 76.9 |
| 26.2 to 28.8 | 1.7 | 13.5 | 36.9 | 65.8 | 100.1 | 63.8 |
| 28.8 to 31.4 | 1.0 | 8.6 | 24.9 | 42.9 | 59.8 | 38.5 |
| 31.4 to 34.0 | 1.2 | 10.4 | 27.1 | 45.3 | 69.8 | 41.4 |
| 34.0 to 36.6 | 1.3 | 11.7 | 34.7 | 55.6 | 89.3 | 50.2 |
| 36.6 to 39.2 | 1.4 | 10.1 | 28.6 | 47.6 | 72.9 | 40.9 |
| 39.2 to 41.9 | 1.4 | 7.6 | 23.5 | 37.2 | 63.2 | 33.4 |
| 41.9 to 44.5 | 1.0 | 6.9 | 20.9 | 32.3 | 54.1 | 28.3 |
| 44.5 to 47.1 | 1.2 | 9.7 | 28.0 | 42.8 | 75.7 | 37.7 |
| 47.1 to 49.7 | 1.1 | 6.4 | 19.3 | 30.9 | 53.5 | 26.1 |
| 49.7 to 52.3 | 0.3 | 2.0 | 5.6 | 10.7 | 13.8 | 7.0 |
| 52.3 to 54.9 | 0.7 | 4.1 | 11.9 | 19.4 | 30.1 | 14.4 |
| 54.9 to 57.6 | 0.8 | 4.9 | 14.7 | 24.3 | 38.7 | 18.4 |
| 57.6 to 60.2 | 0.3 | 1.1 | 3.4 | 5.9 | 8.0 | 4.2 |
| 60.2 to 62.8 | 0.1 | 0.7 | 2.3 | 3.9 | 5.2 | 2.7 |
| 62.8 to 65.4 | 0.9 | 5.7 | 16.3 | 27.4 | 45.0 | 20.1 |
| 65.4 to 68.0 | 0.7 | 3.5 | 10.6 | 18.5 | 29.4 | 13.4 |
| 68.0 to 70.6 | 0.1 | 0.9 | 3.2 | 5.0 | 9.5 | 3.9 |
| 70.6 to 73.3 | 0.8 | 4.9 | 16.1 | 25.5 | 43.2 | 19.0 |
| 73.3 to 75.9 | 1.0 | 4.6 | 15.2 | 26.0 | 43.6 | 19.0 |
| 75.9 to 78.5 | 1.0 | 4.7 | 15.5 | 26.0 | 43.2 | 19.2 |
| 78.5 to 81.1 | 0.5 | 2.5 | 7.3 | 12.2 | 18.7 | 8.7 |
| 81.1 to 83.7 | 0.9 | 4.6 | 14.2 | 22.8 | 38.8 | 17.0 |
| 83.7 to 86.3 | 0.3 | 0.9 | 2.7 | 3.9 | 7.8 | 3.2 |
| 117.7 to 120.4 | 1.5 | 5.7 | 13.9 | 30.6 | 42.8 | 19.5 |
| 120.4 to 123.0 | 0.9 | 3.9 | 8.4 | 19.0 | 25.2 | 11.8 |
| 123.0 to 125.6 | 0.2 | 2.1 | 3.4 | 9.2 | 10.3 | 5.2 |
| 125.6 to 128.2 | 0.3 | 3.1 | 4.4 | 11.9 | 13.3 | 6.8 |
| 128.2 to 130.8 | 0.1 | 1.6 | 2.3 | 6.3 | 7.2 | 3.6 |
| 130.8 to 133.4 | 0.2 | 1.7 | 2.3 | 6.4 | 7.7 | 3.7 |
| 133.4 to 136.1 | 0.2 | 1.8 | 2.6 | 7.2 | 8.3 | 4.1 |
| 136.1 to 138.7 | 0.2 | 2.1 | 2.9 | 7.4 | 8.4 | 4.3 |
| 138.7 to 141.3 | 0.2 | 2.0 | 2.5 | 7.5 | 8.0 | 4.1 |
| 141.3 to 143.9 | 0.1 | 0.7 | 1.0 | 2.9 | 2.8 | 1.5 |
| 143.9 to 146.5 | 0.0 | 0.1 | 0.3 | 0.9 | 0.9 | 0.4 |

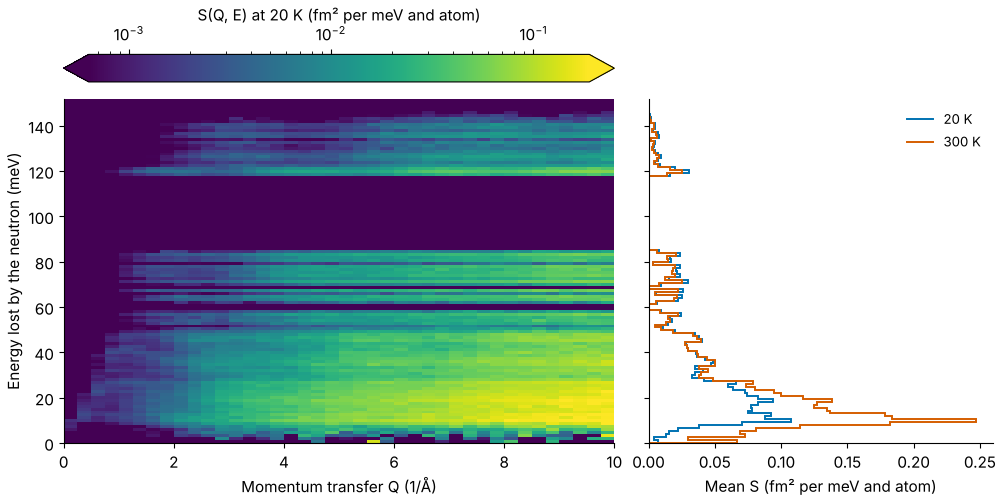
The coherent one-phonon scattering by a powder of ordering F3-1 at 20 K (left, on a logarithmic scale), and its mean over Q from 2 to 10 1/Å at two temperatures (right). The speckle comes from sampling 100 vectors in each shell of Q.

These are the peaks of the mean spectrum at 20 K. A peak is a bin, 1.31 meV wide, that stands over three combined standard errors above the dip between it and any higher one. The search starts after the first bin that lies wholly above 0.1 THz, and at most the ten highest are listed.

| Energy (meV) | THz | S (fm² per meV and atom) | Standard error of S over ten batches of directions |
| --- | --- | --- | --- |
| 9.8 | 2.37 | 0.1076 | ±0.0019 |
| 19.0 | 4.59 | 0.0942 | ±0.0018 |
| 26.8 | 6.49 | 0.0662 | ±0.0011 |
| 32.1 | 7.75 | 0.0409 | ±0.0010 |
| 36.0 | 8.70 | 0.0484 | ±0.0009 |
| 45.1 | 10.91 | 0.0403 | ±0.0011 |
| 64.8 | 15.66 | 0.0249 | ±0.0004 |
| 67.4 | 16.29 | 0.0258 | ±0.0005 |
| 71.3 | 17.24 | 0.0298 | ±0.0004 |
| 119.7 | 28.95 | 0.0302 | ±0.0004 |

### Ordering F3-3

The phonons are the learned potential's, from a supercell of 3484 atoms. In each of 40 shells of Q, 0.25 1/Å thick, 100 vectors were drawn at random. The table gives S(Q, E) in thousandths of fm² per meV and atom, averaged over ranges of Q in 1/Å. Empty rows are skipped. Below the optical modes the scattering comes from few of the vectors, and is the least sure. Warming fills the low modes, but its thermal factor also weakens every one-phonon line, so the warm spectrum can lie under the cold one at high energies.

| Energy (meV) | 20 K, Q 0 to 2 | 20 K, Q 2 to 4 | 20 K, Q 4 to 6 | 20 K, Q 6 to 8 | 20 K, Q 8 to 10 | 300 K, Q 2 to 10 |
| --- | --- | --- | --- | --- | --- | --- |
| 0.0 to 2.6 | 0.1 | 1.2 | 0.5 | 5.0 | 44.3 | 103.9 |
| 2.6 to 5.2 | 0.2 | 3.4 | 7.6 | 23.2 | 25.9 | 75.4 |
| 5.2 to 7.7 | 0.6 | 7.1 | 16.8 | 37.6 | 62.8 | 101.8 |
| 7.7 to 10.3 | 2.1 | 19.7 | 62.0 | 106.7 | 168.4 | 217.6 |
| 10.3 to 12.9 | 2.5 | 20.3 | 58.6 | 105.1 | 160.3 | 174.8 |
| 12.9 to 15.5 | 2.4 | 20.1 | 53.7 | 96.4 | 152.0 | 143.5 |
| 15.5 to 18.1 | 2.3 | 22.2 | 62.7 | 105.4 | 162.0 | 139.7 |
| 18.1 to 20.7 | 2.1 | 22.3 | 59.9 | 106.3 | 156.4 | 125.4 |
| 20.7 to 23.2 | 2.1 | 20.5 | 53.9 | 93.2 | 138.8 | 102.6 |
| 23.2 to 25.8 | 2.0 | 16.3 | 44.0 | 73.1 | 114.3 | 77.6 |
| 25.8 to 28.4 | 1.8 | 13.3 | 35.9 | 61.3 | 92.6 | 60.4 |
| 28.4 to 31.0 | 1.1 | 10.0 | 25.2 | 42.7 | 68.1 | 41.4 |
| 31.0 to 33.6 | 1.1 | 9.5 | 26.2 | 45.8 | 67.0 | 40.6 |
| 33.6 to 36.2 | 1.2 | 11.4 | 29.8 | 50.2 | 78.4 | 45.0 |
| 36.2 to 38.7 | 1.5 | 11.1 | 31.1 | 51.9 | 84.7 | 46.3 |
| 38.7 to 41.3 | 1.3 | 8.6 | 25.8 | 41.1 | 68.8 | 36.6 |
| 41.3 to 43.9 | 1.1 | 8.2 | 23.9 | 36.5 | 63.1 | 32.7 |
| 43.9 to 46.5 | 1.2 | 9.4 | 27.7 | 41.0 | 72.2 | 36.5 |
| 46.5 to 49.1 | 0.8 | 5.1 | 14.8 | 23.3 | 41.4 | 20.2 |
| 49.1 to 51.7 | 0.6 | 4.0 | 11.7 | 18.5 | 32.3 | 15.2 |
| 51.7 to 54.2 | 0.2 | 1.5 | 4.6 | 8.2 | 11.2 | 5.7 |
| 54.2 to 56.8 | 1.0 | 5.4 | 16.7 | 27.6 | 43.7 | 20.5 |
| 56.8 to 59.4 | 0.7 | 3.5 | 10.5 | 16.8 | 27.0 | 12.7 |
| 59.4 to 62.0 | 0.1 | 0.6 | 1.8 | 3.1 | 5.1 | 2.3 |
| 62.0 to 64.6 | 0.6 | 4.3 | 11.8 | 20.9 | 31.7 | 14.9 |
| 64.6 to 67.1 | 0.7 | 3.7 | 11.4 | 18.7 | 32.5 | 14.1 |
| 67.1 to 69.7 | 0.3 | 1.5 | 4.7 | 8.4 | 13.1 | 5.8 |
| 69.7 to 72.3 | 0.6 | 4.0 | 12.6 | 20.3 | 34.3 | 15.2 |
| 72.3 to 74.9 | 0.7 | 4.2 | 14.2 | 23.0 | 38.3 | 17.1 |
| 74.9 to 77.5 | 1.1 | 5.0 | 16.6 | 27.9 | 45.3 | 20.3 |
| 77.5 to 80.1 | 1.0 | 4.5 | 15.2 | 23.9 | 41.6 | 18.1 |
| 80.1 to 82.6 | 0.5 | 2.5 | 7.7 | 14.1 | 21.4 | 9.7 |
| 82.6 to 85.2 | 0.6 | 2.8 | 8.2 | 13.7 | 23.2 | 10.1 |
| 116.2 to 118.8 | 0.4 | 2.4 | 5.1 | 12.2 | 15.5 | 7.4 |
| 118.8 to 121.4 | 1.7 | 5.9 | 15.0 | 32.5 | 44.4 | 20.5 |
| 121.4 to 124.0 | 0.4 | 2.9 | 4.8 | 12.6 | 14.5 | 7.3 |
| 124.0 to 126.5 | 0.3 | 2.9 | 4.4 | 11.4 | 14.2 | 6.9 |
| 126.5 to 129.1 | 0.2 | 1.9 | 2.8 | 7.7 | 8.4 | 4.4 |
| 129.1 to 131.7 | 0.2 | 1.7 | 2.5 | 6.3 | 7.7 | 3.8 |
| 131.7 to 134.3 | 0.1 | 1.2 | 1.7 | 4.7 | 5.1 | 2.6 |
| 134.3 to 136.9 | 0.2 | 1.8 | 2.6 | 7.1 | 7.7 | 3.9 |
| 136.9 to 139.5 | 0.2 | 2.0 | 2.6 | 7.4 | 8.2 | 4.2 |
| 139.5 to 142.0 | 0.1 | 1.1 | 1.5 | 4.2 | 4.6 | 2.3 |
| 142.0 to 144.6 | 0.0 | 0.4 | 0.6 | 1.7 | 1.9 | 1.0 |
| 144.6 to 147.2 | 0.0 | 0.5 | 0.8 | 2.0 | 2.4 | 1.1 |
| 147.2 to 149.8 | 0.0 | 0.4 | 0.5 | 1.6 | 1.5 | 0.8 |

These are the peaks of the mean spectrum at 20 K. A peak is a bin, 1.29 meV wide, that stands over three combined standard errors above the dip between it and any higher one. The search starts after the first bin that lies wholly above 0.1 THz, and at most the ten highest are listed.

| Energy (meV) | THz | S (fm² per meV and atom) | Standard error of S over ten batches of directions |
| --- | --- | --- | --- |
| 9.7 | 2.34 | 0.0952 | ±0.0020 |
| 18.7 | 4.53 | 0.0920 | ±0.0016 |
| 30.3 | 7.34 | 0.0381 | ±0.0004 |
| 35.5 | 8.59 | 0.0461 | ±0.0008 |
| 44.5 | 10.77 | 0.0418 | ±0.0009 |
| 56.2 | 13.58 | 0.0281 | ±0.0005 |
| 66.5 | 16.08 | 0.0243 | ±0.0003 |
| 74.2 | 17.95 | 0.0269 | ±0.0004 |
| 78.1 | 18.89 | 0.0241 | ±0.0004 |
| 119.4 | 28.88 | 0.0349 | ±0.0003 |

### Limits

As a test, six supercells were drawn from the harmonic phonons' own distribution of displacements, with zero-point motion. This is the rms force that the harmonic constants miss in them, as a share of the whole, at the first of 100, 300 and 600 K where it passes 40%. The test's supercell is smaller than the phonons', and has harmonic constants of its own. A large share need not shift an element's mean frequency much.

| T (K) | All atoms of ordering F3-3 | O | P | Ca | Cu |
| --- | --- | --- | --- | --- | --- |
| 600 | 28% | 27% | 23% | 37% | 42% |

The bars cover the sampling alone. Incoherent scattering, absorption, scattering by several phonons and the modes' widths are left out, as is which Q and E an instrument can reach. For Cu in ordering F3-3 42% of the rms force isn't harmonic at 600 K, so that element's motion is rough from there. No separate long-range electric term is added to the phonons, so the splitting of longitudinal from transverse optical modes is missing at Γ and rough near it. The potential has no spins, and magnetic scattering is left out.

## Powder patterns and thermal motion of polymorph F3

DFT here is VASP in r²SCAN+rVV10.

The phonons here are calculated in the learned interatomic potential that was used for the structure search.

A powder pattern is how a laboratory would recognise the phase. The lines' places follow from the cell by Bragg's law, λ = 2d sin θ, and their strengths from the structure factor F = Σ f·exp(−2π² g·U·g)·exp(2πi g·r), summed over the atoms. Here g is the reciprocal vector of length 1/d, r an atom's place, U its tensor of mean square displacements, and f its scattering strength. For X-rays f starts at the atomic number and falls with sin θ/λ, and for neutrons it's a fixed length, which doesn't grow with the atomic number. Both come from standard tables for neutral, natural atoms. The wavelength is set to λ = 1.5406 Å (copper Kα₁) throughout.

Polymorph F3 is an ensemble of orderings. Patterns were simulated for ordering F3-1 (P-1, 52 atoms) and ordering F3-3 (P1, 52 atoms), which stand for 68% and 32% of its weight at 300 K, each for itself and for any uncalculated orderings that are assigned to it. The drawn pattern is their sum with those weights. Each is a periodic ordering, so disorder within a crystal isn't included.

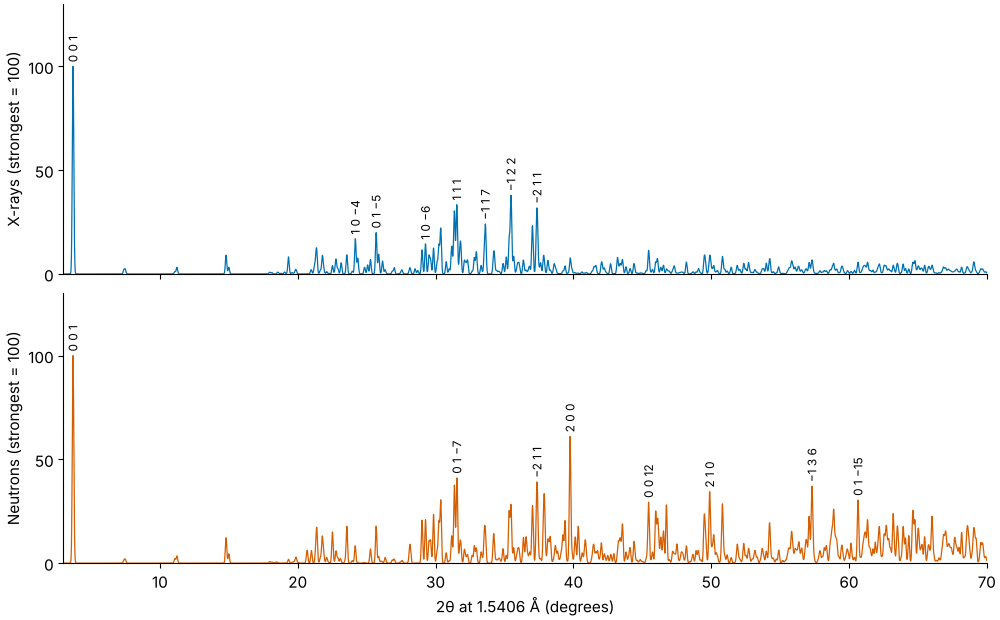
The calculated powder pattern of ordering F3-1 and ordering F3-3, added by their weights as separate crystallites, for X-rays (top) and neutrons (bottom). Lines are given a full width of 0.12°, and some strong peaks are labelled, in the conventional cell of ordering F3-1, by the reflection that adds the most at their top.

### Ordering F3-1

DFT's static cell, in P-1, has a = 4.827, b = 5.258 and c = 23.849 Å, with α = 90.2°, β = 91.9° and γ = 110.7°. The thermal strain comes from the learned potential's phonons in twelve strained cells. To first order it is the elastic compliance times Σ E·γ/V, where E is a mode's energy with its zero-point part, γ its Grüneisen tensor and V the volume. At 300 K that gives 0.45%, 0.36% and 0.38% along a, b and c. The cell then has a = 4.849, b = 5.277 and c = 23.939 Å, with α = 90.3°, β = 91.9° and γ = 110.8°, which is 1.2% larger in volume. The fractional coordinates are left as DFT's.

#### Thermal motion

An atom of mass m has U = Σ E·e·e*/(m·ω²), averaged over the mesh's wave vectors and summed over the branches, where E is a mode's energy with its zero-point part and e the atom's part of its eigenvector. These come from the learned potential's harmonic phonons, on a mesh of 12×12×2. A finite mesh misses a little of the longest waves' motion. At 300 K the distinct sites have the following, in Å², with B = 8π²U for the mean.

| Element and Wyckoff letter | x | y | z | Least U | Middle | Greatest | Mean U | B |
| --- | --- | --- | --- | --- | --- | --- | --- | --- |
| O i | 0.7632 | 0.2841 | 0.7347 | 0.0044 | 0.0062 | 0.0073 | 0.0060 | 0.47 |
| O i | 0.8292 | 0.0124 | 0.5865 | 0.0036 | 0.0053 | 0.0095 | 0.0061 | 0.48 |
| O i | 0.3410 | 0.0194 | 0.6509 | 0.0037 | 0.0055 | 0.0097 | 0.0063 | 0.50 |
| O i | 0.8542 | 0.7976 | 0.6963 | 0.0042 | 0.0057 | 0.0107 | 0.0069 | 0.54 |
| O i | 0.1226 | 0.5043 | 0.6512 | 0.0051 | 0.0060 | 0.0141 | 0.0084 | 0.66 |
| O i | 0.2429 | 0.7667 | 0.9980 | 0.0048 | 0.0076 | 0.0090 | 0.0071 | 0.56 |
| O i | 0.7377 | 0.0483 | 0.8273 | 0.0042 | 0.0073 | 0.0120 | 0.0078 | 0.62 |
| O i | 0.2343 | 0.2645 | 0.7837 | 0.0043 | 0.0074 | 0.0134 | 0.0084 | 0.66 |
| O i | 0.3251 | 0.7666 | 0.7395 | 0.0046 | 0.0059 | 0.0075 | 0.0060 | 0.47 |
| O i | 0.6066 | 0.4949 | 0.5873 | 0.0048 | 0.0061 | 0.0123 | 0.0077 | 0.61 |
| O i | 0.7043 | 0.7583 | 0.9495 | 0.0045 | 0.0064 | 0.0176 | 0.0095 | 0.75 |
| O i | 0.3251 | 0.7809 | 0.5412 | 0.0041 | 0.0052 | 0.0104 | 0.0066 | 0.52 |
| O i | 0.9382 | 0.5470 | 0.8226 | 0.0051 | 0.0061 | 0.0103 | 0.0072 | 0.57 |
| O i | 0.2236 | 0.4190 | 0.9215 | 0.0051 | 0.0084 | 0.0117 | 0.0084 | 0.66 |
| O i | 0.3181 | 0.9137 | 0.8999 | 0.0054 | 0.0076 | 0.0097 | 0.0076 | 0.60 |
| O i | 0.2211 | 0.2609 | 0.5009 | 0.0043 | 0.0053 | 0.0070 | 0.0055 | 0.44 |
| P i | 0.6249 | 0.7486 | 0.5555 | 0.0032 | 0.0040 | 0.0045 | 0.0039 | 0.31 |
| P i | 0.9281 | 0.2827 | 0.7920 | 0.0033 | 0.0047 | 0.0054 | 0.0045 | 0.35 |
| P i | 0.1497 | 0.7634 | 0.6829 | 0.0032 | 0.0042 | 0.0048 | 0.0041 | 0.32 |
| P i | 0.3690 | 0.7115 | 0.9427 | 0.0040 | 0.0044 | 0.0064 | 0.0049 | 0.39 |
| Ca i | 0.7016 | 0.3419 | 0.9083 | 0.0057 | 0.0065 | 0.0092 | 0.0071 | 0.56 |
| Cu i | 0.2821 | 0.1427 | 0.5754 | 0.0043 | 0.0053 | 0.0133 | 0.0076 | 0.60 |
| Cu i | 0.7980 | 0.1553 | 0.6609 | 0.0040 | 0.0052 | 0.0143 | 0.0079 | 0.62 |
| Cu i | 0.5392 | 0.5221 | 0.7366 | 0.0042 | 0.0052 | 0.0104 | 0.0066 | 0.52 |
| Cu i | 0.3096 | 0.8516 | 0.8197 | 0.0045 | 0.0048 | 0.0107 | 0.0067 | 0.53 |
| Cu a | 0.0000 | 0.0000 | 0.0000 | 0.0041 | 0.0054 | 0.0132 | 0.0076 | 0.60 |
| Cu g | 0.0000 | 0.5000 | 0.5000 | 0.0039 | 0.0043 | 0.0101 | 0.0061 | 0.48 |

| T (K) | Mean U of O | Mean U of P | Mean U of Ca | Mean U of Cu |
| --- | --- | --- | --- | --- |
| 0 | 0.0030 | 0.0015 | 0.0023 | 0.0018 |
| 100 | 0.0037 | 0.0021 | 0.0031 | 0.0029 |
| 200 | 0.0053 | 0.0031 | 0.0050 | 0.0049 |
| 300 | 0.0072 | 0.0043 | 0.0071 | 0.0071 |
| 400 | 0.0092 | 0.0056 | 0.0093 | 0.0094 |
| 600 | 0.0133 | 0.0081 | 0.0138 | 0.0139 |
| 900 | 0.0197 | 0.0120 | 0.0205 | 0.0208 |

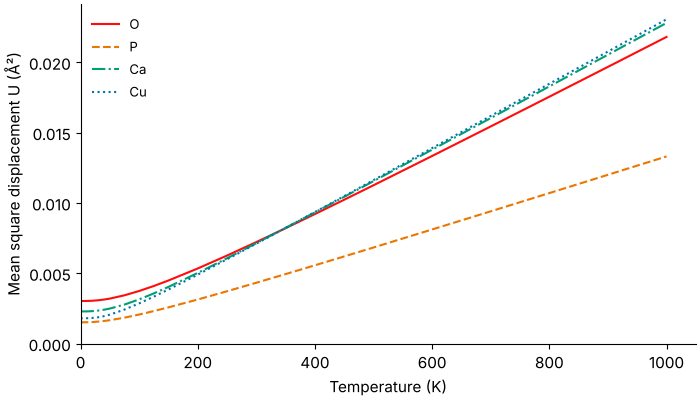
The harmonic mean square displacement along one direction in ordering F3-1, averaged over directions and over each element's atoms. What remains at 0 K is zero-point motion.

#### The strongest X-ray line, worked through

For 0 0 1, d = 23.9225 Å, so 2θ = 3.69° and sin θ/λ = 0.0209 per Å. Each element's sum is over its atoms in the calculated cell of 52, and holds their phases and thermal factors.

| Element | f (electrons) | Sum, real part | Imaginary part |
| --- | --- | --- | --- |
| O | 7.96 | −1.153 | 0.000 |
| P | 14.90 | −0.304 | 0.000 |
| Ca | 19.82 | 1.677 | 0.000 |
| Cu | 28.89 | −2.161 | 0.000 |

Adding f times each sum gives |F| = 42.9 electrons. The line's strength is |F|² times the number of equivalent reflections, 2, times the Lorentz and polarisation factor (1 + cos²2θ)/(sin²θ·cos θ) = 1926.0. Neutrons have the same form without the factor 1 + cos²2θ.

#### Lines

From 2θ = 3.1° to 70°, 314 distinct reflections reach 1% of the strongest for X-rays or for neutrons. These are the 150 strongest. Reflections that overlap are listed apart.

| h k l | d (Å) | 2θ (°) | Equivalents | X-ray F (electrons) | X-ray strength (strongest = 100) | Neutron F (fm) | Neutron strength (strongest = 100) |
| --- | --- | --- | --- | --- | --- | --- | --- |
| 0 0 1 | 23.9225 | 3.69 | 2 | 42.9 | 100.0 | 17.0 | 100.0 |
| 0 0 4 | 5.9806 | 14.80 | 2 | 55.2 | 10.1 | 25.3 | 13.8 |
| 0 1 −2 | 4.5884 | 19.33 | 2 | 69.1 | 9.2 | 12.8 | 2.1 |
| 1 0 −2 | 4.2882 | 20.70 | 2 | 0.8 | 0.0 | 20.0 | 4.5 |
| 0 1 −3 | 4.2281 | 20.99 | 2 | 22.9 | 0.8 | 25.1 | 6.9 |
| 0 1 3 | 4.1622 | 21.33 | 2 | 54.1 | 4.6 | 2.8 | 0.1 |
| 1 −1 0 | 4.1516 | 21.39 | 2 | 71.3 | 7.9 | 36.7 | 14.2 |
| 1 −1 1 | 4.0776 | 21.78 | 2 | 56.0 | 4.7 | 35.4 | 12.8 |
| −1 1 2 | 3.9451 | 22.52 | 2 | 56.1 | 4.4 | 42.1 | 16.9 |
| 1 −1 2 | 3.8995 | 22.79 | 2 | 58.1 | 4.6 | 24.1 | 5.4 |
| 0 1 −4 | 3.8384 | 23.15 | 2 | 66.7 | 5.9 | 5.4 | 0.3 |
| 0 1 4 | 3.7729 | 23.56 | 2 | 89.9 | 10.3 | 47.9 | 20.1 |
| 1 0 −4 | 3.6761 | 24.19 | 2 | 86.1 | 8.9 | 5.1 | 0.2 |
| 1 −1 3 | 3.6545 | 24.34 | 2 | 63.7 | 4.8 | 1.9 | 0.0 |
| 1 0 4 | 3.5489 | 25.07 | 2 | 65.8 | 4.8 | 0.2 | 0.0 |
| 0 1 −5 | 3.4647 | 25.69 | 2 | 144.7 | 22.2 | 52.2 | 20.2 |
| −1 1 4 | 3.4408 | 25.87 | 2 | 100.8 | 10.6 | 22.3 | 3.6 |
| 0 1 5 | 3.4045 | 26.15 | 2 | 82.2 | 6.9 | 7.6 | 0.4 |
| −1 1 5 | 3.1652 | 28.17 | 2 | 46.8 | 1.9 | 32.6 | 6.6 |
| 0 1 6 | 3.0745 | 29.02 | 2 | 125.4 | 12.9 | 63.2 | 23.4 |
| 1 0 −6 | 3.0486 | 29.27 | 2 | 141.9 | 16.2 | 64.1 | 23.7 |
| 0 0 8 | 2.9903 | 29.86 | 2 | 97.9 | 7.4 | 48.2 | 12.9 |
| 1 0 6 | 2.9400 | 30.38 | 2 | 180.3 | 24.1 | 79.1 | 33.7 |
| −1 1 6 | 2.9030 | 30.77 | 2 | 95.7 | 6.6 | 32.8 | 5.6 |
| 1 1 0 | 2.8668 | 31.17 | 2 | 114.7 | 9.2 | 30.8 | 4.9 |
| 1 −1 6 | 2.8492 | 31.37 | 2 | 212.4 | 31.3 | 90.0 | 41.1 |
| 1 1 1 | 2.8353 | 31.53 | 2 | 178.5 | 21.8 | 52.7 | 14.0 |
| 0 1 −7 | 2.8325 | 31.56 | 2 | 158.9 | 17.3 | 82.9 | 34.4 |
| 1 1 −2 | 2.8092 | 31.83 | 2 | 144.8 | 14.1 | 44.5 | 9.8 |
| 1 0 −7 | 2.7774 | 32.20 | 2 | 89.3 | 5.2 | 23.8 | 2.7 |
| 1 1 −3 | 2.7269 | 32.82 | 2 | 106.7 | 7.2 | 41.8 | 8.1 |
| 1 1 3 | 2.6696 | 33.54 | 2 | 134.6 | 10.9 | 58.5 | 15.3 |
| −1 1 7 | 2.6631 | 33.63 | 2 | 197.8 | 23.3 | 54.8 | 13.4 |
| 1 1 −4 | 2.6194 | 34.20 | 2 | 113.2 | 7.4 | 54.1 | 12.6 |
| 1 0 −8 | 2.5386 | 35.33 | 2 | 2.9 | 0.0 | 52.4 | 11.1 |
| 0 1 8 | 2.5374 | 35.34 | 2 | 153.6 | 12.6 | 53.0 | 11.4 |
| −1 2 2 | 2.5292 | 35.46 | 2 | 229.0 | 27.9 | 76.4 | 23.6 |
| 1 −2 2 | 2.5266 | 35.50 | 2 | 176.3 | 16.5 | 48.1 | 9.3 |
| 1 1 −5 | 2.4961 | 35.95 | 2 | 94.5 | 4.6 | 38.8 | 5.9 |
| 0 2 0 | 2.4662 | 36.40 | 2 | 48.7 | 1.2 | 36.5 | 5.1 |
| 1 0 8 | 2.4546 | 36.58 | 2 | 54.4 | 1.5 | 50.7 | 9.8 |
| 0 2 −2 | 2.4238 | 37.06 | 2 | 136.7 | 9.0 | 45.3 | 7.6 |
| 1 1 5 | 2.4238 | 37.06 | 2 | 56.6 | 1.5 | 49.3 | 9.1 |
| 2 −1 0 | 2.4083 | 37.31 | 2 | 128.3 | 7.8 | 46.6 | 8.0 |
| 0 2 2 | 2.4071 | 37.33 | 2 | 129.5 | 8.0 | 49.4 | 9.0 |
| −2 1 1 | 2.4035 | 37.39 | 2 | 214.1 | 21.7 | 83.5 | 25.6 |
| 2 −1 1 | 2.3890 | 37.62 | 2 | 105.9 | 5.2 | 21.6 | 1.7 |
| −1 2 4 | 2.3760 | 37.83 | 2 | 54.8 | 1.4 | 63.7 | 14.6 |
| 1 −2 4 | 2.3717 | 37.91 | 2 | 85.0 | 3.3 | 90.0 | 29.0 |
| 0 1 −9 | 2.3572 | 38.15 | 2 | 123.2 | 6.9 | 55.3 | 10.8 |
| 2 −1 2 | 2.3472 | 38.32 | 2 | 58.6 | 1.5 | 54.2 | 10.3 |
| 1 0 −9 | 2.3300 | 38.61 | 2 | 102.7 | 4.6 | 10.6 | 0.4 |
| −2 1 3 | 2.3250 | 38.70 | 2 | 8.5 | 0.0 | 40.0 | 5.5 |
| 0 2 −4 | 2.2942 | 39.24 | 2 | 2.3 | 0.0 | 55.7 | 10.4 |
| 0 2 4 | 2.2660 | 39.75 | 2 | 5.4 | 0.0 | 90.6 | 27.0 |
| 2 0 0 | 2.2648 | 39.77 | 2 | 133.2 | 7.3 | 112.9 | 41.8 |
| 2 0 1 | 2.2470 | 40.10 | 2 | 38.4 | 0.6 | 40.6 | 5.3 |
| 1 1 −7 | 2.2333 | 40.35 | 2 | 32.0 | 0.4 | 75.9 | 18.4 |
| 0 2 −5 | 2.2079 | 40.84 | 2 | 7.9 | 0.0 | 45.7 | 6.5 |
| −2 1 5 | 2.1778 | 41.43 | 2 | 31.3 | 0.4 | 40.4 | 5.0 |
| 0 0 11 | 2.1748 | 41.49 | 2 | 82.8 | 2.6 | 45.4 | 6.3 |
| 1 1 7 | 2.1612 | 41.76 | 2 | 23.3 | 0.2 | 46.6 | 6.5 |
| 1 0 −10 | 2.1480 | 42.03 | 2 | 108.4 | 4.3 | 55.5 | 9.1 |
| 1 1 −8 | 2.1048 | 42.94 | 2 | 25.1 | 0.2 | 42.4 | 5.1 |
| 2 0 4 | 2.0928 | 43.19 | 2 | 148.2 | 7.5 | 29.0 | 2.4 |
| 1 0 10 | 2.0841 | 43.38 | 2 | 100.9 | 3.5 | 52.8 | 7.8 |
| 2 −2 0 | 2.0758 | 43.56 | 2 | 138.2 | 6.4 | 85.5 | 20.4 |
| 2 −2 2 | 2.0388 | 44.40 | 2 | 121.6 | 4.8 | 60.7 | 9.9 |
| 0 0 12 | 1.9935 | 45.46 | 2 | 201.0 | 12.4 | 109.4 | 31.0 |
| −2 2 4 | 1.9725 | 45.97 | 2 | 143.7 | 6.2 | 104.1 | 27.5 |
| 2 −2 4 | 1.9498 | 46.54 | 2 | 124.6 | 4.5 | 83.0 | 17.1 |
| −1 1 11 | 1.9415 | 46.75 | 2 | 70.1 | 1.4 | 110.8 | 30.3 |
| 1 −1 11 | 1.9118 | 47.52 | 2 | 23.3 | 0.1 | 64.0 | 9.8 |
| 0 2 8 | 1.8864 | 48.20 | 2 | 149.7 | 6.0 | 57.3 | 7.7 |
| 1 2 −3 | 1.8610 | 48.90 | 2 | 61.8 | 1.0 | 53.0 | 6.4 |
| 0 0 13 | 1.8402 | 49.49 | 2 | 138.9 | 4.9 | 72.9 | 11.9 |
| 1 2 −4 | 1.8267 | 49.88 | 2 | 50.3 | 0.6 | 63.1 | 8.8 |
| 2 1 0 | 1.8266 | 49.89 | 2 | 102.6 | 2.6 | 76.5 | 12.9 |
| 2 1 −1 | 1.8263 | 49.90 | 2 | 107.8 | 2.9 | 73.3 | 11.9 |
| 0 2 −9 | 1.8239 | 49.96 | 2 | 105.3 | 2.7 | 49.2 | 5.3 |
| 2 1 1 | 1.8163 | 50.19 | 2 | 79.2 | 1.5 | 49.3 | 5.3 |
| −1 1 12 | 1.8104 | 50.36 | 2 | 58.2 | 0.8 | 47.3 | 4.9 |
| 1 2 4 | 1.7965 | 50.78 | 2 | 39.0 | 0.4 | 48.7 | 5.1 |
| 2 1 2 | 1.7960 | 50.79 | 2 | 129.4 | 4.0 | 81.4 | 14.2 |
| 2 1 −3 | 1.7946 | 50.84 | 2 | 143.4 | 4.9 | 81.4 | 14.2 |
| 1 1 −11 | 1.7611 | 51.87 | 2 | 121.9 | 3.4 | 57.2 | 6.8 |
| 1 2 −6 | 1.7353 | 52.71 | 2 | 160.5 | 5.6 | 56.8 | 6.5 |
| 1 1 11 | 1.7055 | 53.70 | 2 | 101.1 | 2.1 | 61.5 | 7.4 |
| 1 2 6 | 1.6968 | 54.00 | 2 | 166.3 | 5.7 | 57.2 | 6.3 |
| 2 −2 8 | 1.6904 | 54.22 | 2 | 88.8 | 1.6 | 66.1 | 8.4 |
| 1 −3 4 | 1.6896 | 54.25 | 2 | 123.6 | 3.1 | 60.4 | 7.0 |
| 0 2 −11 | 1.6455 | 55.82 | 2 | 130.5 | 3.3 | 73.8 | 10.0 |
| 0 3 0 | 1.6441 | 55.88 | 2 | 111.3 | 2.4 | 49.8 | 4.6 |
| 0 3 1 | 1.6383 | 56.09 | 2 | 113.5 | 2.4 | 56.1 | 5.7 |
| 2 1 −7 | 1.6356 | 56.19 | 2 | 39.7 | 0.3 | 52.3 | 5.0 |
| 0 3 −2 | 1.6327 | 56.30 | 2 | 113.9 | 2.4 | 54.8 | 5.5 |
| 0 3 −3 | 1.6159 | 56.94 | 2 | 69.1 | 0.9 | 59.9 | 6.4 |
| 1 1 12 | 1.6117 | 57.10 | 2 | 139.3 | 3.5 | 89.5 | 14.2 |
| −1 3 6 | 1.6066 | 57.30 | 2 | 117.0 | 2.5 | 96.2 | 16.3 |
| 3 −1 1 | 1.6059 | 57.33 | 2 | 103.1 | 1.9 | 73.4 | 9.5 |
| −3 1 2 | 1.6058 | 57.33 | 2 | 70.4 | 0.9 | 63.0 | 7.0 |
| 0 3 3 | 1.6047 | 57.37 | 2 | 98.9 | 1.8 | 54.2 | 5.2 |
| 1 2 8 | 1.5835 | 58.21 | 2 | 82.3 | 1.2 | 57.0 | 5.6 |
| 1 −1 14 | 1.5698 | 58.77 | 2 | 118.3 | 2.4 | 82.3 | 11.5 |
| 1 −3 7 | 1.5669 | 58.89 | 2 | 137.1 | 3.2 | 103.4 | 18.1 |
| 0 2 −12 | 1.5638 | 59.02 | 2 | 77.8 | 1.0 | 70.0 | 8.3 |
| 0 2 12 | 1.5372 | 60.14 | 2 | 77.8 | 1.0 | 75.4 | 9.3 |
| 0 1 −15 | 1.5253 | 60.66 | 2 | 170.0 | 4.6 | 127.1 | 26.2 |
| −2 3 6 | 1.5178 | 61.00 | 2 | 101.2 | 1.6 | 54.4 | 4.7 |
| 3 0 −1 | 1.5103 | 61.33 | 2 | 84.5 | 1.1 | 54.1 | 4.7 |
| 0 1 15 | 1.5098 | 61.36 | 2 | 147.8 | 3.4 | 89.5 | 12.8 |
| 3 0 −2 | 1.5048 | 61.58 | 2 | 95.8 | 1.4 | 54.3 | 4.7 |
| −1 2 13 | 1.5011 | 61.75 | 2 | 98.5 | 1.5 | 60.7 | 5.8 |
| 3 −2 4 | 1.4977 | 61.90 | 2 | 63.7 | 0.6 | 57.0 | 5.1 |
| 1 −2 13 | 1.4976 | 61.91 | 2 | 30.4 | 0.1 | 58.1 | 5.3 |
| 0 3 −7 | 1.4918 | 62.17 | 2 | 71.3 | 0.8 | 66.6 | 6.9 |
| −2 1 13 | 1.4841 | 62.54 | 2 | 160.7 | 3.8 | 92.7 | 13.3 |
| 2 1 9 | 1.4807 | 62.69 | 2 | 139.1 | 2.9 | 79.9 | 9.9 |
| 3 0 −4 | 1.4768 | 62.88 | 2 | 100.8 | 1.5 | 64.5 | 6.4 |
| 2 −3 7 | 1.4700 | 63.20 | 2 | 80.1 | 0.9 | 69.3 | 7.3 |
| 2 0 12 | 1.4700 | 63.20 | 2 | 69.7 | 0.7 | 62.8 | 6.0 |
| 3 −2 5 | 1.4697 | 63.22 | 2 | 77.5 | 0.9 | 55.3 | 4.7 |
| −3 2 6 | 1.4642 | 63.48 | 2 | 155.9 | 3.5 | 94.4 | 13.5 |
| 3 0 −5 | 1.4552 | 63.92 | 2 | 123.3 | 2.2 | 65.3 | 6.4 |
| 1 2 −11 | 1.4520 | 64.08 | 2 | 50.6 | 0.4 | 63.7 | 6.1 |
| 3 0 4 | 1.4514 | 64.11 | 2 | 119.2 | 2.0 | 70.6 | 7.4 |
| 1 1 14 | 1.4467 | 64.34 | 2 | 110.8 | 1.7 | 83.5 | 10.4 |
| 2 −1 13 | 1.4413 | 64.61 | 2 | 107.5 | 1.6 | 62.2 | 5.7 |
| 3 −1 7 | 1.4404 | 64.66 | 2 | 120.1 | 2.0 | 69.2 | 7.1 |
| −2 3 8 | 1.4402 | 64.67 | 2 | 94.7 | 1.2 | 64.1 | 6.1 |
| 3 −2 6 | 1.4380 | 64.78 | 2 | 204.1 | 5.7 | 112.8 | 18.7 |
| 2 2 0 | 1.4334 | 65.01 | 2 | 133.9 | 2.4 | 86.0 | 10.8 |
| −3 2 7 | 1.4319 | 65.09 | 2 | 120.7 | 2.0 | 65.6 | 6.3 |
| 2 1 −11 | 1.4242 | 65.49 | 2 | 122.0 | 2.0 | 84.1 | 10.3 |
| 2 2 −3 | 1.4191 | 65.75 | 2 | 117.4 | 1.8 | 55.6 | 4.5 |
| 2 2 2 | 1.4177 | 65.83 | 2 | 136.6 | 2.5 | 63.8 | 5.9 |
| 1 1 −15 | 1.4139 | 66.03 | 2 | 166.7 | 3.7 | 122.9 | 21.6 |
| −2 3 9 | 1.3984 | 66.85 | 2 | 153.0 | 3.0 | 88.9 | 11.1 |
| −3 2 8 | 1.3968 | 66.93 | 2 | 96.4 | 1.2 | 74.7 | 7.8 |
| 2 2 4 | 1.3835 | 67.66 | 2 | 65.5 | 0.5 | 85.1 | 10.0 |
| 3 −3 1 | 1.3801 | 67.86 | 2 | 108.7 | 1.5 | 61.9 | 5.3 |
| −3 3 2 | 1.3777 | 67.99 | 2 | 94.0 | 1.1 | 73.9 | 7.5 |
| 1 1 15 | 1.3744 | 68.18 | 2 | 112.7 | 1.6 | 84.1 | 9.7 |
| 1 3 3 | 1.3677 | 68.56 | 2 | 90.8 | 1.0 | 71.7 | 7.0 |
| 1 3 −4 | 1.3661 | 68.65 | 2 | 93.6 | 1.1 | 72.9 | 7.2 |
| 0 1 −17 | 1.3595 | 69.03 | 2 | 123.2 | 1.8 | 60.8 | 5.0 |
| 1 2 12 | 1.3562 | 69.22 | 2 | 85.8 | 0.9 | 78.0 | 8.2 |
| −2 3 10 | 1.3557 | 69.25 | 2 | 26.1 | 0.1 | 57.9 | 4.5 |
| 1 3 4 | 1.3504 | 69.56 | 2 | 140.5 | 2.3 | 82.8 | 9.2 |
| 1 3 −5 | 1.3484 | 69.68 | 2 | 110.2 | 1.4 | 72.8 | 7.1 |

### Ordering F3-3

DFT's static cell, in P1, has a = 4.873, b = 5.277 and c = 23.576 Å, with α = 86.0°, β = 87.6° and γ = 69.2°. The thermal strain comes from the learned potential's phonons in twelve strained cells. To first order it is the elastic compliance times Σ E·γ/V, where E is a mode's energy with its zero-point part, γ its Grüneisen tensor and V the volume. At 300 K that gives 0.38%, 0.29% and 0.42% along a, b and c. The cell then has a = 4.891, b = 5.292 and c = 23.675 Å, with α = 85.9°, β = 87.5° and γ = 69.2°, which is 1.0% larger in volume. The fractional coordinates are left as DFT's.

#### Thermal motion

An atom of mass m has U = Σ E·e·e*/(m·ω²), averaged over the mesh's wave vectors and summed over the branches, where E is a mode's energy with its zero-point part and e the atom's part of its eigenvector. These come from the learned potential's harmonic phonons, on a mesh of 12×12×2. A finite mesh misses a little of the longest waves' motion. At 300 K the distinct sites have the following, in Å², with B = 8π²U for the mean.

| Element and Wyckoff letter | x | y | z | Least U | Middle | Greatest | Mean U | B |
| --- | --- | --- | --- | --- | --- | --- | --- | --- |
| O a | 0.3033 | 0.2823 | 0.2599 | 0.0045 | 0.0060 | 0.0076 | 0.0060 | 0.47 |
| O a | 0.2096 | 0.9802 | 0.4132 | 0.0036 | 0.0056 | 0.0097 | 0.0063 | 0.50 |
| O a | 0.7126 | 0.9946 | 0.3497 | 0.0037 | 0.0056 | 0.0097 | 0.0064 | 0.50 |
| O a | 0.2081 | 0.7886 | 0.3032 | 0.0042 | 0.0054 | 0.0107 | 0.0068 | 0.53 |
| O a | 0.9494 | 0.4787 | 0.3515 | 0.0051 | 0.0063 | 0.0140 | 0.0085 | 0.67 |
| O a | 0.7499 | 0.9149 | 0.9941 | 0.0046 | 0.0066 | 0.0077 | 0.0063 | 0.50 |
| O a | 0.3005 | 0.9738 | 0.1808 | 0.0044 | 0.0081 | 0.0103 | 0.0076 | 0.60 |
| O a | 0.8295 | 0.2901 | 0.2140 | 0.0043 | 0.0061 | 0.0167 | 0.0090 | 0.71 |
| O a | 0.7613 | 0.7540 | 0.2612 | 0.0045 | 0.0070 | 0.0078 | 0.0064 | 0.51 |
| O a | 0.4410 | 0.4650 | 0.4120 | 0.0048 | 0.0061 | 0.0132 | 0.0080 | 0.63 |
| O a | 0.2837 | 0.8760 | 0.0428 | 0.0044 | 0.0080 | 0.0130 | 0.0085 | 0.67 |
| O a | 0.6950 | 0.7441 | 0.4606 | 0.0042 | 0.0053 | 0.0100 | 0.0065 | 0.51 |
| O a | 0.1974 | 0.4764 | 0.1626 | 0.0050 | 0.0069 | 0.0097 | 0.0072 | 0.57 |
| O a | 0.7807 | 0.6446 | 0.0873 | 0.0043 | 0.0074 | 0.0114 | 0.0077 | 0.61 |
| O a | 0.5772 | 0.1439 | 0.0831 | 0.0051 | 0.0061 | 0.0102 | 0.0071 | 0.56 |
| O a | 0.1871 | 0.3924 | 0.9997 | 0.0047 | 0.0063 | 0.0073 | 0.0061 | 0.48 |
| O a | 0.2669 | 0.1447 | 0.7402 | 0.0045 | 0.0066 | 0.0078 | 0.0063 | 0.50 |
| O a | 0.1667 | 0.6841 | 0.9101 | 0.0041 | 0.0067 | 0.0110 | 0.0073 | 0.58 |
| O a | 0.7158 | 0.8647 | 0.8321 | 0.0038 | 0.0068 | 0.0114 | 0.0073 | 0.58 |
| O a | 0.1784 | 0.6124 | 0.7847 | 0.0044 | 0.0060 | 0.0161 | 0.0088 | 0.69 |
| O a | 0.8415 | 0.3661 | 0.8322 | 0.0058 | 0.0089 | 0.0156 | 0.0101 | 0.80 |
| O a | 0.7904 | 0.2150 | 0.5004 | 0.0045 | 0.0052 | 0.0071 | 0.0056 | 0.44 |
| O a | 0.3069 | 0.9104 | 0.6514 | 0.0036 | 0.0056 | 0.0098 | 0.0063 | 0.50 |
| O a | 0.8147 | 0.1154 | 0.6994 | 0.0041 | 0.0053 | 0.0117 | 0.0071 | 0.56 |
| O a | 0.7010 | 0.6339 | 0.7414 | 0.0050 | 0.0062 | 0.0077 | 0.0063 | 0.50 |
| O a | 0.3724 | 0.1716 | 0.9095 | 0.0047 | 0.0061 | 0.0127 | 0.0079 | 0.62 |
| O a | 0.3260 | 0.1611 | 0.5410 | 0.0042 | 0.0053 | 0.0101 | 0.0065 | 0.51 |
| O a | 0.6525 | 0.4385 | 0.9545 | 0.0044 | 0.0077 | 0.0114 | 0.0078 | 0.62 |
| O a | 0.0712 | 0.4272 | 0.6512 | 0.0050 | 0.0066 | 0.0146 | 0.0088 | 0.69 |
| O a | 0.8113 | 0.9251 | 0.5885 | 0.0036 | 0.0055 | 0.0097 | 0.0063 | 0.50 |
| O a | 0.5802 | 0.4398 | 0.5897 | 0.0048 | 0.0062 | 0.0133 | 0.0081 | 0.64 |
| O a | 0.2308 | 0.6898 | 0.5012 | 0.0044 | 0.0052 | 0.0071 | 0.0056 | 0.44 |
| P a | 0.4050 | 0.7118 | 0.4447 | 0.0032 | 0.0041 | 0.0044 | 0.0039 | 0.31 |
| P a | 0.1570 | 0.2516 | 0.2045 | 0.0037 | 0.0042 | 0.0056 | 0.0045 | 0.36 |
| P a | 0.9142 | 0.7438 | 0.3180 | 0.0033 | 0.0041 | 0.0048 | 0.0041 | 0.32 |
| P a | 0.5873 | 0.8916 | 0.0515 | 0.0034 | 0.0047 | 0.0055 | 0.0045 | 0.36 |
| P a | 0.3531 | 0.4203 | 0.9425 | 0.0034 | 0.0044 | 0.0049 | 0.0042 | 0.33 |
| P a | 0.1083 | 0.1597 | 0.6838 | 0.0032 | 0.0041 | 0.0050 | 0.0041 | 0.32 |
| P a | 0.8686 | 0.6063 | 0.7978 | 0.0035 | 0.0048 | 0.0057 | 0.0046 | 0.37 |
| P a | 0.6162 | 0.1932 | 0.5569 | 0.0032 | 0.0041 | 0.0045 | 0.0039 | 0.31 |
| Ca a | 0.8207 | 0.9029 | 0.1695 | 0.0056 | 0.0064 | 0.0082 | 0.0067 | 0.53 |
| Ca a | 0.2063 | 0.9772 | 0.8314 | 0.0056 | 0.0072 | 0.0077 | 0.0068 | 0.54 |
| Cu a | 0.7520 | 0.1076 | 0.4253 | 0.0043 | 0.0054 | 0.0143 | 0.0080 | 0.63 |
| Cu a | 0.2604 | 0.1334 | 0.3371 | 0.0044 | 0.0054 | 0.0161 | 0.0086 | 0.68 |
| Cu a | 0.5216 | 0.5322 | 0.2603 | 0.0041 | 0.0047 | 0.0107 | 0.0065 | 0.51 |
| Cu a | 0.9679 | 0.1553 | 0.9974 | 0.0044 | 0.0059 | 0.0094 | 0.0065 | 0.52 |
| Cu a | 0.2055 | 0.4461 | 0.0808 | 0.0043 | 0.0048 | 0.0110 | 0.0067 | 0.53 |
| Cu a | 0.7339 | 0.8509 | 0.9152 | 0.0043 | 0.0049 | 0.0126 | 0.0073 | 0.57 |
| Cu a | 0.4927 | 0.3777 | 0.7389 | 0.0040 | 0.0046 | 0.0104 | 0.0064 | 0.50 |
| Cu a | 0.7588 | 0.7752 | 0.6647 | 0.0044 | 0.0055 | 0.0150 | 0.0083 | 0.65 |
| Cu a | 0.0108 | 0.4524 | 0.5007 | 0.0039 | 0.0043 | 0.0099 | 0.0061 | 0.48 |
| Cu a | 0.2685 | 0.7974 | 0.5761 | 0.0042 | 0.0055 | 0.0140 | 0.0079 | 0.62 |

| T (K) | Mean U of O | Mean U of P | Mean U of Ca | Mean U of Cu |
| --- | --- | --- | --- | --- |
| 0 | 0.0030 | 0.0015 | 0.0022 | 0.0018 |
| 100 | 0.0037 | 0.0020 | 0.0030 | 0.0029 |
| 200 | 0.0053 | 0.0031 | 0.0048 | 0.0050 |
| 300 | 0.0072 | 0.0042 | 0.0068 | 0.0072 |
| 400 | 0.0092 | 0.0054 | 0.0088 | 0.0095 |
| 600 | 0.0133 | 0.0079 | 0.0130 | 0.0141 |
| 900 | 0.0196 | 0.0117 | 0.0194 | 0.0211 |

#### The strongest X-ray line, worked through

For 0 0 1, d = 23.6086 Å, so 2θ = 3.74° and sin θ/λ = 0.0212 per Å. Each element's sum is over its atoms in the calculated cell of 52, and holds their phases and thermal factors.

| Element | f (electrons) | Sum, real part | Imaginary part |
| --- | --- | --- | --- |
| O | 7.96 | −0.867 | −0.148 |
| P | 14.90 | −0.234 | −0.045 |
| Ca | 19.82 | 0.974 | 0.003 |
| Cu | 28.89 | −1.210 | −0.056 |

Adding f times each sum gives |F| = 26.3 electrons. The line's strength is |F|² times the number of equivalent reflections, 2, times the Lorentz and polarisation factor (1 + cos²2θ)/(sin²θ·cos θ) = 1875.7. Neutrons have the same form without the factor 1 + cos²2θ.

#### Lines

From 2θ = 3.1° to 70°, 423 distinct reflections reach 1% of the strongest for X-rays or for neutrons. These are the 150 strongest. Reflections that overlap are listed apart.

| h k l | d (Å) | 2θ (°) | Equivalents | X-ray F (electrons) | X-ray strength (strongest = 100) | Neutron F (fm) | Neutron strength (strongest = 100) |
| --- | --- | --- | --- | --- | --- | --- | --- |
| 0 0 1 | 23.6086 | 3.74 | 2 | 26.3 | 100.0 | 11.1 | 99.4 |
| 0 0 2 | 11.8043 | 7.48 | 2 | 19.5 | 13.8 | 7.2 | 10.4 |
| 0 0 3 | 7.8695 | 11.23 | 2 | 35.8 | 20.3 | 14.7 | 19.4 |
| 0 0 4 | 5.9022 | 15.00 | 2 | 48.0 | 20.4 | 22.5 | 25.7 |
| 0 1 −2 | 4.4601 | 19.89 | 2 | 37.9 | 7.1 | 19.5 | 11.1 |
| 1 1 0 | 4.1689 | 21.30 | 2 | 59.3 | 15.1 | 31.7 | 25.7 |
| 1 1 1 | 4.1548 | 21.37 | 2 | 52.0 | 11.6 | 28.7 | 20.9 |
| 0 1 −3 | 4.0731 | 21.80 | 2 | 84.6 | 29.3 | 18.2 | 8.1 |
| 1 1 −1 | 4.0577 | 21.89 | 2 | 55.3 | 12.4 | 31.0 | 23.3 |
| 1 1 2 | 4.0191 | 22.10 | 2 | 42.6 | 7.2 | 25.3 | 15.2 |
| 0 1 4 | 3.9047 | 22.76 | 2 | 75.3 | 21.2 | 17.6 | 7.0 |
| 1 1 −2 | 3.8484 | 23.09 | 2 | 16.6 | 1.0 | 23.5 | 12.1 |
| 0 1 −4 | 3.6793 | 24.17 | 2 | 134.1 | 59.4 | 48.2 | 46.5 |
| 1 0 4 | 3.6489 | 24.37 | 2 | 86.3 | 24.2 | 6.7 | 0.9 |
| 1 0 −4 | 3.5794 | 24.85 | 2 | 70.8 | 15.6 | 2.8 | 0.1 |
| 0 1 5 | 3.5202 | 25.28 | 2 | 115.4 | 40.0 | 40.8 | 30.5 |
| 1 1 −4 | 3.2994 | 27.00 | 2 | 85.6 | 19.2 | 26.1 | 11.0 |
| 0 1 6 | 3.1718 | 28.11 | 2 | 70.8 | 12.0 | 43.3 | 28.2 |
| 1 1 −5 | 3.0232 | 29.52 | 2 | 158.7 | 54.4 | 64.2 | 56.3 |
| 1 0 6 | 3.0117 | 29.64 | 2 | 141.7 | 43.0 | 65.7 | 58.6 |
| 0 1 −6 | 2.9904 | 29.85 | 2 | 132.7 | 37.2 | 71.3 | 68.1 |
| 1 1 6 | 2.9656 | 30.11 | 2 | 131.9 | 36.0 | 49.6 | 32.4 |
| 1 0 −6 | 2.9531 | 30.24 | 2 | 186.0 | 71.0 | 83.3 | 90.7 |
| 0 0 8 | 2.9511 | 30.26 | 2 | 88.7 | 16.1 | 39.9 | 20.7 |
| 1 −1 0 | 2.8837 | 30.99 | 2 | 88.1 | 15.1 | 22.5 | 6.3 |
| 0 1 7 | 2.8667 | 31.18 | 2 | 116.0 | 25.9 | 62.3 | 47.8 |
| 1 −1 1 | 2.8547 | 31.31 | 2 | 119.2 | 27.1 | 33.1 | 13.4 |
| −1 1 2 | 2.8162 | 31.75 | 2 | 170.6 | 53.8 | 55.1 | 36.2 |
| 1 −1 2 | 2.7868 | 32.09 | 2 | 139.8 | 35.3 | 45.3 | 24.0 |
| 1 1 −6 | 2.7676 | 32.32 | 2 | 131.0 | 30.6 | 40.8 | 19.2 |
| 1 0 7 | 2.7399 | 32.66 | 2 | 69.1 | 8.3 | 43.1 | 21.0 |
| 1 1 7 | 2.7154 | 32.96 | 2 | 196.7 | 66.0 | 60.0 | 40.1 |
| 1 −1 3 | 2.6880 | 33.31 | 2 | 121.6 | 24.6 | 50.4 | 27.7 |
| −1 1 4 | 2.6145 | 34.27 | 2 | 115.1 | 20.8 | 54.6 | 30.9 |
| 1 −1 4 | 2.5681 | 34.91 | 2 | 111.7 | 18.8 | 46.6 | 21.7 |
| 1 2 −1 | 2.5525 | 35.13 | 2 | 159.1 | 37.6 | 41.3 | 16.8 |
| 1 1 −7 | 2.5377 | 35.34 | 2 | 148.5 | 32.3 | 51.1 | 25.5 |
| 1 2 3 | 2.5151 | 35.67 | 2 | 193.5 | 53.7 | 66.3 | 42.3 |
| 1 0 8 | 2.5020 | 35.86 | 2 | 69.0 | 6.8 | 34.1 | 11.1 |
| 1 2 −2 | 2.4899 | 36.04 | 2 | 109.5 | 16.8 | 55.6 | 29.2 |
| −1 1 5 | 2.4863 | 36.10 | 2 | 98.3 | 13.5 | 33.1 | 10.3 |
| 0 1 −8 | 2.4683 | 36.37 | 2 | 158.0 | 34.3 | 65.8 | 40.1 |
| 1 0 −8 | 2.4570 | 36.54 | 2 | 48.0 | 3.1 | 52.0 | 24.8 |
| 0 2 −1 | 2.4401 | 36.80 | 2 | 113.8 | 17.4 | 34.7 | 10.9 |
| 1 −1 5 | 2.4366 | 36.86 | 2 | 44.8 | 2.7 | 37.7 | 12.9 |
| 2 1 0 | 2.4268 | 37.01 | 2 | 156.2 | 32.3 | 62.0 | 34.5 |
| 2 1 1 | 2.4267 | 37.02 | 2 | 229.8 | 69.9 | 79.0 | 56.0 |
| 1 2 −3 | 2.4062 | 37.34 | 2 | 39.8 | 2.1 | 62.1 | 34.1 |
| 2 1 −1 | 2.4017 | 37.41 | 2 | 34.4 | 1.5 | 43.4 | 16.6 |
| 0 2 3 | 2.3971 | 37.49 | 2 | 110.7 | 15.8 | 35.2 | 10.9 |
| 0 1 9 | 2.3767 | 37.82 | 2 | 144.1 | 26.2 | 51.6 | 23.0 |
| 2 1 3 | 2.3529 | 38.22 | 2 | 40.5 | 2.0 | 40.6 | 14.0 |
| −1 1 6 | 2.3516 | 38.24 | 2 | 18.6 | 0.4 | 41.4 | 14.5 |
| 1 2 5 | 2.3446 | 38.36 | 2 | 32.7 | 1.3 | 48.2 | 19.6 |
| 0 2 4 | 2.3280 | 38.64 | 2 | 48.6 | 2.8 | 40.7 | 13.7 |
| 0 2 −3 | 2.3159 | 38.86 | 2 | 29.6 | 1.0 | 62.2 | 31.8 |
| 1 −1 6 | 2.3012 | 39.11 | 2 | 21.0 | 0.5 | 58.0 | 27.4 |
| 1 0 9 | 2.2949 | 39.23 | 2 | 58.6 | 4.0 | 42.9 | 14.9 |
| 2 0 0 | 2.2852 | 39.40 | 2 | 140.1 | 22.6 | 111.7 | 100.0 |
| 0 2 5 | 2.2440 | 40.15 | 2 | 21.5 | 0.5 | 83.6 | 54.2 |
| 0 2 −4 | 2.2300 | 40.41 | 2 | 4.3 | 0.0 | 40.7 | 12.7 |
| −1 1 7 | 2.2168 | 40.67 | 2 | 27.9 | 0.8 | 47.6 | 17.2 |
| 2 1 −4 | 2.2055 | 40.89 | 2 | 22.9 | 0.6 | 49.5 | 18.4 |
| 2 1 5 | 2.2044 | 40.91 | 2 | 14.4 | 0.2 | 50.3 | 19.0 |
| 1 −1 7 | 2.1676 | 41.63 | 2 | 8.9 | 0.1 | 41.1 | 12.3 |
| 2 0 −4 | 2.1170 | 42.68 | 2 | 132.2 | 16.9 | 17.8 | 2.2 |
| 1 0 10 | 2.1148 | 42.72 | 2 | 134.7 | 17.5 | 50.9 | 18.0 |
| 2 2 1 | 2.0891 | 43.27 | 2 | 115.7 | 12.5 | 76.4 | 39.6 |
| 2 2 0 | 2.0844 | 43.38 | 2 | 75.4 | 5.3 | 40.5 | 11.1 |
| 1 0 −10 | 2.0808 | 43.46 | 2 | 110.4 | 11.3 | 57.3 | 22.2 |
| 2 2 −1 | 2.0639 | 43.83 | 2 | 105.0 | 10.0 | 51.4 | 17.5 |
| 2 2 3 | 2.0503 | 44.13 | 2 | 98.2 | 8.6 | 54.5 | 19.5 |
| 1 1 −10 | 1.9960 | 45.40 | 2 | 8.2 | 0.1 | 54.0 | 18.2 |
| 2 2 −3 | 1.9814 | 45.76 | 2 | 98.4 | 8.0 | 63.1 | 24.5 |
| 0 0 12 | 1.9674 | 46.10 | 2 | 236.7 | 45.4 | 127.0 | 98.1 |
| 1 1 11 | 1.9642 | 46.18 | 2 | 48.0 | 1.9 | 95.8 | 55.7 |
| 2 2 5 | 1.9575 | 46.35 | 2 | 126.3 | 12.8 | 94.2 | 53.5 |
| 2 2 −4 | 1.9242 | 47.20 | 2 | 88.2 | 6.0 | 57.1 | 19.0 |
| 1 −2 1 | 1.8960 | 47.94 | 2 | 61.9 | 2.8 | 48.8 | 13.6 |
| 0 2 9 | 1.8545 | 49.09 | 2 | 142.4 | 14.3 | 60.2 | 19.8 |
| 2 −1 0 | 1.8405 | 49.48 | 2 | 124.5 | 10.7 | 90.2 | 43.9 |
| 1 −2 3 | 1.8383 | 49.55 | 2 | 75.7 | 3.9 | 73.2 | 28.8 |
| −2 1 1 | 1.8358 | 49.62 | 2 | 116.1 | 9.2 | 79.3 | 33.7 |
| 2 0 8 | 1.8245 | 49.95 | 2 | 140.3 | 13.3 | 45.1 | 10.8 |
| −2 1 2 | 1.8203 | 50.07 | 2 | 128.4 | 11.1 | 79.8 | 33.7 |
| 2 −1 2 | 1.8167 | 50.18 | 2 | 127.4 | 10.9 | 76.4 | 30.8 |
| 1 −1 10 | 1.8068 | 50.47 | 2 | 97.5 | 6.3 | 51.6 | 13.9 |
| 1 −2 5 | 1.7460 | 52.36 | 2 | 156.1 | 14.8 | 66.5 | 21.7 |
| 0 2 −9 | 1.7459 | 52.36 | 2 | 161.7 | 15.9 | 77.5 | 29.5 |
| −1 1 11 | 1.7408 | 52.53 | 2 | 108.4 | 7.1 | 57.8 | 16.4 |
| 2 2 −7 | 1.7208 | 53.19 | 2 | 89.8 | 4.7 | 53.2 | 13.5 |
| 1 3 5 | 1.6891 | 54.26 | 2 | 78.8 | 3.5 | 51.1 | 12.1 |
| −1 2 7 | 1.6887 | 54.28 | 2 | 162.0 | 14.7 | 59.6 | 16.5 |
| 0 2 11 | 1.6704 | 54.92 | 2 | 118.5 | 7.6 | 51.9 | 12.3 |
| 0 3 0 | 1.6458 | 55.82 | 2 | 137.3 | 9.9 | 62.8 | 17.5 |
| 0 3 3 | 1.6307 | 56.38 | 2 | 144.5 | 10.7 | 73.1 | 23.3 |
| 1 1 −13 | 1.6244 | 56.62 | 2 | 63.4 | 2.0 | 53.1 | 12.2 |
| 0 3 −2 | 1.6167 | 56.91 | 2 | 95.8 | 4.6 | 63.0 | 17.1 |
| 1 3 −5 | 1.6111 | 57.12 | 2 | 149.1 | 11.1 | 90.8 | 35.2 |
| 1 −1 12 | 1.6083 | 57.23 | 2 | 91.8 | 4.2 | 56.3 | 13.5 |
| 3 1 3 | 1.6064 | 57.31 | 2 | 87.7 | 3.8 | 52.7 | 11.8 |
| 0 2 −11 | 1.5734 | 58.63 | 2 | 106.2 | 5.3 | 81.2 | 27.1 |
| 2 1 −11 | 1.5687 | 58.82 | 2 | 107.2 | 5.4 | 51.6 | 10.9 |
| 0 1 −14 | 1.5671 | 58.88 | 2 | 117.9 | 6.5 | 80.5 | 26.4 |
| 1 3 −6 | 1.5647 | 58.98 | 2 | 60.4 | 1.7 | 62.5 | 15.9 |
| 1 3 8 | 1.5617 | 59.11 | 2 | 134.7 | 8.4 | 93.2 | 35.2 |
| 1 2 13 | 1.5417 | 59.95 | 2 | 65.5 | 1.9 | 56.7 | 12.8 |
| 0 1 15 | 1.5265 | 60.61 | 2 | 145.9 | 9.3 | 89.7 | 31.4 |
| 0 3 −5 | 1.5257 | 60.65 | 2 | 67.8 | 2.0 | 54.3 | 11.5 |
| 1 −2 9 | 1.5156 | 61.09 | 2 | 44.6 | 0.9 | 55.1 | 11.7 |
| 3 0 2 | 1.5148 | 61.13 | 2 | 125.3 | 6.7 | 68.2 | 17.9 |
| 2 3 −5 | 1.5134 | 61.19 | 2 | 111.8 | 5.3 | 68.9 | 18.3 |
| 0 2 13 | 1.5069 | 61.48 | 2 | 74.9 | 2.4 | 72.8 | 20.2 |
| 0 2 −12 | 1.4952 | 62.02 | 2 | 90.9 | 3.4 | 59.0 | 13.1 |
| 2 1 −12 | 1.4917 | 62.18 | 2 | 116.1 | 5.5 | 63.6 | 15.2 |
| 2 1 13 | 1.4908 | 62.22 | 2 | 152.2 | 9.5 | 92.1 | 31.8 |
| 3 0 4 | 1.4823 | 62.62 | 2 | 154.1 | 9.6 | 83.1 | 25.7 |
| 2 3 8 | 1.4798 | 62.74 | 2 | 106.0 | 4.5 | 83.5 | 25.9 |
| 2 0 −12 | 1.4765 | 62.89 | 2 | 76.7 | 2.4 | 60.6 | 13.6 |
| 0 3 8 | 1.4757 | 62.93 | 2 | 78.5 | 2.5 | 57.7 | 12.3 |
| 0 1 −15 | 1.4740 | 63.01 | 2 | 93.6 | 3.5 | 66.8 | 16.4 |
| −1 1 14 | 1.4703 | 63.19 | 2 | 120.7 | 5.8 | 88.1 | 28.5 |
| 3 0 −4 | 1.4681 | 63.29 | 2 | 141.6 | 7.9 | 77.5 | 22.0 |
| 3 2 −5 | 1.4625 | 63.57 | 2 | 168.2 | 11.1 | 91.2 | 30.2 |
| 3 0 5 | 1.4584 | 63.77 | 2 | 79.4 | 2.5 | 57.0 | 11.8 |
| −2 1 10 | 1.4561 | 63.88 | 2 | 114.4 | 5.1 | 74.1 | 19.9 |
| 3 2 7 | 1.4548 | 63.94 | 2 | 193.0 | 14.4 | 116.6 | 49.1 |
| 2 −1 10 | 1.4470 | 64.33 | 2 | 113.2 | 4.9 | 79.6 | 22.7 |
| 1 −1 14 | 1.4415 | 64.60 | 2 | 129.3 | 6.3 | 100.9 | 36.2 |
| −2 2 1 | 1.4412 | 64.62 | 2 | 93.8 | 3.3 | 70.3 | 17.6 |
| 2 −2 1 | 1.4372 | 64.82 | 2 | 116.0 | 5.1 | 57.7 | 11.8 |
| 2 3 −7 | 1.4324 | 65.06 | 2 | 80.0 | 2.4 | 65.7 | 15.2 |
| 3 2 −6 | 1.4279 | 65.29 | 2 | 120.2 | 5.4 | 81.2 | 23.1 |
| 2 −2 3 | 1.4126 | 66.09 | 2 | 115.0 | 4.8 | 69.7 | 16.7 |
| 2 3 10 | 1.3954 | 67.01 | 2 | 143.0 | 7.2 | 102.8 | 35.7 |
| −1 1 15 | 1.3949 | 67.04 | 2 | 133.0 | 6.2 | 105.4 | 37.5 |
| 1 2 15 | 1.3916 | 67.22 | 2 | 134.4 | 6.3 | 59.8 | 12.0 |
| 3 2 −7 | 1.3908 | 67.26 | 2 | 64.9 | 1.5 | 68.2 | 15.6 |
| −2 2 5 | 1.3878 | 67.43 | 2 | 51.8 | 0.9 | 71.2 | 17.0 |
| 3 2 9 | 1.3821 | 67.75 | 2 | 78.6 | 2.1 | 58.1 | 11.2 |
| 1 −3 2 | 1.3817 | 67.77 | 2 | 47.5 | 0.8 | 60.1 | 12.0 |
| 3 3 −1 | 1.3816 | 67.77 | 2 | 116.3 | 4.6 | 61.0 | 12.4 |
| −1 3 4 | 1.3750 | 68.14 | 2 | 136.5 | 6.3 | 70.9 | 16.6 |
| 3 3 4 | 1.3740 | 68.20 | 2 | 110.4 | 4.1 | 58.4 | 11.2 |
| 1 −1 15 | 1.3685 | 68.51 | 2 | 118.6 | 4.7 | 89.9 | 26.5 |
| 1 2 −14 | 1.3671 | 68.59 | 2 | 122.3 | 5.0 | 71.4 | 16.7 |
| 1 −3 3 | 1.3665 | 68.62 | 2 | 92.8 | 2.9 | 63.9 | 13.4 |
| −1 3 5 | 1.3579 | 69.12 | 2 | 79.3 | 2.1 | 62.1 | 12.5 |
| 3 1 −9 | 1.3578 | 69.12 | 2 | 103.2 | 3.5 | 93.0 | 28.0 |
| 1 −3 4 | 1.3474 | 69.74 | 2 | 92.7 | 2.8 | 62.9 | 12.7 |

### Limits

As a test, six supercells were drawn from the harmonic phonons' own distribution of displacements, with zero-point motion. This is the rms force that the harmonic constants miss in them, as a share of the whole, at the first of 100, 300 and 600 K where it passes 40%. The test's supercell is smaller than the phonons', and has harmonic constants of its own. A large share need not shift an element's mean frequency much.

| T (K) | All atoms of ordering F3-3 | O | P | Ca | Cu |
| --- | --- | --- | --- | --- | --- |
| 600 | 28% | 27% | 23% | 37% | 42% |

Texture, absorption, anomalous scattering and diffuse scattering are left out. Each ordering is periodic, so lines that come only from its order would be weaker, broader or absent in a disordered sample. The neutron pattern is the nuclei's alone, with no magnetic lines. For Cu in ordering F3-3 42% of the rms force isn't harmonic at 600 K, so that element's motion is rough from there. No separate long-range electric term is added to the phonons, so the splitting of longitudinal from transverse optical modes is missing at Γ and rough near it.

## Local structure and the atoms' vibrations of polymorph F3

The phonons here are calculated in the learned interatomic potential that was used for the structure search.

Total scattering and X-ray absorption fine structure see distances between atoms, blurred by vibration. Neighbours tend to move together, so the blur is less than their separate motions would give. For two atoms joined by the unit vector d, the mean square relative displacement is σ² = d·U₁·d + d·U₂·d − 2⟨(d·u₁)(d·u₂)⟩, where U is an atom's own mean square displacement and the last term is summed over all the phonons with their phases.

Polymorph F3 is an ensemble of orderings. This covers ordering F3-1 (P-1, 52 atoms) and ordering F3-3 (P1, 52 atoms), which stand for 68% and 32% of its weight at 300 K, each for itself and for any uncalculated orderings that are assigned to it.

### Ordering F3-1

The phonons are the learned potential's, from a supercell of 3484 atoms and a mesh of 12×12×2 wave vectors. Distances are those of its static structure, with no thermal expansion.

#### Near contacts

Each row is a set of contacts that symmetry makes equal, in the first shell of its two elements. Two elements are listed if their shortest distance is within 1.25 times the larger of their nearest-neighbour distances. A shell ends at the widest gap in their distances that begins within 1.35 times the shortest. σ² is in Å². The last column is the share of the two atoms' separate motion at 300 K that their moving together removes.

| Pair | Length (Å) | In the primitive cell | σ² at 20 K | σ² at 100 K | σ² at 200 K | σ² at 300 K | σ² at 450 K | σ² at 600 K | Correlation |
| --- | --- | --- | --- | --- | --- | --- | --- | --- | --- |
| P–O | 1.512 | 2 | 0.0015 | 0.0015 | 0.0015 | 0.0015 | 0.0016 | 0.0018 | 84% |
| P–O | 1.515 | 2 | 0.0015 | 0.0015 | 0.0015 | 0.0015 | 0.0017 | 0.0018 | 84% |
| P–O | 1.521 | 2 | 0.0015 | 0.0015 | 0.0015 | 0.0015 | 0.0016 | 0.0018 | 85% |
| P–O | 1.522 | 2 | 0.0015 | 0.0015 | 0.0015 | 0.0015 | 0.0016 | 0.0018 | 81% |
| P–O | 1.532 | 2 | 0.0015 | 0.0015 | 0.0016 | 0.0016 | 0.0017 | 0.0019 | 81% |
| P–O | 1.535 | 2 | 0.0015 | 0.0015 | 0.0015 | 0.0016 | 0.0017 | 0.0018 | 83% |
| P–O | 1.539 | 2 | 0.0016 | 0.0016 | 0.0016 | 0.0016 | 0.0018 | 0.0020 | 80% |
| P–O | 1.539 | 2 | 0.0016 | 0.0016 | 0.0016 | 0.0016 | 0.0018 | 0.0020 | 79% |
| P–O | 1.547 | 2 | 0.0016 | 0.0016 | 0.0016 | 0.0016 | 0.0018 | 0.0019 | 82% |
| P–O | 1.547 | 2 | 0.0016 | 0.0016 | 0.0016 | 0.0016 | 0.0018 | 0.0020 | 87% |
| P–O | 1.548 | 2 | 0.0016 | 0.0016 | 0.0016 | 0.0017 | 0.0018 | 0.0020 | 85% |
| P–O | 1.551 | 2 | 0.0016 | 0.0016 | 0.0017 | 0.0017 | 0.0018 | 0.0020 | 76% |
| P–O | 1.554 | 2 | 0.0016 | 0.0016 | 0.0017 | 0.0017 | 0.0019 | 0.0021 | 76% |
| P–O | 1.556 | 2 | 0.0016 | 0.0016 | 0.0016 | 0.0017 | 0.0018 | 0.0020 | 83% |
| P–O | 1.562 | 2 | 0.0017 | 0.0017 | 0.0017 | 0.0017 | 0.0019 | 0.0021 | 81% |
| P–O | 1.562 | 2 | 0.0017 | 0.0017 | 0.0017 | 0.0017 | 0.0019 | 0.0021 | 80% |
| Ca–O | 2.347 | 2 | 0.0038 | 0.0040 | 0.0050 | 0.0064 | 0.0087 | 0.0112 | 52% |
| Ca–O | 2.362 | 2 | 0.0041 | 0.0043 | 0.0053 | 0.0068 | 0.0093 | 0.0120 | 53% |
| Ca–O | 2.393 | 2 | 0.0041 | 0.0044 | 0.0056 | 0.0071 | 0.0098 | 0.0127 | 51% |
| Ca–O | 2.407 | 2 | 0.0046 | 0.0050 | 0.0064 | 0.0084 | 0.0117 | 0.0151 | 46% |
| Ca–O | 2.450 | 2 | 0.0045 | 0.0049 | 0.0063 | 0.0082 | 0.0115 | 0.0148 | 37% |
| Ca–O | 2.518 | 2 | 0.0055 | 0.0063 | 0.0088 | 0.0119 | 0.0170 | 0.0222 | 26% |
| Ca–O | 2.534 | 2 | 0.0059 | 0.0068 | 0.0098 | 0.0133 | 0.0190 | 0.0250 | 21% |
| Cu–O | 1.915 | 2 | 0.0024 | 0.0025 | 0.0027 | 0.0031 | 0.0040 | 0.0049 | 66% |
| Cu–O | 1.916 | 2 | 0.0025 | 0.0025 | 0.0028 | 0.0033 | 0.0041 | 0.0051 | 70% |
| Cu–O | 1.921 | 2 | 0.0025 | 0.0026 | 0.0029 | 0.0033 | 0.0043 | 0.0053 | 69% |
| Cu–O | 1.921 | 2 | 0.0024 | 0.0025 | 0.0028 | 0.0033 | 0.0043 | 0.0054 | 64% |
| Cu–O | 1.924 | 2 | 0.0024 | 0.0024 | 0.0028 | 0.0033 | 0.0042 | 0.0052 | 62% |
| Cu–O | 1.938 | 2 | 0.0027 | 0.0028 | 0.0031 | 0.0037 | 0.0048 | 0.0061 | 64% |
| Cu–O | 1.938 | 2 | 0.0026 | 0.0027 | 0.0031 | 0.0037 | 0.0048 | 0.0060 | 64% |
| Cu–O | 1.940 | 2 | 0.0025 | 0.0026 | 0.0030 | 0.0035 | 0.0046 | 0.0058 | 62% |
| Cu–O | 1.954 | 2 | 0.0028 | 0.0029 | 0.0034 | 0.0042 | 0.0055 | 0.0070 | 62% |
| Cu–O | 1.961 | 2 | 0.0026 | 0.0027 | 0.0032 | 0.0038 | 0.0050 | 0.0063 | 55% |
| Cu–O | 1.964 | 2 | 0.0028 | 0.0028 | 0.0033 | 0.0039 | 0.0052 | 0.0065 | 56% |
| Cu–O | 1.965 | 2 | 0.0029 | 0.0030 | 0.0036 | 0.0044 | 0.0059 | 0.0075 | 60% |
| Cu–O | 1.965 | 2 | 0.0029 | 0.0030 | 0.0036 | 0.0044 | 0.0059 | 0.0075 | 60% |
| Cu–O | 1.969 | 2 | 0.0027 | 0.0028 | 0.0033 | 0.0040 | 0.0052 | 0.0066 | 56% |
| Cu–O | 1.972 | 2 | 0.0028 | 0.0029 | 0.0034 | 0.0041 | 0.0055 | 0.0069 | 57% |
| Cu–O | 1.973 | 2 | 0.0029 | 0.0030 | 0.0035 | 0.0042 | 0.0055 | 0.0070 | 67% |
| Cu–O | 1.980 | 2 | 0.0027 | 0.0028 | 0.0034 | 0.0042 | 0.0056 | 0.0071 | 58% |
| Cu–O | 1.992 | 2 | 0.0030 | 0.0032 | 0.0038 | 0.0047 | 0.0063 | 0.0080 | 55% |
| Cu–O | 2.059 | 2 | 0.0039 | 0.0046 | 0.0064 | 0.0085 | 0.0120 | 0.0156 | 36% |
| Cu–O | 2.067 | 2 | 0.0039 | 0.0047 | 0.0065 | 0.0088 | 0.0124 | 0.0161 | 34% |
| Cu–O | 2.154 | 2 | 0.0046 | 0.0061 | 0.0092 | 0.0128 | 0.0184 | 0.0242 | 25% |
| Cu–O | 2.172 | 2 | 0.0048 | 0.0065 | 0.0101 | 0.0141 | 0.0203 | 0.0267 | 24% |

Where a shell is narrow, a measurement sees its thermal σ² and the static variance of its lengths added together. By kind, and split at any gap of over 0.2 Å, these are:

| Pair | Contacts in the primitive cell | Mean length (Å) | Static variance (Å²) | Thermal σ² at 20 K (Å²) | At 300 K | Range of lengths (Å) | Range of σ² at 300 K |
| --- | --- | --- | --- | --- | --- | --- | --- |
| P–O | 32 | 1.540 | 0.0002 | 0.0016 | 0.0016 | 1.512 to 1.562 | 0.0015 to 0.0017 |
| Ca–O | 14 | 2.430 | 0.0046 | 0.0046 | 0.0089 | 2.347 to 2.534 | 0.0064 to 0.0133 |
| Cu–O | 44 | 1.980 | 0.0048 | 0.0030 | 0.0052 | 1.915 to 2.172 | 0.0031 to 0.0141 |

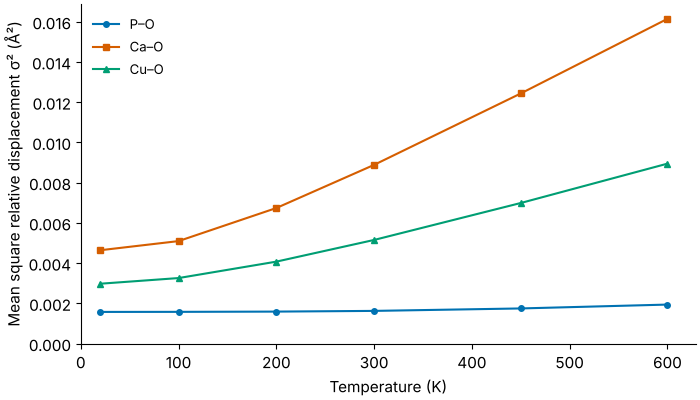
The mean σ² of each kind of near contact in ordering F3-1. A stiff bond has a small value that rises slowly.

#### Pair distribution

Every pair within 13.5 Å adds a Gaussian of variance σ² at its distance. With ρᵢⱼ(r) the pairs of two elements per Å and per atom, each counted from both of its atoms, ρ the atoms per Å³ and w an element's weight, G(r) = Σ wᵢ·wⱼ·ρᵢⱼ(r)/(⟨w⟩²·r) − 4πr·ρ. Here ρ = 1/10.910. For X-rays w is taken as the atomic number, and for neutrons it is the natural element's scattering length in pymatgen's table. At 300 K, in 1/Å²:

| r (Å) | X-rays | neutrons |
| --- | --- | --- |
| 1.20 | −1.38 | −1.38 |
| 1.30 | −1.50 | −1.50 |
| 1.40 | −1.59 | −1.58 |
| 1.50 | 1.51 | 2.35 |
| 1.60 | −0.08 | 0.38 |
| 1.70 | −1.95 | −1.95 |
| 1.80 | −1.66 | −1.67 |
| 1.90 | 2.20 | 2.12 |
| 2.00 | 1.99 | 1.90 |
| 2.10 | −1.35 | −1.37 |
| 2.20 | −2.02 | −2.04 |
| 2.30 | −2.00 | −2.03 |
| 2.40 | −1.46 | −0.79 |
| 2.50 | −0.83 | 1.46 |
| 2.60 | −1.60 | −0.09 |
| 2.70 | −1.82 | −0.62 |
| 2.80 | −0.96 | 0.40 |
| 2.90 | 0.02 | 0.68 |
| 3.00 | 1.21 | 0.51 |
| 3.10 | 4.60 | 1.58 |
| 3.20 | 3.89 | 1.27 |
| 3.30 | 1.39 | 0.55 |
| 3.40 | −0.04 | 0.05 |
| 3.50 | −0.23 | −0.14 |
| 3.60 | 0.12 | 0.00 |
| 3.70 | 0.15 | −0.06 |
| 3.80 | 0.41 | −0.16 |
| 3.90 | 0.51 | −0.21 |
| 4.00 | −0.57 | −0.83 |
| 4.10 | −0.87 | −0.74 |
| 4.20 | −0.10 | 0.02 |
| 4.30 | 0.68 | 0.79 |
| 4.40 | 0.22 | 0.48 |
| 4.50 | −1.09 | −0.80 |
| 4.60 | −1.81 | −1.46 |
| 4.70 | −1.16 | −0.77 |
| 4.80 | 0.46 | 0.71 |
| 4.90 | 0.54 | 1.12 |
| 5.00 | −0.38 | 0.59 |
| 5.10 | −0.49 | 0.42 |
| 5.20 | 0.57 | 1.11 |
| 5.30 | 0.54 | 0.73 |
| 5.40 | −0.52 | −0.54 |
| 5.50 | −1.06 | −1.33 |
| 5.60 | −0.92 | −1.22 |
| 5.70 | 0.55 | 0.06 |
| 5.80 | 1.19 | 0.60 |
| 5.90 | 0.36 | −0.10 |
| 6.00 | 0.56 | −0.19 |
| 6.10 | 1.62 | 0.44 |
| 6.20 | 1.38 | 0.56 |
| 6.30 | 0.78 | 0.67 |
| 6.40 | 0.45 | 0.76 |
| 6.50 | 0.03 | 0.31 |
| 6.60 | −0.31 | 0.01 |
| 6.70 | −0.52 | −0.26 |
| 6.80 | −0.87 | −0.84 |
| 6.90 | −0.77 | −0.61 |
| 7.00 | −0.41 | 0.05 |
| 7.10 | −0.46 | 0.04 |
| 7.20 | −0.91 | −0.42 |
| 7.30 | −0.73 | −0.50 |
| 7.40 | −0.07 | −0.03 |
| 7.50 | 0.56 | 0.45 |
| 7.60 | 0.59 | 0.41 |
| 7.70 | 0.31 | 0.30 |
| 7.80 | 0.04 | 0.21 |
| 7.90 | −0.26 | −0.06 |
| 8.00 | −0.39 | −0.31 |

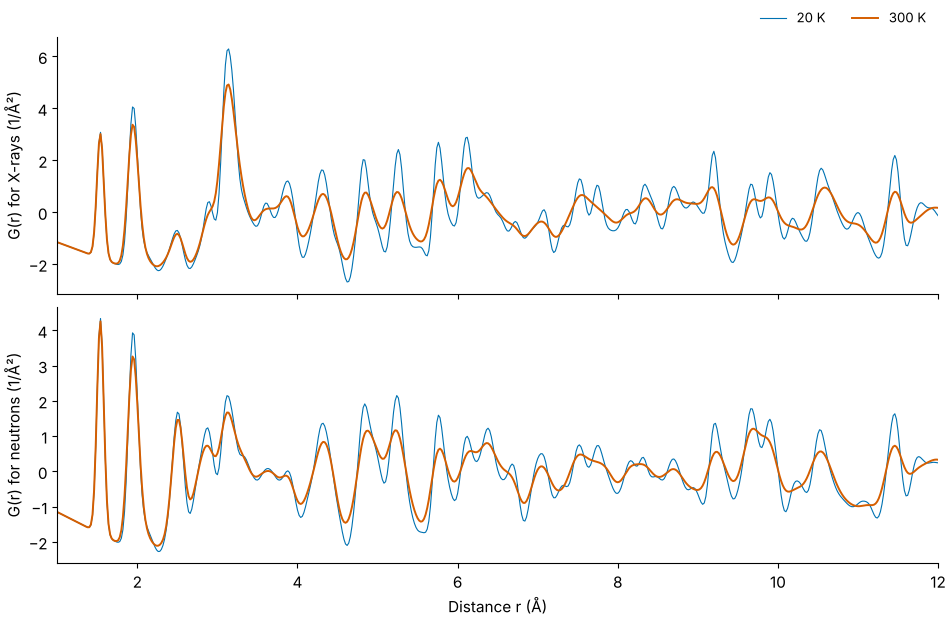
The reduced pair distribution function of ordering F3-1 at 20 and 300 K, weighted for X-rays and for neutrons. The peaks' widths come from harmonic vibration alone, with no instrument's blur.

#### Kinetic energies and isotopes

An atom's kinetic energy K is half of its share of every mode's energy, and its mean force constant is its mass times its mean square angular frequency. K exceeds the classical 3kT/2 by an amount that, when hot, goes as the force constant over the mass, so among one element's sites the stiffest draws the heavy isotopes most. Modes too soft to count elsewhere are given their classical energy here. For a nominal isotope one unit heavier than the element's mean mass m, whether or not it has one, ln β = (K/kT − 3/2)/(m + 1), to first order in the mass. For the first site below at 300 K that is (63.966/25.852 − 1.5)/(16.00 + 1) = 57.32×10⁻³. Between two phases at equilibrium the difference of their 1000 ln β is the vibrational part of the fractionation, per thousand. In the heaviest elements the nucleus's size matters more.

| Element | Atoms | Nearest neighbour (Å) | K at 20 K (meV) | K at 300 K | K at 600 K | Force constant (N/m) | 1000 ln β at 300 K | At 600 K |
| --- | --- | --- | --- | --- | --- | --- | --- | --- |
| O | 2 | 1.556 | 53.978 | 63.966 | 92.131 | 394 | 57.32 | 16.58 |
| O | 2 | 1.551 | 49.995 | 61.200 | 90.501 | 350 | 51.02 | 14.73 |
| O | 2 | 1.554 | 49.812 | 61.035 | 90.383 | 346 | 50.65 | 14.59 |
| O | 2 | 1.539 | 49.272 | 61.038 | 90.480 | 350 | 50.65 | 14.70 |
| O | 2 | 1.515 | 48.191 | 61.044 | 90.681 | 359 | 50.67 | 14.93 |
| O | 2 | 1.535 | 50.145 | 61.674 | 90.913 | 363 | 52.10 | 15.20 |
| O | 2 | 1.522 | 49.242 | 61.620 | 91.057 | 370 | 51.98 | 15.36 |
| O | 2 | 1.532 | 47.211 | 60.034 | 89.972 | 338 | 48.37 | 14.13 |
| O | 2 | 1.562 | 52.575 | 62.815 | 91.387 | 373 | 54.70 | 15.74 |
| O | 2 | 1.512 | 48.562 | 61.250 | 90.831 | 364 | 51.14 | 15.10 |
| O | 2 | 1.547 | 49.151 | 61.496 | 90.812 | 360 | 51.70 | 15.08 |
| O | 2 | 1.539 | 49.585 | 61.223 | 90.587 | 353 | 51.07 | 14.83 |
| O | 2 | 1.548 | 49.919 | 61.403 | 90.645 | 354 | 51.48 | 14.89 |
| O | 2 | 1.521 | 47.217 | 60.318 | 90.256 | 347 | 49.01 | 14.45 |
| O | 2 | 1.547 | 50.400 | 61.701 | 90.826 | 359 | 52.16 | 15.10 |
| O | 2 | 1.562 | 53.757 | 63.650 | 91.890 | 386 | 56.60 | 16.31 |
| P | 2 | 1.512 | 60.052 | 69.909 | 96.245 | 997 | 37.66 | 11.30 |
| P | 2 | 1.522 | 60.363 | 70.408 | 96.614 | 1019 | 38.27 | 11.53 |
| P | 2 | 1.515 | 59.824 | 69.737 | 96.118 | 990 | 37.45 | 11.23 |
| P | 2 | 1.521 | 60.877 | 71.058 | 97.084 | 1046 | 39.05 | 11.81 |
| Ca | 2 | 2.347 | 20.194 | 42.656 | 79.551 | 128 | 3.65 | 0.94 |
| Cu | 2 | 1.940 | 17.470 | 42.148 | 79.306 | 179 | 2.02 | 0.52 |
| Cu | 2 | 1.924 | 17.686 | 42.269 | 79.371 | 186 | 2.09 | 0.54 |
| Cu | 2 | 1.916 | 19.742 | 43.137 | 79.837 | 234 | 2.61 | 0.68 |
| Cu | 2 | 1.938 | 19.246 | 42.837 | 79.670 | 216 | 2.43 | 0.63 |
| Cu | 1 | 1.921 | 19.654 | 43.087 | 79.806 | 231 | 2.58 | 0.67 |
| Cu | 1 | 1.915 | 20.176 | 43.295 | 79.923 | 243 | 2.71 | 0.71 |

### Ordering F3-3

The phonons are the learned potential's, from a supercell of 3484 atoms and a mesh of 12×12×2 wave vectors. Distances are those of its static structure, with no thermal expansion.

#### Near contacts

Each row is a set of contacts that symmetry makes equal, in the first shell of its two elements. Two elements are listed if their shortest distance is within 1.25 times the larger of their nearest-neighbour distances. A shell ends at the widest gap in their distances that begins within 1.35 times the shortest. σ² is in Å². The last column is the share of the two atoms' separate motion at 300 K that their moving together removes.

| Pair | Length (Å) | In the primitive cell | σ² at 20 K | σ² at 100 K | σ² at 200 K | σ² at 300 K | σ² at 450 K | σ² at 600 K | Correlation |
| --- | --- | --- | --- | --- | --- | --- | --- | --- | --- |
| P–O | 1.497 | 1 | 0.0014 | 0.0014 | 0.0014 | 0.0014 | 0.0015 | 0.0016 | 88% |
| P–O | 1.509 | 1 | 0.0015 | 0.0015 | 0.0015 | 0.0015 | 0.0016 | 0.0018 | 84% |
| P–O | 1.509 | 1 | 0.0015 | 0.0015 | 0.0015 | 0.0015 | 0.0016 | 0.0018 | 84% |
| P–O | 1.511 | 1 | 0.0015 | 0.0015 | 0.0015 | 0.0015 | 0.0016 | 0.0018 | 85% |
| P–O | 1.511 | 1 | 0.0015 | 0.0015 | 0.0015 | 0.0015 | 0.0016 | 0.0018 | 85% |
| P–O | 1.516 | 1 | 0.0015 | 0.0015 | 0.0015 | 0.0015 | 0.0016 | 0.0017 | 82% |
| P–O | 1.525 | 1 | 0.0015 | 0.0015 | 0.0015 | 0.0015 | 0.0016 | 0.0018 | 82% |
| P–O | 1.531 | 1 | 0.0015 | 0.0015 | 0.0016 | 0.0016 | 0.0017 | 0.0019 | 82% |
| P–O | 1.533 | 1 | 0.0015 | 0.0015 | 0.0015 | 0.0016 | 0.0017 | 0.0018 | 80% |
| P–O | 1.534 | 1 | 0.0016 | 0.0016 | 0.0016 | 0.0016 | 0.0017 | 0.0019 | 82% |
| P–O | 1.535 | 1 | 0.0015 | 0.0015 | 0.0015 | 0.0016 | 0.0017 | 0.0019 | 83% |
| P–O | 1.540 | 1 | 0.0016 | 0.0016 | 0.0016 | 0.0016 | 0.0017 | 0.0019 | 81% |
| P–O | 1.542 | 1 | 0.0016 | 0.0016 | 0.0016 | 0.0017 | 0.0018 | 0.0020 | 83% |
| P–O | 1.543 | 1 | 0.0016 | 0.0016 | 0.0016 | 0.0017 | 0.0018 | 0.0020 | 79% |
| P–O | 1.543 | 1 | 0.0016 | 0.0016 | 0.0016 | 0.0017 | 0.0018 | 0.0020 | 79% |
| P–O | 1.544 | 1 | 0.0016 | 0.0016 | 0.0016 | 0.0016 | 0.0017 | 0.0019 | 82% |
| P–O | 1.544 | 1 | 0.0016 | 0.0016 | 0.0016 | 0.0016 | 0.0017 | 0.0019 | 83% |
| P–O | 1.546 | 1 | 0.0016 | 0.0016 | 0.0016 | 0.0016 | 0.0018 | 0.0020 | 86% |
| P–O | 1.550 | 1 | 0.0016 | 0.0016 | 0.0017 | 0.0017 | 0.0018 | 0.0021 | 76% |
| P–O | 1.550 | 1 | 0.0016 | 0.0016 | 0.0017 | 0.0017 | 0.0019 | 0.0021 | 79% |
| P–O | 1.550 | 1 | 0.0016 | 0.0016 | 0.0017 | 0.0017 | 0.0018 | 0.0021 | 79% |
| P–O | 1.551 | 1 | 0.0016 | 0.0016 | 0.0017 | 0.0017 | 0.0018 | 0.0021 | 76% |
| P–O | 1.552 | 1 | 0.0016 | 0.0016 | 0.0016 | 0.0017 | 0.0018 | 0.0020 | 85% |
| P–O | 1.554 | 1 | 0.0016 | 0.0016 | 0.0017 | 0.0017 | 0.0019 | 0.0021 | 76% |
| P–O | 1.555 | 1 | 0.0016 | 0.0016 | 0.0016 | 0.0017 | 0.0018 | 0.0020 | 81% |
| P–O | 1.555 | 1 | 0.0016 | 0.0017 | 0.0017 | 0.0017 | 0.0019 | 0.0021 | 76% |
| P–O | 1.555 | 1 | 0.0016 | 0.0016 | 0.0016 | 0.0017 | 0.0018 | 0.0020 | 83% |
| P–O | 1.557 | 1 | 0.0016 | 0.0016 | 0.0016 | 0.0017 | 0.0018 | 0.0020 | 83% |
| P–O | 1.559 | 1 | 0.0016 | 0.0016 | 0.0017 | 0.0017 | 0.0018 | 0.0020 | 79% |
| P–O | 1.563 | 1 | 0.0017 | 0.0017 | 0.0017 | 0.0017 | 0.0019 | 0.0021 | 82% |
| P–O | 1.565 | 1 | 0.0017 | 0.0017 | 0.0017 | 0.0017 | 0.0019 | 0.0021 | 81% |
| P–O | 1.565 | 1 | 0.0017 | 0.0017 | 0.0017 | 0.0017 | 0.0019 | 0.0021 | 81% |
| Ca–O | 2.184 | 1 | 0.0031 | 0.0031 | 0.0035 | 0.0041 | 0.0054 | 0.0068 | 71% |
| Ca–O | 2.299 | 1 | 0.0035 | 0.0037 | 0.0045 | 0.0056 | 0.0076 | 0.0097 | 57% |
| Ca–O | 2.323 | 1 | 0.0038 | 0.0039 | 0.0047 | 0.0059 | 0.0079 | 0.0101 | 59% |
| Ca–O | 2.323 | 1 | 0.0036 | 0.0038 | 0.0046 | 0.0057 | 0.0077 | 0.0098 | 57% |
| Ca–O | 2.327 | 1 | 0.0037 | 0.0039 | 0.0049 | 0.0062 | 0.0085 | 0.0109 | 52% |
| Ca–O | 2.363 | 1 | 0.0041 | 0.0043 | 0.0053 | 0.0068 | 0.0093 | 0.0120 | 50% |
| Ca–O | 2.378 | 1 | 0.0039 | 0.0042 | 0.0051 | 0.0065 | 0.0088 | 0.0113 | 49% |
| Ca–O | 2.380 | 1 | 0.0037 | 0.0040 | 0.0050 | 0.0065 | 0.0089 | 0.0114 | 45% |
| Ca–O | 2.429 | 1 | 0.0048 | 0.0052 | 0.0068 | 0.0089 | 0.0125 | 0.0162 | 41% |
| Ca–O | 2.443 | 1 | 0.0044 | 0.0048 | 0.0061 | 0.0080 | 0.0111 | 0.0144 | 38% |
| Ca–O | 2.504 | 1 | 0.0044 | 0.0052 | 0.0073 | 0.0099 | 0.0140 | 0.0182 | 21% |
| Ca–O | 2.506 | 1 | 0.0056 | 0.0063 | 0.0088 | 0.0118 | 0.0168 | 0.0220 | 25% |
| Ca–O | 2.527 | 1 | 0.0055 | 0.0062 | 0.0087 | 0.0117 | 0.0166 | 0.0217 | 25% |
| Ca–O | 2.684 | 1 | 0.0058 | 0.0070 | 0.0101 | 0.0139 | 0.0200 | 0.0262 | 17% |
| Cu–O | 1.912 | 1 | 0.0025 | 0.0025 | 0.0028 | 0.0032 | 0.0041 | 0.0051 | 69% |
| Cu–O | 1.915 | 1 | 0.0024 | 0.0025 | 0.0027 | 0.0032 | 0.0040 | 0.0050 | 65% |
| Cu–O | 1.916 | 1 | 0.0024 | 0.0025 | 0.0027 | 0.0032 | 0.0040 | 0.0050 | 65% |
| Cu–O | 1.917 | 1 | 0.0025 | 0.0026 | 0.0028 | 0.0033 | 0.0042 | 0.0052 | 72% |
| Cu–O | 1.922 | 1 | 0.0026 | 0.0026 | 0.0029 | 0.0034 | 0.0043 | 0.0054 | 69% |
| Cu–O | 1.928 | 1 | 0.0024 | 0.0024 | 0.0028 | 0.0033 | 0.0043 | 0.0054 | 63% |
| Cu–O | 1.928 | 1 | 0.0026 | 0.0027 | 0.0030 | 0.0035 | 0.0045 | 0.0056 | 71% |
| Cu–O | 1.935 | 1 | 0.0025 | 0.0025 | 0.0029 | 0.0034 | 0.0044 | 0.0056 | 60% |
| Cu–O | 1.936 | 1 | 0.0025 | 0.0026 | 0.0029 | 0.0035 | 0.0045 | 0.0057 | 62% |
| Cu–O | 1.941 | 1 | 0.0025 | 0.0026 | 0.0030 | 0.0036 | 0.0047 | 0.0059 | 62% |
| Cu–O | 1.942 | 1 | 0.0025 | 0.0026 | 0.0030 | 0.0036 | 0.0047 | 0.0059 | 60% |
| Cu–O | 1.942 | 1 | 0.0026 | 0.0027 | 0.0030 | 0.0036 | 0.0047 | 0.0059 | 59% |
| Cu–O | 1.943 | 1 | 0.0027 | 0.0028 | 0.0032 | 0.0038 | 0.0049 | 0.0062 | 64% |
| Cu–O | 1.945 | 1 | 0.0026 | 0.0027 | 0.0031 | 0.0036 | 0.0047 | 0.0059 | 59% |
| Cu–O | 1.950 | 1 | 0.0027 | 0.0028 | 0.0032 | 0.0038 | 0.0050 | 0.0063 | 61% |
| Cu–O | 1.951 | 1 | 0.0028 | 0.0029 | 0.0034 | 0.0041 | 0.0055 | 0.0069 | 63% |
| Cu–O | 1.954 | 1 | 0.0026 | 0.0027 | 0.0031 | 0.0038 | 0.0049 | 0.0062 | 57% |
| Cu–O | 1.958 | 1 | 0.0029 | 0.0030 | 0.0035 | 0.0043 | 0.0057 | 0.0072 | 61% |
| Cu–O | 1.960 | 1 | 0.0028 | 0.0029 | 0.0034 | 0.0041 | 0.0054 | 0.0068 | 62% |
| Cu–O | 1.961 | 1 | 0.0027 | 0.0028 | 0.0032 | 0.0039 | 0.0052 | 0.0065 | 57% |
| Cu–O | 1.961 | 1 | 0.0027 | 0.0028 | 0.0033 | 0.0040 | 0.0052 | 0.0066 | 60% |
| Cu–O | 1.962 | 1 | 0.0027 | 0.0028 | 0.0032 | 0.0039 | 0.0051 | 0.0064 | 64% |
| Cu–O | 1.963 | 1 | 0.0028 | 0.0030 | 0.0035 | 0.0043 | 0.0057 | 0.0073 | 61% |
| Cu–O | 1.963 | 1 | 0.0027 | 0.0028 | 0.0033 | 0.0039 | 0.0052 | 0.0066 | 57% |
| Cu–O | 1.964 | 1 | 0.0029 | 0.0030 | 0.0036 | 0.0044 | 0.0059 | 0.0074 | 60% |
| Cu–O | 1.965 | 1 | 0.0027 | 0.0028 | 0.0033 | 0.0040 | 0.0052 | 0.0066 | 56% |
| Cu–O | 1.967 | 1 | 0.0029 | 0.0031 | 0.0036 | 0.0045 | 0.0060 | 0.0076 | 59% |
| Cu–O | 1.968 | 1 | 0.0028 | 0.0029 | 0.0033 | 0.0040 | 0.0053 | 0.0067 | 55% |
| Cu–O | 1.968 | 1 | 0.0028 | 0.0029 | 0.0033 | 0.0040 | 0.0053 | 0.0067 | 55% |
| Cu–O | 1.969 | 1 | 0.0027 | 0.0028 | 0.0033 | 0.0040 | 0.0052 | 0.0066 | 63% |
| Cu–O | 1.970 | 1 | 0.0030 | 0.0031 | 0.0037 | 0.0045 | 0.0060 | 0.0077 | 59% |
| Cu–O | 1.972 | 1 | 0.0027 | 0.0028 | 0.0033 | 0.0040 | 0.0052 | 0.0066 | 58% |
| Cu–O | 1.974 | 1 | 0.0026 | 0.0028 | 0.0033 | 0.0040 | 0.0053 | 0.0067 | 58% |
| Cu–O | 1.980 | 1 | 0.0030 | 0.0032 | 0.0039 | 0.0048 | 0.0065 | 0.0082 | 57% |
| Cu–O | 1.983 | 1 | 0.0030 | 0.0031 | 0.0037 | 0.0046 | 0.0062 | 0.0079 | 58% |
| Cu–O | 2.003 | 1 | 0.0031 | 0.0033 | 0.0040 | 0.0050 | 0.0068 | 0.0086 | 55% |
| Cu–O | 2.085 | 1 | 0.0043 | 0.0053 | 0.0078 | 0.0106 | 0.0152 | 0.0198 | 29% |
| Cu–O | 2.086 | 1 | 0.0043 | 0.0055 | 0.0081 | 0.0111 | 0.0159 | 0.0209 | 28% |
| Cu–O | 2.097 | 1 | 0.0043 | 0.0053 | 0.0078 | 0.0106 | 0.0151 | 0.0198 | 28% |
| Cu–O | 2.099 | 1 | 0.0043 | 0.0053 | 0.0077 | 0.0105 | 0.0150 | 0.0196 | 28% |
| Cu–O | 2.133 | 1 | 0.0047 | 0.0063 | 0.0097 | 0.0135 | 0.0195 | 0.0256 | 26% |
| Cu–O | 2.135 | 1 | 0.0047 | 0.0065 | 0.0101 | 0.0141 | 0.0204 | 0.0268 | 25% |
| Cu–O | 2.143 | 1 | 0.0047 | 0.0062 | 0.0094 | 0.0130 | 0.0188 | 0.0247 | 24% |
| Cu–O | 2.145 | 1 | 0.0047 | 0.0063 | 0.0096 | 0.0133 | 0.0192 | 0.0252 | 24% |

Where a shell is narrow, a measurement sees its thermal σ² and the static variance of its lengths added together. By kind, and split at any gap of over 0.2 Å, these are:

| Pair | Contacts in the primitive cell | Mean length (Å) | Static variance (Å²) | Thermal σ² at 20 K (Å²) | At 300 K | Range of lengths (Å) | Range of σ² at 300 K |
| --- | --- | --- | --- | --- | --- | --- | --- |
| P–O | 32 | 1.540 | 0.0003 | 0.0016 | 0.0016 | 1.497 to 1.565 | 0.0014 to 0.0017 |
| Ca–O | 14 | 2.405 | 0.0141 | 0.0043 | 0.0080 | 2.184 to 2.684 | 0.0041 to 0.0139 |
| Cu–O | 44 | 1.982 | 0.0044 | 0.0030 | 0.0054 | 1.912 to 2.145 | 0.0032 to 0.0141 |

#### Pair distribution

Every pair within 13.5 Å adds a Gaussian of variance σ² at its distance. With ρᵢⱼ(r) the pairs of two elements per Å and per atom, each counted from both of its atoms, ρ the atoms per Å³ and w an element's weight, G(r) = Σ wᵢ·wⱼ·ρᵢⱼ(r)/(⟨w⟩²·r) − 4πr·ρ. Here ρ = 1/10.899. For X-rays w is taken as the atomic number, and for neutrons it is the natural element's scattering length in pymatgen's table. At 300 K, in 1/Å²:

| r (Å) | X-rays | neutrons |
| --- | --- | --- |
| 1.20 | −1.38 | −1.38 |
| 1.30 | −1.50 | −1.50 |
| 1.40 | −1.58 | −1.58 |
| 1.50 | 1.44 | 2.26 |
| 1.60 | 0.00 | 0.47 |
| 1.70 | −1.95 | −1.95 |
| 1.80 | −1.69 | −1.70 |
| 1.90 | 2.08 | 2.00 |
| 2.00 | 2.07 | 1.99 |
| 2.10 | −1.28 | −1.31 |
| 2.20 | −1.83 | −1.87 |
| 2.30 | −1.90 | −1.95 |
| 2.40 | −1.61 | −0.91 |
| 2.50 | −1.03 | 1.23 |
| 2.60 | −1.70 | −0.17 |
| 2.70 | −1.95 | −0.75 |
| 2.80 | −1.22 | 0.26 |
| 2.90 | 0.02 | 0.73 |
| 3.00 | 1.28 | 0.61 |
| 3.10 | 4.35 | 1.53 |
| 3.20 | 4.31 | 1.40 |
| 3.30 | 1.45 | 0.35 |
| 3.40 | −0.05 | −0.07 |
| 3.50 | 0.17 | 0.08 |
| 3.60 | 0.44 | 0.37 |
| 3.70 | 0.22 | 0.22 |
| 3.80 | 0.21 | −0.14 |
| 3.90 | 0.12 | −0.45 |
| 4.00 | −0.64 | −1.02 |
| 4.10 | −0.70 | −0.66 |
| 4.20 | −0.16 | 0.07 |
| 4.30 | 0.56 | 0.75 |
| 4.40 | 0.26 | 0.49 |
| 4.50 | −1.28 | −0.96 |
| 4.60 | −1.75 | −1.44 |
| 4.70 | −1.28 | −0.86 |
| 4.80 | 0.04 | 0.41 |
| 4.90 | 0.92 | 1.31 |
| 5.00 | −0.09 | 0.79 |
| 5.10 | −0.70 | 0.42 |
| 5.20 | −0.10 | 0.73 |
| 5.30 | 0.20 | 0.45 |
| 5.40 | −0.29 | −0.54 |
| 5.50 | −0.80 | −1.36 |
| 5.60 | −1.15 | −1.43 |
| 5.70 | 0.06 | −0.22 |
| 5.80 | 1.64 | 0.97 |
| 5.90 | 1.38 | 0.55 |
| 6.00 | 0.87 | −0.01 |
| 6.10 | 1.26 | 0.27 |
| 6.20 | 1.44 | 0.60 |
| 6.30 | 0.69 | 0.48 |
| 6.40 | 0.23 | 0.53 |
| 6.50 | 0.00 | 0.40 |
| 6.60 | −0.32 | 0.10 |
| 6.70 | −0.76 | −0.38 |
| 6.80 | −1.22 | −1.00 |
| 6.90 | −1.04 | −0.85 |
| 7.00 | −0.52 | −0.11 |
| 7.10 | −0.15 | 0.25 |
| 7.20 | −0.59 | −0.24 |
| 7.30 | −0.86 | −0.56 |
| 7.40 | −0.05 | 0.05 |
| 7.50 | 0.58 | 0.56 |
| 7.60 | 0.56 | 0.48 |
| 7.70 | 0.24 | 0.39 |
| 7.80 | −0.22 | 0.12 |
| 7.90 | −0.23 | −0.08 |
| 8.00 | −0.40 | −0.41 |

#### Kinetic energies and isotopes

An atom's kinetic energy K is half of its share of every mode's energy, and its mean force constant is its mass times its mean square angular frequency. K exceeds the classical 3kT/2 by an amount that, when hot, goes as the force constant over the mass, so among one element's sites the stiffest draws the heavy isotopes most. Modes too soft to count elsewhere are given their classical energy here. For a nominal isotope one unit heavier than the element's mean mass m, whether or not it has one, ln β = (K/kT − 3/2)/(m + 1), to first order in the mass. For the first site below at 300 K that is (62.429/25.852 − 1.5)/(16.00 + 1) = 53.82×10⁻³. Between two phases at equilibrium the difference of their 1000 ln β is the vibrational part of the fractionation, per thousand. In the heaviest elements the nucleus's size matters more.

| Element | Atoms | Nearest neighbour (Å) | K at 20 K (meV) | K at 300 K | K at 600 K | Force constant (N/m) | 1000 ln β at 300 K | At 600 K |
| --- | --- | --- | --- | --- | --- | --- | --- | --- |
| O | 1 | 1.555 | 51.994 | 62.429 | 91.187 | 368 | 53.82 | 15.51 |
| O | 1 | 1.550 | 49.630 | 60.982 | 90.379 | 346 | 50.53 | 14.59 |
| O | 1 | 1.555 | 49.590 | 60.938 | 90.337 | 345 | 50.43 | 14.54 |
| O | 1 | 1.550 | 49.603 | 61.135 | 90.469 | 349 | 50.87 | 14.69 |
| O | 1 | 1.511 | 48.629 | 61.428 | 90.952 | 367 | 51.54 | 15.24 |
| O | 1 | 1.555 | 53.220 | 63.496 | 91.874 | 387 | 56.25 | 16.29 |
| O | 1 | 1.516 | 47.599 | 60.551 | 90.429 | 353 | 49.55 | 14.65 |
| O | 1 | 1.540 | 49.052 | 61.472 | 90.827 | 361 | 51.64 | 15.10 |
| O | 1 | 1.544 | 51.809 | 62.695 | 91.454 | 377 | 54.42 | 15.81 |
| O | 1 | 1.509 | 48.640 | 61.406 | 90.957 | 368 | 51.49 | 15.25 |
| O | 1 | 1.531 | 46.891 | 59.820 | 89.843 | 334 | 47.88 | 13.98 |
| O | 1 | 1.543 | 49.424 | 60.998 | 90.416 | 348 | 50.56 | 14.63 |
| O | 1 | 1.546 | 50.132 | 61.516 | 90.726 | 356 | 51.74 | 14.98 |
| O | 1 | 1.525 | 49.031 | 61.375 | 90.874 | 364 | 51.42 | 15.15 |
| O | 1 | 1.552 | 49.703 | 61.192 | 90.493 | 349 | 51.00 | 14.72 |
| O | 1 | 1.563 | 52.407 | 62.719 | 91.331 | 371 | 54.48 | 15.67 |
| O | 1 | 1.544 | 52.291 | 62.962 | 91.595 | 380 | 55.03 | 15.97 |
| O | 1 | 1.533 | 48.991 | 61.097 | 90.624 | 356 | 50.79 | 14.87 |
| O | 1 | 1.559 | 50.160 | 61.339 | 90.557 | 351 | 51.34 | 14.79 |
| O | 1 | 1.535 | 50.306 | 62.295 | 91.319 | 375 | 53.51 | 15.66 |
| O | 1 | 1.497 | 48.652 | 62.166 | 91.632 | 390 | 53.22 | 16.02 |
| O | 1 | 1.565 | 53.528 | 63.459 | 91.759 | 383 | 56.16 | 16.16 |
| O | 1 | 1.554 | 49.793 | 61.106 | 90.450 | 348 | 50.81 | 14.67 |
| O | 1 | 1.550 | 49.382 | 61.066 | 90.442 | 348 | 50.72 | 14.66 |
| O | 1 | 1.557 | 52.240 | 62.679 | 91.339 | 372 | 54.39 | 15.68 |
| O | 1 | 1.542 | 47.948 | 60.318 | 90.054 | 339 | 49.02 | 14.22 |
| O | 1 | 1.543 | 49.404 | 60.986 | 90.408 | 348 | 50.54 | 14.62 |
| O | 1 | 1.534 | 47.669 | 60.229 | 90.064 | 340 | 48.81 | 14.23 |
| O | 1 | 1.511 | 48.258 | 61.240 | 90.848 | 364 | 51.11 | 15.12 |
| O | 1 | 1.551 | 49.618 | 60.969 | 90.367 | 346 | 50.50 | 14.58 |
| O | 1 | 1.509 | 48.508 | 61.321 | 90.903 | 366 | 51.30 | 15.19 |
| O | 1 | 1.565 | 53.610 | 63.524 | 91.799 | 384 | 56.31 | 16.20 |
| P | 1 | 1.509 | 59.921 | 69.805 | 96.176 | 993 | 37.54 | 11.26 |
| P | 1 | 1.516 | 60.595 | 70.718 | 96.843 | 1032 | 38.64 | 11.67 |
| P | 1 | 1.511 | 60.212 | 70.136 | 96.403 | 1006 | 37.94 | 11.40 |
| P | 1 | 1.525 | 60.140 | 70.200 | 96.460 | 1010 | 38.01 | 11.44 |
| P | 1 | 1.533 | 59.785 | 69.738 | 96.112 | 989 | 37.45 | 11.22 |
| P | 1 | 1.511 | 60.244 | 70.200 | 96.452 | 1009 | 38.01 | 11.43 |
| P | 1 | 1.497 | 60.864 | 70.968 | 97.056 | 1047 | 38.94 | 11.80 |
| P | 1 | 1.509 | 59.887 | 69.782 | 96.159 | 992 | 37.51 | 11.25 |
| Ca | 1 | 2.299 | 20.612 | 42.820 | 79.637 | 134 | 3.81 | 0.98 |
| Ca | 1 | 2.184 | 22.218 | 43.662 | 80.090 | 163 | 4.60 | 1.19 |
| Cu | 1 | 1.941 | 17.277 | 42.111 | 79.287 | 177 | 2.00 | 0.52 |
| Cu | 1 | 1.951 | 17.039 | 42.027 | 79.242 | 172 | 1.95 | 0.51 |
| Cu | 1 | 1.922 | 19.915 | 43.143 | 79.836 | 234 | 2.62 | 0.68 |
| Cu | 1 | 1.917 | 19.510 | 43.015 | 79.771 | 227 | 2.54 | 0.66 |
| Cu | 1 | 1.943 | 19.061 | 42.744 | 79.619 | 211 | 2.38 | 0.62 |
| Cu | 1 | 1.928 | 18.799 | 42.671 | 79.582 | 207 | 2.33 | 0.61 |
| Cu | 1 | 1.912 | 20.224 | 43.313 | 79.930 | 243 | 2.72 | 0.71 |
| Cu | 1 | 1.958 | 17.119 | 42.044 | 79.251 | 173 | 1.96 | 0.51 |
| Cu | 1 | 1.915 | 20.075 | 43.230 | 79.887 | 239 | 2.67 | 0.70 |
| Cu | 1 | 1.936 | 17.385 | 42.157 | 79.312 | 180 | 2.02 | 0.53 |

### Limits

As a test, six supercells were drawn from the harmonic phonons' own distribution of displacements, with zero-point motion. This is the rms force that the harmonic constants miss in them, as a share of the whole, at the first of 100, 300 and 600 K where it passes 40%. The test's supercell is smaller than the phonons', and has harmonic constants of its own. A large share need not shift an element's mean frequency much.

| T (K) | All atoms of ordering F3-3 | O | P | Ca | Cu |
| --- | --- | --- | --- | --- | --- |
| 600 | 28% | 27% | 23% | 37% | 42% |

The motion is harmonic, so the peaks are symmetric. These values have no error bar of their own. The potential has no spins, so magnetic order, its heat capacity and its coupling to the lattice are left out. For Cu in ordering F3-3 42% of the rms force isn't harmonic at 600 K, so that element's motion is rough from there. No separate long-range electric term is added to the phonons, so the splitting of longitudinal from transverse optical modes is missing at Γ and rough near it.

## Optical properties of CaCu5P4O16 in polymorph F3

Values are weighted means over 2 orderings of this polymorph, ordering F3-1 (P-1) (68%) and ordering F3-3 (P1) (32%), which together stand for 100% of its weight at 300 K. Each one's share includes the orderings that it stands for, which have no DFT of their own. Their spin orders differ, so the means and the spread mix the effect of that with the effect of the atoms' order.

### Ordering F3-1 (P-1)

#### Set-up

The cell has 52 atoms, and these vectors in Å, which fix the axes x, y and z and all fractional coordinates: a₁ = (4.8268, 0.0075, -0.0023); a₂ = (-1.8698, 4.9148, -0.0002); a₃ = (-0.7877, -0.4036, 23.8323). The ground state is that of r²SCAN+rVV10 in VASP, at 600 eV on a 4×4×1 mesh, with 442 valence electrons. A Hubbard U − J of 3.3 eV on the d shell of Cu is added, as calculated in VASP for this composition, chosen within the range tried to match HSE06's moment, and the structure is kept as it was relaxed, without a U and with the relaxation's own spins. The spins are in the lowest collinear order that was found for a cell of 52 atoms, with opposed sublattices.

```
       N       E                     dE             d eps       ncg     rms          rms(c)
DAV:   1     0.144042992971E+05    0.14404E+05   -0.21087E+05 14240   0.347E+03
DAV:   2     0.382239865272E+04   -0.10582E+05   -0.98459E+04 13768   0.143E+03
DAV:   3     0.465353553720E+03   -0.33570E+04   -0.31245E+04 17992   0.963E+02
DAV:   4    -0.359155738635E+03   -0.82451E+03   -0.74227E+03 20176   0.631E+02
DAV:   5    -0.594396554885E+03   -0.23524E+03   -0.21201E+03 20432   0.401E+02
DAV:   6    -0.639461548892E+03   -0.45065E+02   -0.43659E+02 21392   0.168E+02    0.521E+01
DAV:   7    -0.486633342879E+03    0.15283E+03   -0.23183E+02 19760   0.187E+02    0.525E+01
DAV:   8    -0.477368626326E+03    0.92647E+01   -0.53701E+01 20552   0.138E+02    0.333E+01
DAV:   9    -0.468827817521E+03    0.85408E+01   -0.43423E+01 20992   0.948E+01    0.223E+01
DAV:  10    -0.470903158451E+03   -0.20753E+01   -0.39969E+01 20336   0.781E+01    0.190E+01
DAV:  11    -0.470366279738E+03    0.53688E+00   -0.71501E+00 19056   0.550E+01    0.152E+01
DAV:  12    -0.472264408453E+03   -0.18981E+01   -0.25543E+00 20736   0.258E+01    0.126E+01
DAV:  13    -0.473242955674E+03   -0.97855E+00   -0.26625E+00 20448   0.560E+01    0.617E+00
DAV:  14    -0.473484295012E+03   -0.24134E+00   -0.23490E+00 21016   0.182E+01    0.440E+00
DAV:  15    -0.473786295086E+03   -0.30200E+00   -0.62388E-01 18936   0.256E+01    0.159E+00
DAV:  16    -0.473809842031E+03   -0.23547E-01   -0.19254E-01 20152   0.973E+00    0.865E-01
DAV:  17    -0.473809268391E+03    0.57364E-03   -0.57303E-02 20928   0.587E+00    0.577E-01
DAV:  18    -0.473808450022E+03    0.81837E-03   -0.16311E-02 20432   0.287E+00    0.323E-01
DAV:  19    -0.473808356504E+03    0.93518E-04   -0.60253E-03 20808   0.179E+00    0.198E-01
DAV:  20    -0.473807659612E+03    0.69689E-03   -0.23889E-03 21344   0.123E+00    0.139E-01
DAV:  21    -0.473807788109E+03   -0.12850E-03   -0.21661E-03 19544   0.115E+00    0.623E-02
DAV:  22    -0.473807856718E+03   -0.68608E-04   -0.71125E-04 16072   0.432E-01    0.428E-02
DAV:  23    -0.473807921377E+03   -0.64659E-04   -0.19651E-04 13840   0.314E-01    0.229E-02
DAV:  24    -0.473807925876E+03   -0.44994E-05   -0.20564E-05  8456   0.187E-01
   1 F= -.47380793E+03 E0= -.47380793E+03  d E =-.565877E-25  mag=    -0.0001
```

Its density was then held while many empty bands were found on other meshes. ε₂ is the sum of the squared dipoles of all the vertical transitions at each energy, broadened by Gaussians of 0.1 eV, since tetrahedra need too much memory in so large a cell. This treats electrons and holes as independent, so it has no excitons, no local fields and no transitions that need a phonon. These are the optical run's main settings.

```
ENCUT = 600
NBANDS = 388
ISMEAR = 0
SIGMA = 0.1
ISPIN = 2
LDAU = True
LDAUL = -1 -1 -1 2
LDAUU = 0.0 0.0 0.0 3.3
METAGGA = R2SCAN
LUSE_VDW = True
BPARAM = 11.95
CPARAM = 0.0093
ICHARG = 11
LOPTICS = True
OMEGAMAX = 120
NEDOS = 12001
CSHIFT = 1e-06
```

#### Convergence

On the 3×3×1 mesh VASP's real part begins with the static tensor:

```
  frequency dependent      REAL DIELECTRIC FUNCTION (independent particle, no local field effects) density-density
     E(ev)        X           Y           Z
    0.000000    3.297657    3.290832    3.250471
```

On the 4×4×1 mesh VASP's real part begins with the static tensor:

```
  frequency dependent      REAL DIELECTRIC FUNCTION (independent particle, no local field effects) density-density
     E(ev)        X           Y           Z
    0.000000    3.293165    3.288404    3.250557
```

| Mesh | Distinct points | Bands | Complete to (eV) | Least direct gap (eV) | ε₁(0) along x | Along y | Along z | Mean |
| --- | --- | --- | --- | --- | --- | --- | --- | --- |
| 3×3×1 | 5 | 400 | 25.5 | 2.665 | 3.297 | 3.291 | 3.250 | 3.279 |
| 4×4×1 | 10 | 400 | 25.13 | 2.617 | 3.293 | 3.288 | 3.250 | 3.277 |

A run is complete up to its top band's lowest level, measured from the valence top. VASP rounds the number of bands up to suit its processors, so two meshes can have unlike numbers. The finer mesh is the one used from here on. As a check, the static limit was also summed directly from the dipoles at the mesh's points, as ε = 1 + (8π e²/V) Σ w r²/ΔE, where r² is the squared dipole as a mean over x, y and z, with e² = 14.400 eV Å, V = 565.70 Å³ and w each point's weight with its spins. That gives 3.277, against 3.277 from VASP. Up to 23 eV, where both runs are complete, this sum is 3.165 on the coarser mesh and 3.162 on the finer. The table shows how this sum and the oscillator strengths build up with the transitions' energy.

| Up to (eV) | ε₁(0) so far | Electrons' worth of strength |
| --- | --- | --- |
| 3 | 1.017 | 0.06 |
| 4 | 1.232 | 1.13 |
| 5 | 1.357 | 2.15 |
| 6 | 1.422 | 2.94 |
| 7 | 1.495 | 4.21 |
| 8 | 1.590 | 6.44 |
| 9 | 1.746 | 11.12 |
| 10 | 1.938 | 18.22 |
| 12 | 2.293 | 35.85 |
| 14 | 2.563 | 54.50 |
| 16 | 2.756 | 72.20 |
| 18 | 2.920 | 91.67 |
| 20 | 3.049 | 110.66 |
| 22 | 3.133 | 125.80 |
| 24 | 3.185 | 136.98 |
| 26 | 3.217 | 145.05 |
| 28 | 3.246 | 153.83 |
| 30 | 3.263 | 159.52 |
| all | 3.277 | 171.25 |

A complete set of bands would give about the cell's 442 electrons, so 271 are missing, all in transitions above 25.13 eV. One electron's strength at the energy ΔE adds (4π e² ħ²/mV)/ΔE² = 2.44 eV²/ΔE² to the static permittivity. So the permittivity here is too low, by at most 271 × 2.44/25.13² = 1.04, and by less as far as those transitions lie higher.

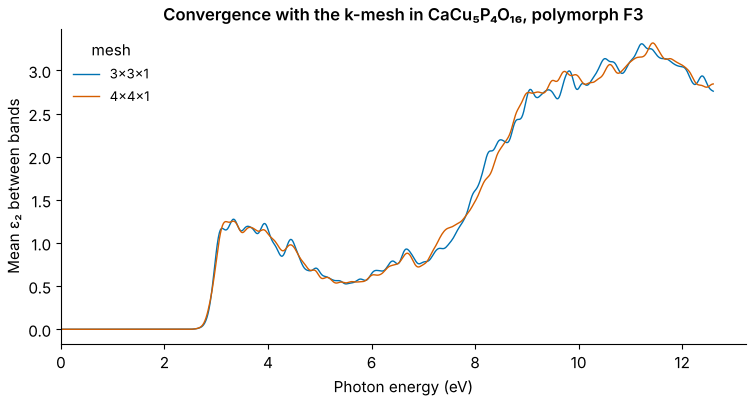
Ordering F3-1 (P-1). The mean ε₂ of transitions between bands on each k-mesh, as calculated, with no shift and no further smoothing.

#### The gap

The band edges were sought on the finer mesh and in a further run at the held density, at Γ and at the points where the band edges lay without a U. These are VASP's levels in eV round the gap, where the edges and the least direct gap lie.

```
 spin component 1
 k-point     1 :       0.5000    0.5000    0.0000
  band No.  band energies     occupation
    220       3.7362      1.00000
    221       3.9672      1.00000
    222       6.5843      0.00000
    223       6.6530      0.00000
 spin component 2
 k-point     9 :       0.2500    0.5000    0.0000
  band No.  band energies     occupation
    220       3.6298      1.00000
    221       3.7625      1.00000
    222       6.4985      0.00000
    223       6.6297      0.00000
```

So r²SCAN+rVV10+U has the valence top at (0.5, 0.5, 0), spin 1 and the conduction bottom at (0.25, 0.5, 0), spin 2, and its gap is 6.4985 − 3.9672 = 2.531 eV. The least direct gap is 2.617 eV, at (0.5, 0.5, 0), spin 1.

A semilocal functional tends to make gaps too narrow, so the levels were calculated again in the hybrid HSE06, with no U. A gap needs fewer k-points than a spectrum does. It was run at 500 eV on a 3×2×1 mesh, with the points where the band edges lay without a U added at no weight where the mesh lacks them. r²SCAN+U was run first with the same settings and no rVV10, to give the starting orbitals and a gap to compare with.

```
 spin component 1
 k-point     1 :       0.0000    0.0000    0.0000
  band No.  band energies     occupation
    220       3.5976      1.00000
    221       3.9224      1.00000
    222       6.6212      0.00000
    223       6.6253      0.00000
 k-point     2 :       0.3333    0.0000    0.0000
  band No.  band energies     occupation
    220       3.6830      1.00000
    221       3.8403      1.00000
    222       6.6422      0.00000
    223       6.6597      0.00000
 k-point     3 :       0.0000    0.5000    0.0000
  band No.  band energies     occupation
    220       3.5468      1.00000
    221       3.7476      1.00000
    222       6.6133      0.00000
    223       6.6283      0.00000
 k-point     4 :       0.3333    0.5000    0.0000
  band No.  band energies     occupation
    220       3.6877      1.00000
    221       3.8938      1.00000
    222       6.5945      0.00000
    223       6.6400      0.00000
 k-point     5 :      -0.4000    0.2000    0.0000
  band No.  band energies     occupation
    220       3.6961      1.00000
    221       3.8727      1.00000
    222       6.6272      0.00000
    223       6.6723      0.00000
 spin component 2
 k-point     1 :       0.0000    0.0000    0.0000
  band No.  band energies     occupation
    220       3.6601      1.00000
    221       3.6836      1.00000
    222       6.5117      0.00000
    223       6.6644      0.00000
 k-point     2 :       0.3333    0.0000    0.0000
  band No.  band energies     occupation
    220       3.6665      1.00000
    221       3.7276      1.00000
    222       6.5650      0.00000
    223       6.6644      0.00000
 k-point     3 :       0.0000    0.5000    0.0000
  band No.  band energies     occupation
    220       3.6335      1.00000
    221       3.6662      1.00000
    222       6.5144      0.00000
    223       6.6425      0.00000
 k-point     4 :       0.3333    0.5000    0.0000
  band No.  band energies     occupation
    220       3.6862      1.00000
    221       3.8086      1.00000
    222       6.5013      0.00000
    223       6.6156      0.00000
 k-point     5 :      -0.4000    0.2000    0.0000
  band No.  band energies     occupation
    220       3.6819      1.00000
    221       3.7704      1.00000
    222       6.5508      0.00000
    223       6.6311      0.00000
```

Its gap is 6.5013 − 3.9224 = 2.579 eV, and its least direct gap among these few points 2.693 eV. The hybrid then took these settings and cycles.

```
ENCUT = 500
NBANDS = 240
ISPIN = 2
GGA = PE
LHFCALC = True
HFSCREEN = 0.20787
PRECFOCK = Fast
```

```
       N       E                     dE             d eps       ncg     rms          rms(c)
DAV:   1    -0.427280400733E+03   -0.42728E+03   -0.52055E+00  8624   0.288E+01    0.216E+00
DAV:   2    -0.427297721107E+03   -0.17320E-01   -0.47424E-01  9440   0.114E+01    0.203E+00
DAV:   3    -0.427291339069E+03    0.63820E-02   -0.13941E-01  9152   0.616E+00    0.169E+00
DAV:   4    -0.427293671360E+03   -0.23323E-02   -0.22726E-02  7584   0.160E+00    0.130E+00
DAV:   5    -0.427293438668E+03    0.23269E-03   -0.29741E-03  3568   0.929E-01    0.982E-01
DAV:   6    -0.427293173878E+03    0.26479E-03   -0.19394E-03  3040   0.650E-01    0.740E-01
DAV:   7    -0.427293047329E+03    0.12655E-03   -0.13794E-03  2880   0.519E-01
   1 F= -.42729305E+03 E0= -.42729305E+03  d E =-.675255E-27  mag=     0.0000
```

These are its levels at every point that was run.

```
 spin component 1
 k-point     1 :       0.0000    0.0000    0.0000
  band No.  band energies     occupation
    220       2.8134      1.00000
    221       3.1761      1.00000
    222       6.9976      0.00000
    223       6.9988      0.00000
 k-point     2 :       0.3333    0.0000    0.0000
  band No.  band energies     occupation
    220       2.9255      1.00000
    221       3.1090      1.00000
    222       7.0277      0.00000
    223       7.0389      0.00000
 k-point     3 :       0.0000    0.5000    0.0000
  band No.  band energies     occupation
    220       2.7714      1.00000
    221       3.0050      1.00000
    222       6.9931      0.00000
    223       7.0026      0.00000
 k-point     4 :       0.3333    0.5000    0.0000
  band No.  band energies     occupation
    220       2.8722      1.00000
    221       3.1519      1.00000
    222       6.9927      0.00000
    223       7.0157      0.00000
 k-point     5 :      -0.4000    0.2000    0.0000
  band No.  band energies     occupation
    220       2.9425      1.00000
    221       3.1343      1.00000
    222       7.0180      0.00000
    223       7.0489      0.00000
 spin component 2
 k-point     1 :       0.0000    0.0000    0.0000
  band No.  band energies     occupation
    220       2.8859      1.00000
    221       2.8897      1.00000
    222       6.8636      0.00000
    223       7.0443      0.00000
 k-point     2 :       0.3333    0.0000    0.0000
  band No.  band energies     occupation
    220       2.9004      1.00000
    221       2.9454      1.00000
    222       6.9230      0.00000
    223       7.0642      0.00000
 k-point     3 :       0.0000    0.5000    0.0000
  band No.  band energies     occupation
    220       2.8586      1.00000
    221       2.8813      1.00000
    222       6.8686      0.00000
    223       7.0350      0.00000
 k-point     4 :       0.3333    0.5000    0.0000
  band No.  band energies     occupation
    220       2.8821      1.00000
    221       3.0102      1.00000
    222       6.8562      0.00000
    223       7.0263      0.00000
 k-point     5 :      -0.4000    0.2000    0.0000
  band No.  band energies     occupation
    220       2.9154      1.00000
    221       2.9557      1.00000
    222       6.9073      0.00000
    223       7.0282      0.00000
```

The valence top lies at Γ in spin 1 and the conduction bottom at (0.333, 0.5, 0) in spin 2, so the gap is 6.8562 − 3.1761 = 3.680 eV. Among these points the least direct gap is 3.821 eV, at Γ. At the same settings the hybrid thus changes the gap by +1.101 eV. Those settings, with no rVV10, a lower cutoff and fewer points, take the gap from r²SCAN+rVV10+U's 2.531 to 2.579 eV, which no error bar here covers. Against the gap of the spectrum's own bands, HSE06's lies 3.6801 − 2.5313 = 1.1488 eV higher. Moving all their empty levels up by that puts their least direct gap at 2.617 + 1.149 = 3.77 eV.

These are the gaps within each spin, from the levels of those two runs.

| Spin | r²SCAN+U (eV) | HSE06 (eV) | Change |
| --- | --- | --- | --- |
| 1 | 2.672 | 3.817 | +1.145 |
| 2 | 2.693 | 3.846 | +1.153 |

For an error bar both were run again on a 2×2×1 mesh. First r²SCAN+U, then HSE06:

```
 spin component 1
 k-point     4 :       0.5000    0.5000    0.0000
  band No.  band energies     occupation
    220       3.7476      1.00000
    221       3.9772      1.00000
    222       6.5909      0.00000
    223       6.6575      0.00000
 spin component 2
 k-point     4 :       0.5000    0.5000    0.0000
  band No.  band energies     occupation
    220       3.7183      1.00000
    221       3.8567      1.00000
    222       6.5095      0.00000
    223       6.5952      0.00000
```

```
 spin component 1
 k-point     4 :       0.5000    0.5000    0.0000
  band No.  band energies     occupation
    220       2.9488      1.00000
    221       3.2273      1.00000
    222       6.9946      0.00000
    223       7.0339      0.00000
 spin component 2
 k-point     1 :       0.0000    0.0000    0.0000
  band No.  band energies     occupation
    220       2.8857      1.00000
    221       2.8895      1.00000
    222       6.8639      0.00000
    223       7.0451      0.00000
```

Here the gaps are 6.5095 − 3.9772 = 2.532 eV and 6.8639 − 3.2273 = 3.637 eV, so the hybrid's change is +1.104 eV. HSE06's gaps on the two meshes differ by |3.6801 − 3.6366| = 0.0435 eV.

Spin–orbit coupling was left out, since without a U no p, d or f shell of arsenic or a heavier element makes up 5% of either band edge.

#### Which transitions are allowed

A transition's oscillator strength along an axis is f = ΔE |r|² / (ħ²/2m), with r the dipole between its two states, read from VASP's file WAVEDER. It is added up over degenerate levels, for one spin. ħ²/2m is 3.810 eV Å². Here and below, physical constants are CODATA's. V1 is the highest filled band and C1 the lowest empty one. Here a transition counts as allowed if f reaches 0.05 along some axis, as forbidden if it stays under 0.001, and as weak in between. These are the lowest at the points of the further run, among those from at most the 11 highest filled bands to at most the 7 lowest empty ones, with r²SCAN+rVV10+U's own energies.

At (0.5, 0.5, 0):

| ΔE (eV) | Spin | From | To | r² along x, y, z (Å²) | f along x | f along y | f along z | Kind |
| --- | --- | --- | --- | --- | --- | --- | --- | --- |
| 2.617 | 1 | V1 (O p 76% and Cu d 21%) | C1 (Cu d 80% and O p 15%) | 0.0002, 0.0003, 0.0017 | 0.0001 | 0.0002 | 0.0011 | weak |
| 2.659 | 2 | V1 (O p 81% and Cu d 17%) | C1 (Cu d 82% and O p 13%) | 0.0012, 0.0007, 0.0013 | 0.0009 | 0.0005 | 0.0009 | forbidden |
| 2.686 | 1 | V1 (O p 76% and Cu d 21%) | C2 (Cu d 82% and O p 14%) | 0.0000, 0.0000, 0.0000 | 0.0000 | 0.0000 | 0.0000 | forbidden |
| 2.741 | 1 | V1 (O p 76% and Cu d 21%) | C3 (Cu d 80% and O p 16%) | 0.0000, 0.0010, 0.0085 | 0.0000 | 0.0007 | 0.0061 | weak |
| 2.745 | 2 | V1 (O p 81% and Cu d 17%) | C2 (Cu d 80% and O p 15%) | 0.0000, 0.0000, 0.0000 | 0.0000 | 0.0000 | 0.0000 | forbidden |
| 2.797 | 2 | V2 (O p 80% and Cu d 18%) | C1 (Cu d 82% and O p 13%) | 0.0081, 0.0028, 0.0097 | 0.0059 | 0.0021 | 0.0071 | weak |
| 2.804 | 2 | V1 (O p 81% and Cu d 17%) | C3 (Cu d 78% and O p 18%) | 0.0065, 0.0009, 0.0001 | 0.0048 | 0.0006 | 0.0001 | weak |
| 2.815 | 2 | V3 (O p 65% and Cu d 33%) | C1 (Cu d 82% and O p 13%) | 0.0000, 0.0000, 0.0000 | 0.0000 | 0.0000 | 0.0000 | forbidden |
| 2.843 | 2 | V1 (O p 81% and Cu d 17%) | C4 (Cu d 79% and O p 17%) | 0.0000, 0.0000, 0.0000 | 0.0000 | 0.0000 | 0.0000 | forbidden |
| 2.848 | 1 | V2 (O p 85% and Cu d 13%) | C1 (Cu d 80% and O p 15%) | 0.0021, 0.0026, 0.0006 | 0.0015 | 0.0020 | 0.0005 | weak |
| 2.883 | 2 | V2 (O p 80% and Cu d 18%) | C2 (Cu d 80% and O p 15%) | 0.0000, 0.0000, 0.0000 | 0.0000 | 0.0000 | 0.0000 | forbidden |
| 2.893 | 1 | V1 (O p 76% and Cu d 21%) | C4 (Cu d 79% and O p 17%) | 0.0000, 0.0000, 0.0000 | 0.0000 | 0.0000 | 0.0000 | forbidden |

At Γ:

| ΔE (eV) | Spin | From | To | r² along x, y, z (Å²) | f along x | f along y | f along z | Kind |
| --- | --- | --- | --- | --- | --- | --- | --- | --- |
| 2.699 | 1 | V1 (O p 79% and Cu d 19%) | C1 (Cu d 80% and O p 14%) | 0.0000, 0.0000, 0.0000 | 0.0000 | 0.0000 | 0.0000 | forbidden |
| 2.703 | 1 | V1 (O p 79% and Cu d 19%) | C2 (Cu d 80% and O p 15%) | 0.0007, 0.0007, 0.0107 | 0.0005 | 0.0005 | 0.0076 | weak |
| 2.829 | 2 | V1 (O p 77% and Cu d 21%) | C1 (Cu d 80% and O p 14%) | 0.0001, 0.0000, 0.0002 | 0.0001 | 0.0000 | 0.0002 | forbidden |
| 2.856 | 2 | V2 (O p 81% and Cu d 16%) | C1 (Cu d 80% and O p 14%) | 0.0000, 0.0000, 0.0000 | 0.0000 | 0.0000 | 0.0000 | forbidden |
| 2.868 | 2 | V3 (O p 72% and Cu d 25%) | C1 (Cu d 80% and O p 14%) | 0.0106, 0.0051, 0.0141 | 0.0080 | 0.0038 | 0.0106 | weak |
| 2.905 | 2 | V4 (O p 76% and Cu d 22%) | C1 (Cu d 80% and O p 14%) | 0.0365, 0.0313, 0.0400 | 0.0278 | 0.0238 | 0.0305 | weak |
| 2.906 | 1 | V1 (O p 79% and Cu d 19%) | C3 (Cu d 78% and O p 19%) | 0.0000, 0.0000, 0.0000 | 0.0000 | 0.0000 | 0.0000 | forbidden |
| 2.934 | 1 | V1 (O p 79% and Cu d 19%) | C4 (Cu d 79% and O p 17%) | 0.0038, 0.0014, 0.0433 | 0.0029 | 0.0010 | 0.0334 | weak |
| 2.948 | 1 | V1 (O p 79% and Cu d 19%) | C5 (Cu d 78% and O p 18%) | 0.0000, 0.0000, 0.0000 | 0.0000 | 0.0000 | 0.0000 | forbidden |
| 2.982 | 2 | V1 (O p 77% and Cu d 21%) | C2 (Cu d 80% and O p 16%) | 0.0000, 0.0000, 0.0000 | 0.0000 | 0.0000 | 0.0000 | forbidden |
| 2.992 | 2 | V5 (O p 77% and Cu d 21%) | C1 (Cu d 80% and O p 14%) | 0.0000, 0.0000, 0.0000 | 0.0000 | 0.0000 | 0.0000 | forbidden |
| 3.009 | 2 | V2 (O p 81% and Cu d 16%) | C2 (Cu d 80% and O p 16%) | 0.0165, 0.0007, 0.0022 | 0.0131 | 0.0006 | 0.0017 | weak |

At (-0.4, 0.2, 0):

| ΔE (eV) | Spin | From | To | r² along x, y, z (Å²) | f along x | f along y | f along z | Kind |
| --- | --- | --- | --- | --- | --- | --- | --- | --- |
| 2.757 | 1 | V1 (O p 75% and Cu d 22%) | C1 (Cu d 80% and O p 15%) | 0.0003, 0.0002, 0.0059 | 0.0002 | 0.0002 | 0.0043 | weak |
| 2.784 | 2 | V1 (O p 88% and Cu d 11%) | C1 (Cu d 81% and O p 14%) | 0.0010, 0.0004, 0.0008 | 0.0008 | 0.0003 | 0.0006 | forbidden |
| 2.802 | 1 | V1 (O p 75% and Cu d 22%) | C2 (Cu d 81% and O p 14%) | 0.0014, 0.0006, 0.0046 | 0.0010 | 0.0004 | 0.0034 | weak |
| 2.852 | 1 | V1 (O p 75% and Cu d 22%) | C3 (Cu d 79% and O p 17%) | 0.0008, 0.0007, 0.0133 | 0.0006 | 0.0006 | 0.0099 | weak |
| 2.865 | 2 | V1 (O p 88% and Cu d 11%) | C2 (Cu d 80% and O p 16%) | 0.0000, 0.0002, 0.0000 | 0.0000 | 0.0002 | 0.0000 | forbidden |
| 2.874 | 2 | V2 (O p 76% and Cu d 22%) | C1 (Cu d 81% and O p 14%) | 0.0014, 0.0006, 0.0000 | 0.0010 | 0.0005 | 0.0000 | weak |
| 2.902 | 2 | V3 (O p 61% and Cu d 37%) | C1 (Cu d 81% and O p 14%) | 0.0339, 0.0082, 0.0304 | 0.0258 | 0.0063 | 0.0232 | weak |
| 2.920 | 2 | V1 (O p 88% and Cu d 11%) | C3 (Cu d 78% and O p 18%) | 0.0048, 0.0003, 0.0006 | 0.0037 | 0.0002 | 0.0004 | weak |
| 2.922 | 2 | V4 (O p 78% and Cu d 20%) | C1 (Cu d 81% and O p 14%) | 0.0130, 0.0033, 0.0086 | 0.0100 | 0.0025 | 0.0066 | weak |
| 2.939 | 1 | V2+3 (O p 68% and Cu d 30%) | C1 (Cu d 80% and O p 15%) | 0.0213, 0.0030, 0.0148 | 0.0164 | 0.0023 | 0.0114 | weak |
| 2.955 | 2 | V2 (O p 76% and Cu d 22%) | C2 (Cu d 80% and O p 16%) | 0.0461, 0.0026, 0.0098 | 0.0358 | 0.0021 | 0.0076 | weak |
| 2.956 | 2 | V1 (O p 88% and Cu d 11%) | C4 (Cu d 79% and O p 18%) | 0.0003, 0.0001, 0.0001 | 0.0002 | 0.0001 | 0.0001 | forbidden |

The lowest transition, at (0.5, 0.5, 0), goes from O p 76% and Cu d 21% to Cu d 80% and O p 15%. It is weak, with f = 0.001 along z. The lowest allowed one at the points listed lies 0.438 eV higher, at Γ.

#### The spectrum

These are rows of VASP's imaginary part, every 0.1 eV and then every 0.5, on the 4×4×1 mesh, from just under the gap, before any shift.

```
  frequency dependent IMAGINARY DIELECTRIC FUNCTION (independent particle, no local field effects) density-density
     E(ev)      X         Y         Z
    2.400000    0.000001    0.000003    0.000024
    2.500000    0.000073    0.000123    0.001177
    2.600000    0.001053    0.001265    0.013132
    2.700000    0.015352    0.008734    0.056781
    2.800000    0.120783    0.072113    0.182206
    2.900000    0.382685    0.322345    0.444539
    3.000000    0.824455    0.779659    0.768595
    3.100000    1.229960    1.207424    1.011358
    3.200000    1.355611    1.341585    1.049828
    3.300000    1.328905    1.322548    1.126098
    3.400000    1.144707    1.287128    1.217328
    3.500000    1.058928    1.136486    1.149003
    3.600000    1.126069    1.213708    1.175579
    3.700000    1.179026    1.249069    1.103915
    3.800000    1.055459    1.174030    1.192694
    3.900000    0.912320    1.218700    1.314154
    4.000000    0.953890    1.204791    1.159403
    4.100000    0.995860    1.015597    1.122679
    4.200000    1.011739    0.870245    1.005443
    4.300000    0.990977    0.783089    0.973514
    4.400000    0.999257    0.810994    1.106019
    4.500000    0.994687    0.782438    1.069492
    4.600000    0.886869    0.743504    0.920216
    4.700000    0.697829    0.683401    0.901589
    4.800000    0.634311    0.600356    0.819825
    4.900000    0.687292    0.539681    0.823066
    5.000000    0.608752    0.491812    0.742899
    5.100000    0.610704    0.511843    0.668946
    5.200000    0.586872    0.537655    0.625674
    5.300000    0.524940    0.569316    0.512071
    5.400000    0.538240    0.620046    0.487857
    5.500000    0.521315    0.605424    0.489071
    5.600000    0.598343    0.589126    0.460714
    5.700000    0.641265    0.574404    0.437395
    5.800000    0.621245    0.597707    0.432225
    5.900000    0.693630    0.573582    0.441353
    6.000000    0.808219    0.619410    0.454934
    6.100000    0.721896    0.648701    0.502800
    6.200000    0.631051    0.709548    0.595983
    6.300000    0.608701    0.816882    0.704280
    6.400000    0.715901    0.791029    0.713067
    6.500000    0.774906    0.771532    0.738346
    6.600000    0.852134    0.794397    0.852541
    6.700000    0.928128    0.880670    0.818067
    6.800000    0.787708    0.855504    0.748819
    6.900000    0.682407    0.811922    0.674717
    7.000000    0.717986    0.839391    0.679154
    7.100000    0.808345    0.878655    0.740563
    7.200000    0.873910    1.029744    0.877953
    7.300000    0.879589    1.130290    1.101675
    7.400000    0.816055    1.294239    1.288877
    7.500000    0.896774    1.332604    1.302541
    7.600000    1.026689    1.228631    1.376439
    7.700000    1.039717    1.192651    1.493111
    7.800000    1.114387    1.346155    1.428538
    7.900000    1.247996    1.472158    1.413549
    8.000000    1.378423    1.595870    1.445199
    8.100000    1.542486    1.770657    1.511050
    8.200000    1.689859    1.942363    1.569457
    8.300000    1.814992    1.949279    1.656960
    8.400000    2.124605    2.052509    1.789889
    8.500000    2.303794    2.135456    1.863470
    8.600000    2.270595    2.243086    2.034919
    8.700000    2.239467    2.356757    2.344730
    8.800000    2.393446    2.548259    2.602461
    8.900000    2.641215    2.630283    2.633141
    9.000000    2.702634    2.707940    2.793500
    9.100000    2.606057    2.808437    2.780261
    9.200000    2.655610    2.913730    2.690968
    9.300000    2.693564    2.925111    2.613034
    9.400000    2.701573    3.055815    2.626905
    9.500000    2.847641    3.083480    2.718339
    9.600000    2.870176    3.062447    2.701846
    9.700000    2.831772    3.202639    2.936416
    9.800000    2.698946    3.146893    3.018270
    9.900000    2.735598    3.152278    2.948712
   10.000000    2.768913    3.083317    2.936471
   10.100000    2.753600    2.917383    2.844615
   10.200000    2.838362    2.931668    2.776645
   10.300000    2.936891    2.915404    2.749242
   10.400000    3.133480    2.935716    2.680874
   10.500000    3.296863    3.026521    2.642066
   10.600000    3.508793    3.092696    2.594108
   10.700000    3.441699    2.981888    2.571000
   10.800000    3.379467    2.951139    2.619137
   10.900000    3.397303    3.053545    2.662579
   11.000000    3.436059    3.143780    2.693222
   11.100000    3.498350    3.207357    2.722952
   11.200000    3.520824    3.207439    2.760819
   11.300000    3.504913    3.199287    2.887131
   11.400000    3.595845    3.300902    3.001582
   11.500000    3.589399    3.237551    3.014864
   11.600000    3.339939    3.118750    3.088869
   11.700000    3.319557    3.058521    2.995903
   11.800000    3.358831    3.139888    2.885503
   11.900000    3.340818    3.080225    2.873117
   12.000000    3.334261    2.967375    2.902991
   12.100000    3.231947    2.981533    2.822740
   12.200000    3.126497    2.919504    2.703857
   12.300000    3.123618    2.765498    2.612187
   12.400000    3.150784    2.775975    2.542794
   12.500000    3.191506    2.793689    2.458623
   12.600000    3.220327    2.801283    2.523434
   13.000000    2.969983    2.685935    2.685824
   13.500000    2.747136    2.621518    2.650982
   14.000000    2.483615    2.198878    2.503533
   14.500000    2.285386    2.130677    2.456426
   15.000000    2.255823    2.141611    2.356189
   15.500000    2.178749    2.093075    2.265898
   16.000000    2.209692    1.907192    2.237997
   16.500000    2.166828    2.027379    2.360417
   17.000000    2.238257    2.165366    2.350401
   17.500000    2.183396    2.302069    2.253631
   18.000000    1.938149    2.228896    2.097426
   18.500000    1.966542    2.205908    2.121544
   19.000000    1.744306    2.126281    1.923679
   19.500000    1.671621    1.849720    1.777820
   20.000000    1.541174    1.769452    1.590083
   20.500000    1.441429    1.527374    1.464138
   21.000000    1.402858    1.363821    1.432735
   21.500000    1.275173    1.221539    1.253870
   22.000000    1.153859    1.096169    1.200865
   22.500000    1.063961    0.978624    1.017825
   23.000000    0.955994    0.898424    0.890197
   23.500000    0.825639    0.797546    0.868481
```

Every transition under 30 eV was moved up by the 1.149 eV that brings the gap to HSE06's, with its dipole kept, and ε₁ was found again. That takes the mean static permittivity from 3.28 to 3.02, with principal values from 2.97 to 3.08.

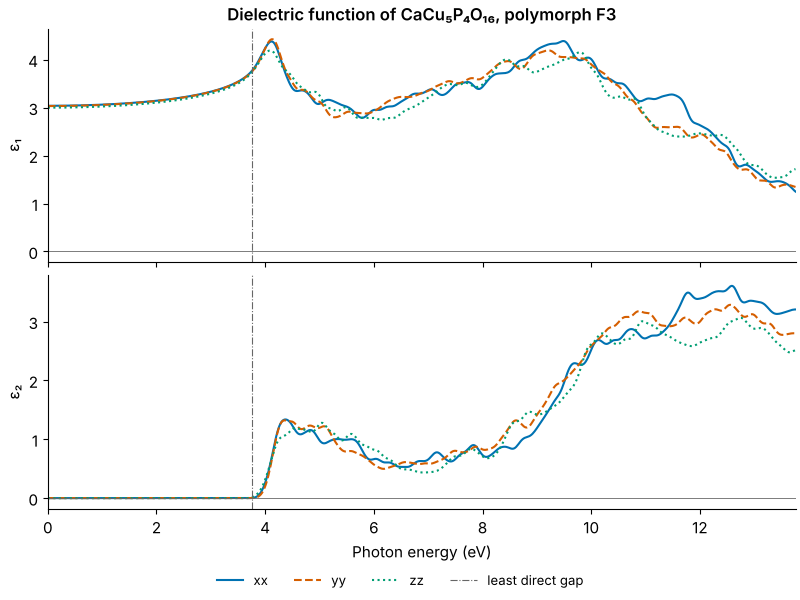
Ordering F3-1 (P-1). The real (top) and imaginary (bottom) diagonal parts of the dielectric tensor from independent transitions in r²SCAN+rVV10+U, moved up by 1.15 eV to HSE06's gap, smoothed by 0.05 eV.

The table gives the tensor that results, in the axes above, each value as a mean over 0.02 eV. The complex index is n + ik = √ε, the absorption coefficient is α = 4πk/λ, and the reflectance face on is |(√ε − 1)/(√ε + 1)|². In the table n, k and α are those of the mean of the tensor's diagonal, and R is the mean over its three principal polarisations.

| Energy (eV) | ε₁ xx | ε₁ yy | ε₁ zz | ε₁ xy | ε₁ xz | ε₁ yz | ε₂ xx | ε₂ yy | ε₂ zz | ε₂ xy | ε₂ xz | ε₂ yz | n | k | α (1/µm) | R (%) |
| --- | --- | --- | --- | --- | --- | --- | --- | --- | --- | --- | --- | --- | --- | --- | --- | --- |
| 0.0 | 3.04 | 3.03 | 3.00 | 0.05 | -0.02 | 0.01 | 0.00 | 0.00 | 0.00 | 0.00 | 0.00 | 0.00 | 1.738 | 0.000 | 0.00 | 7.3 |
| 0.5 | 3.04 | 3.04 | 3.00 | 0.05 | -0.02 | 0.01 | 0.00 | 0.00 | 0.00 | 0.00 | 0.00 | 0.00 | 1.740 | 0.000 | 0.00 | 7.3 |
| 1.0 | 3.06 | 3.05 | 3.02 | 0.05 | -0.03 | 0.01 | 0.00 | 0.00 | 0.00 | 0.00 | 0.00 | 0.00 | 1.745 | 0.000 | 0.00 | 7.4 |
| 1.5 | 3.09 | 3.09 | 3.05 | 0.05 | -0.03 | 0.01 | 0.00 | 0.00 | 0.00 | 0.00 | 0.00 | 0.00 | 1.754 | 0.000 | 0.00 | 7.5 |
| 2.0 | 3.14 | 3.14 | 3.10 | 0.06 | -0.03 | 0.01 | 0.00 | 0.00 | 0.00 | 0.00 | 0.00 | 0.00 | 1.768 | 0.000 | 0.00 | 7.7 |
| 2.5 | 3.22 | 3.21 | 3.18 | 0.07 | -0.03 | 0.01 | 0.00 | 0.00 | 0.00 | 0.00 | 0.00 | 0.00 | 1.789 | 0.000 | 0.00 | 8.0 |
| 2.8 | 3.28 | 3.27 | 3.24 | 0.08 | -0.04 | 0.00 | 0.00 | 0.00 | 0.00 | 0.00 | 0.00 | 0.00 | 1.806 | 0.000 | 0.00 | 8.3 |
| 2.9 | 3.30 | 3.30 | 3.26 | 0.09 | -0.04 | 0.00 | 0.00 | 0.00 | 0.00 | 0.00 | 0.00 | 0.00 | 1.813 | 0.000 | 0.00 | 8.4 |
| 3.0 | 3.33 | 3.33 | 3.29 | 0.09 | -0.04 | 0.00 | 0.00 | 0.00 | 0.00 | 0.00 | 0.00 | 0.00 | 1.821 | 0.000 | 0.00 | 8.5 |
| 3.1 | 3.36 | 3.36 | 3.32 | 0.10 | -0.04 | 0.00 | 0.00 | 0.00 | 0.00 | 0.00 | 0.00 | 0.00 | 1.829 | 0.000 | 0.00 | 8.6 |
| 3.2 | 3.40 | 3.39 | 3.36 | 0.11 | -0.04 | 0.00 | 0.00 | 0.00 | 0.00 | 0.00 | 0.00 | 0.00 | 1.839 | 0.000 | 0.00 | 8.7 |
| 3.3 | 3.44 | 3.43 | 3.40 | 0.11 | -0.05 | 0.00 | 0.00 | 0.00 | 0.00 | 0.00 | 0.00 | 0.00 | 1.850 | 0.000 | 0.00 | 8.9 |
| 3.4 | 3.48 | 3.48 | 3.44 | 0.12 | -0.05 | 0.00 | 0.00 | 0.00 | 0.00 | 0.00 | 0.00 | 0.00 | 1.862 | 0.000 | 0.00 | 9.1 |
| 3.5 | 3.54 | 3.53 | 3.50 | 0.14 | -0.05 | 0.00 | 0.00 | 0.00 | 0.00 | 0.00 | 0.00 | 0.00 | 1.877 | 0.000 | 0.00 | 9.3 |
| 3.6 | 3.61 | 3.60 | 3.57 | 0.15 | -0.06 | -0.01 | 0.00 | 0.00 | 0.00 | 0.00 | 0.00 | 0.00 | 1.895 | 0.000 | 0.00 | 9.6 |
| 3.7 | 3.69 | 3.68 | 3.66 | 0.17 | -0.07 | -0.01 | 0.00 | 0.00 | 0.00 | 0.00 | 0.00 | 0.00 | 1.918 | 0.000 | 0.00 | 9.9 |
| 3.8 | 3.82 | 3.80 | 3.79 | 0.20 | -0.08 | -0.02 | 0.00 | 0.00 | 0.03 | 0.00 | 0.00 | 0.00 | 1.950 | 0.003 | 0.13 | 10.4 |
| 3.9 | 4.02 | 3.98 | 3.96 | 0.24 | -0.11 | -0.05 | 0.05 | 0.03 | 0.10 | 0.00 | -0.01 | 0.01 | 1.997 | 0.016 | 0.61 | 11.1 |
| 4.0 | 4.25 | 4.24 | 4.14 | 0.32 | -0.13 | -0.09 | 0.24 | 0.17 | 0.30 | 0.03 | -0.05 | -0.04 | 2.052 | 0.059 | 2.37 | 11.9 |
| 4.1 | 4.41 | 4.45 | 4.21 | 0.40 | -0.12 | -0.06 | 0.59 | 0.53 | 0.60 | 0.15 | -0.13 | -0.14 | 2.091 | 0.137 | 5.69 | 12.6 |
| 4.2 | 4.31 | 4.38 | 4.10 | 0.35 | -0.04 | 0.06 | 1.06 | 1.03 | 0.93 | 0.35 | -0.14 | -0.14 | 2.079 | 0.243 | 10.33 | 12.8 |
| 4.3 | 3.95 | 4.00 | 3.86 | 0.16 | -0.03 | 0.08 | 1.33 | 1.33 | 1.05 | 0.38 | -0.13 | -0.08 | 2.007 | 0.308 | 13.42 | 12.2 |
| 4.4 | 3.63 | 3.70 | 3.76 | 0.14 | 0.04 | 0.11 | 1.34 | 1.31 | 1.07 | 0.31 | -0.14 | -0.06 | 1.948 | 0.318 | 14.20 | 11.4 |
| 4.5 | 3.38 | 3.53 | 3.65 | 0.10 | 0.06 | 0.10 | 1.24 | 1.32 | 1.19 | 0.40 | -0.06 | 0.02 | 1.904 | 0.328 | 14.96 | 10.9 |
| 4.6 | 3.34 | 3.35 | 3.46 | -0.05 | 0.02 | 0.02 | 1.08 | 1.20 | 1.18 | 0.35 | -0.04 | 0.01 | 1.865 | 0.309 | 14.43 | 10.3 |
| 4.7 | 3.37 | 3.39 | 3.41 | -0.03 | 0.01 | 0.06 | 1.09 | 1.16 | 1.16 | 0.20 | -0.06 | -0.04 | 1.866 | 0.305 | 14.54 | 10.2 |
| 4.8 | 3.29 | 3.30 | 3.30 | 0.04 | 0.03 | 0.07 | 1.16 | 1.25 | 1.14 | 0.22 | -0.05 | 0.02 | 1.844 | 0.320 | 15.58 | 10.0 |
| 4.9 | 3.11 | 3.16 | 3.34 | 0.05 | 0.01 | 0.03 | 1.14 | 1.21 | 1.12 | 0.24 | -0.03 | 0.01 | 1.818 | 0.318 | 15.80 | 9.6 |
| 5.0 | 3.06 | 3.14 | 3.28 | 0.06 | 0.01 | 0.02 | 0.96 | 1.18 | 1.28 | 0.28 | -0.05 | 0.03 | 1.805 | 0.316 | 16.02 | 9.4 |
| 5.1 | 3.15 | 3.00 | 3.02 | 0.05 | 0.02 | -0.06 | 0.92 | 1.25 | 1.26 | 0.32 | -0.04 | -0.05 | 1.778 | 0.321 | 16.60 | 9.1 |
| 5.2 | 3.16 | 2.81 | 2.99 | 0.01 | 0.01 | 0.06 | 0.98 | 1.11 | 1.12 | 0.40 | -0.06 | -0.17 | 1.755 | 0.305 | 16.07 | 8.8 |
| 5.3 | 3.11 | 2.79 | 2.92 | -0.11 | 0.10 | 0.22 | 1.00 | 0.94 | 1.08 | 0.44 | -0.07 | -0.08 | 1.739 | 0.290 | 15.57 | 8.5 |
| 5.4 | 3.05 | 2.83 | 2.96 | -0.23 | 0.09 | 0.20 | 1.00 | 0.82 | 0.95 | 0.38 | 0.07 | 0.08 | 1.737 | 0.265 | 14.52 | 8.2 |
| 5.5 | 3.03 | 2.92 | 3.03 | -0.27 | -0.02 | 0.12 | 0.99 | 0.78 | 1.04 | 0.30 | 0.06 | 0.12 | 1.751 | 0.268 | 14.93 | 8.4 |
| 5.6 | 2.96 | 2.90 | 2.89 | -0.28 | -0.02 | 0.06 | 1.01 | 0.81 | 1.11 | 0.20 | 0.02 | 0.13 | 1.731 | 0.282 | 16.02 | 8.2 |
| 5.7 | 2.83 | 2.89 | 2.76 | -0.22 | -0.04 | 0.01 | 0.96 | 0.75 | 0.99 | 0.17 | 0.01 | 0.11 | 1.701 | 0.265 | 15.30 | 7.7 |
| 5.8 | 2.77 | 2.88 | 2.81 | -0.24 | -0.04 | -0.01 | 0.78 | 0.72 | 0.89 | 0.18 | -0.03 | 0.08 | 1.695 | 0.236 | 13.85 | 7.4 |
| 5.9 | 2.87 | 2.87 | 2.77 | -0.27 | -0.01 | -0.01 | 0.64 | 0.65 | 0.87 | 0.15 | -0.01 | 0.05 | 1.698 | 0.212 | 12.69 | 7.3 |
| 6.0 | 2.97 | 2.92 | 2.80 | -0.27 | -0.04 | 0.00 | 0.67 | 0.57 | 0.82 | 0.13 | 0.01 | 0.04 | 1.713 | 0.200 | 12.13 | 7.5 |
| 6.1 | 2.94 | 2.98 | 2.74 | -0.33 | -0.06 | 0.01 | 0.65 | 0.51 | 0.80 | 0.08 | -0.04 | 0.03 | 1.710 | 0.192 | 11.84 | 7.4 |
| 6.2 | 3.00 | 3.09 | 2.76 | -0.31 | -0.02 | 0.02 | 0.59 | 0.49 | 0.68 | -0.04 | -0.07 | 0.06 | 1.726 | 0.170 | 10.71 | 7.5 |
| 6.3 | 3.02 | 3.15 | 2.79 | -0.20 | 0.02 | -0.02 | 0.62 | 0.53 | 0.66 | -0.08 | -0.05 | 0.06 | 1.737 | 0.173 | 11.04 | 7.6 |
| 6.4 | 3.04 | 3.20 | 2.78 | -0.15 | 0.00 | -0.04 | 0.55 | 0.55 | 0.57 | -0.04 | -0.01 | 0.03 | 1.741 | 0.160 | 10.36 | 7.6 |
| 6.5 | 3.13 | 3.23 | 2.88 | -0.14 | -0.03 | -0.02 | 0.53 | 0.60 | 0.49 | -0.05 | -0.03 | 0.00 | 1.761 | 0.153 | 10.08 | 7.9 |
| 6.6 | 3.18 | 3.21 | 2.95 | -0.11 | -0.02 | 0.00 | 0.53 | 0.62 | 0.49 | -0.02 | -0.05 | -0.01 | 1.772 | 0.154 | 10.27 | 8.0 |
| 6.7 | 3.28 | 3.23 | 2.99 | -0.13 | 0.01 | 0.03 | 0.55 | 0.60 | 0.48 | -0.02 | -0.08 | 0.00 | 1.786 | 0.152 | 10.32 | 8.2 |
| 6.8 | 3.29 | 3.26 | 3.05 | -0.11 | 0.05 | 0.04 | 0.63 | 0.58 | 0.44 | -0.03 | -0.05 | 0.03 | 1.795 | 0.153 | 10.58 | 8.4 |
| 6.9 | 3.29 | 3.32 | 3.13 | -0.10 | 0.04 | 0.01 | 0.63 | 0.59 | 0.43 | -0.02 | -0.01 | 0.04 | 1.808 | 0.152 | 10.62 | 8.6 |
| 7.0 | 3.37 | 3.34 | 3.20 | -0.13 | 0.02 | 0.01 | 0.64 | 0.59 | 0.44 | -0.04 | 0.00 | 0.02 | 1.824 | 0.152 | 10.80 | 8.8 |
| 7.1 | 3.39 | 3.42 | 3.28 | -0.10 | 0.02 | 0.03 | 0.76 | 0.59 | 0.45 | -0.13 | -0.01 | 0.02 | 1.841 | 0.163 | 11.73 | 9.1 |
| 7.2 | 3.27 | 3.47 | 3.38 | 0.06 | 0.02 | 0.04 | 0.78 | 0.64 | 0.47 | -0.11 | 0.02 | 0.04 | 1.844 | 0.171 | 12.50 | 9.2 |
| 7.3 | 3.26 | 3.52 | 3.46 | 0.06 | -0.02 | 0.00 | 0.67 | 0.67 | 0.55 | 0.03 | 0.02 | 0.08 | 1.856 | 0.170 | 12.58 | 9.3 |
| 7.4 | 3.36 | 3.56 | 3.50 | 0.00 | -0.03 | -0.04 | 0.61 | 0.76 | 0.65 | 0.04 | -0.02 | 0.03 | 1.872 | 0.180 | 13.53 | 9.6 |
| 7.5 | 3.49 | 3.50 | 3.46 | 0.00 | -0.01 | 0.02 | 0.65 | 0.82 | 0.72 | 0.02 | -0.02 | 0.01 | 1.877 | 0.195 | 14.80 | 9.7 |
| 7.6 | 3.51 | 3.51 | 3.48 | 0.05 | 0.00 | 0.03 | 0.76 | 0.78 | 0.71 | 0.03 | -0.05 | 0.07 | 1.881 | 0.199 | 15.33 | 9.8 |
| 7.7 | 3.53 | 3.57 | 3.53 | 0.05 | 0.06 | 0.00 | 0.79 | 0.78 | 0.79 | 0.11 | -0.03 | 0.09 | 1.894 | 0.207 | 16.18 | 10.0 |
| 7.8 | 3.51 | 3.63 | 3.46 | 0.00 | 0.02 | -0.04 | 0.91 | 0.84 | 0.85 | 0.14 | 0.05 | 0.10 | 1.893 | 0.229 | 18.14 | 10.1 |
| 7.9 | 3.37 | 3.58 | 3.42 | -0.04 | -0.02 | -0.11 | 0.87 | 0.89 | 0.79 | 0.16 | 0.01 | 0.08 | 1.873 | 0.227 | 18.18 | 9.8 |
| 8.0 | 3.42 | 3.61 | 3.47 | -0.09 | 0.00 | -0.14 | 0.71 | 0.81 | 0.70 | 0.13 | 0.00 | 0.01 | 1.881 | 0.197 | 16.00 | 9.8 |
| 8.1 | 3.58 | 3.71 | 3.60 | -0.05 | 0.00 | -0.11 | 0.70 | 0.83 | 0.67 | 0.10 | 0.04 | -0.06 | 1.915 | 0.191 | 15.69 | 10.2 |
| 8.2 | 3.68 | 3.80 | 3.75 | -0.07 | -0.08 | -0.06 | 0.76 | 0.85 | 0.70 | 0.16 | 0.03 | -0.08 | 1.945 | 0.199 | 16.50 | 10.7 |
| 8.3 | 3.71 | 3.92 | 3.90 | -0.13 | -0.07 | -0.03 | 0.85 | 0.96 | 0.81 | 0.17 | -0.04 | -0.09 | 1.974 | 0.221 | 18.62 | 11.2 |
| 8.4 | 3.72 | 3.95 | 4.01 | -0.17 | -0.04 | 0.01 | 0.88 | 1.08 | 0.98 | 0.10 | -0.07 | -0.07 | 1.988 | 0.246 | 20.97 | 11.5 |
| 8.5 | 3.73 | 3.98 | 3.99 | -0.14 | 0.01 | -0.02 | 0.85 | 1.22 | 1.22 | 0.07 | -0.06 | -0.06 | 1.995 | 0.274 | 23.62 | 11.8 |
| 8.6 | 3.89 | 3.88 | 3.86 | -0.14 | 0.01 | 0.00 | 0.83 | 1.35 | 1.31 | 0.08 | -0.03 | -0.13 | 1.991 | 0.292 | 25.47 | 11.9 |
| 8.7 | 4.00 | 3.78 | 3.86 | -0.12 | 0.02 | 0.12 | 0.97 | 1.28 | 1.31 | 0.04 | 0.00 | -0.15 | 1.992 | 0.298 | 26.27 | 11.9 |
| 8.8 | 4.00 | 3.88 | 3.86 | -0.10 | -0.03 | 0.20 | 1.04 | 1.18 | 1.45 | 0.09 | 0.02 | -0.01 | 2.001 | 0.305 | 27.22 | 12.1 |
| 8.9 | 4.10 | 4.07 | 3.73 | -0.14 | -0.07 | 0.11 | 1.06 | 1.26 | 1.47 | 0.06 | 0.00 | 0.09 | 2.016 | 0.313 | 28.25 | 12.3 |
| 9.0 | 4.21 | 4.12 | 3.74 | -0.06 | -0.10 | 0.06 | 1.19 | 1.42 | 1.41 | 0.04 | -0.09 | 0.04 | 2.033 | 0.329 | 30.03 | 12.6 |
| 9.1 | 4.27 | 4.16 | 3.80 | -0.03 | 0.00 | 0.09 | 1.33 | 1.54 | 1.43 | 0.14 | -0.14 | 0.09 | 2.049 | 0.349 | 32.20 | 13.0 |
| 9.2 | 4.31 | 4.20 | 3.85 | -0.12 | 0.06 | -0.02 | 1.46 | 1.68 | 1.49 | 0.24 | -0.07 | 0.12 | 2.064 | 0.374 | 34.83 | 13.4 |
| 9.3 | 4.33 | 4.17 | 3.89 | -0.25 | 0.03 | -0.08 | 1.62 | 1.88 | 1.55 | 0.19 | -0.03 | -0.01 | 2.072 | 0.406 | 38.27 | 13.7 |
| 9.4 | 4.34 | 4.05 | 3.94 | -0.24 | 0.02 | 0.05 | 1.74 | 1.95 | 1.61 | 0.12 | -0.05 | -0.08 | 2.072 | 0.426 | 40.61 | 13.9 |
| 9.5 | 4.42 | 4.06 | 4.01 | -0.25 | 0.02 | 0.09 | 1.95 | 1.99 | 1.72 | 0.12 | -0.06 | 0.00 | 2.089 | 0.452 | 43.51 | 14.3 |
| 9.6 | 4.27 | 4.05 | 4.01 | -0.28 | 0.07 | 0.11 | 2.24 | 2.09 | 1.83 | 0.10 | -0.09 | 0.03 | 2.087 | 0.492 | 47.87 | 14.6 |
| 9.7 | 4.04 | 4.04 | 4.10 | -0.27 | 0.15 | 0.08 | 2.31 | 2.20 | 1.93 | 0.07 | -0.02 | 0.11 | 2.080 | 0.515 | 50.68 | 14.7 |
| 9.8 | 3.97 | 4.02 | 4.18 | -0.28 | 0.11 | 0.03 | 2.25 | 2.29 | 2.17 | 0.11 | 0.10 | 0.10 | 2.084 | 0.537 | 53.34 | 15.0 |
| 9.9 | 4.04 | 4.02 | 4.06 | -0.39 | 0.01 | 0.02 | 2.29 | 2.46 | 2.52 | 0.09 | 0.12 | 0.09 | 2.092 | 0.580 | 58.15 | 15.5 |
| 10.0 | 4.04 | 3.89 | 3.80 | -0.43 | -0.07 | 0.03 | 2.53 | 2.59 | 2.60 | -0.04 | 0.10 | 0.10 | 2.072 | 0.621 | 62.94 | 15.6 |
| 10.1 | 3.82 | 3.81 | 3.72 | -0.35 | -0.11 | -0.02 | 2.70 | 2.68 | 2.71 | -0.11 | 0.01 | 0.16 | 2.053 | 0.657 | 67.25 | 15.8 |
| 10.2 | 3.61 | 3.74 | 3.46 | -0.31 | -0.09 | -0.10 | 2.66 | 2.74 | 2.82 | -0.08 | -0.03 | 0.11 | 2.017 | 0.680 | 70.31 | 15.7 |
| 10.3 | 3.61 | 3.64 | 3.26 | -0.40 | -0.10 | -0.09 | 2.60 | 2.89 | 2.74 | -0.09 | -0.07 | 0.06 | 1.995 | 0.687 | 71.77 | 15.5 |
| 10.4 | 3.56 | 3.50 | 3.19 | -0.39 | -0.04 | -0.10 | 2.70 | 2.90 | 2.64 | -0.25 | -0.15 | 0.04 | 1.975 | 0.695 | 73.28 | 15.3 |
| 10.5 | 3.50 | 3.47 | 3.23 | -0.25 | 0.05 | -0.09 | 2.67 | 2.98 | 2.59 | -0.27 | -0.12 | 0.03 | 1.971 | 0.698 | 74.24 | 15.3 |
| 10.6 | 3.51 | 3.31 | 3.22 | -0.23 | 0.06 | -0.12 | 2.78 | 3.09 | 2.70 | -0.23 | -0.08 | 0.01 | 1.968 | 0.726 | 77.95 | 15.7 |
| 10.7 | 3.36 | 3.18 | 3.14 | -0.23 | 0.07 | -0.13 | 2.88 | 3.06 | 2.69 | -0.25 | -0.06 | -0.07 | 1.942 | 0.740 | 80.27 | 15.6 |
| 10.8 | 3.20 | 3.13 | 3.22 | -0.18 | 0.08 | -0.06 | 2.87 | 3.15 | 2.79 | -0.27 | -0.03 | -0.13 | 1.939 | 0.757 | 82.88 | 15.8 |
| 10.9 | 3.11 | 2.92 | 3.04 | -0.14 | 0.06 | 0.03 | 2.75 | 3.18 | 3.02 | -0.26 | -0.02 | -0.12 | 1.907 | 0.782 | 86.43 | 15.8 |
| 11.0 | 3.18 | 2.82 | 2.80 | -0.13 | 0.09 | 0.08 | 2.70 | 3.14 | 2.99 | -0.23 | -0.02 | -0.04 | 1.883 | 0.781 | 87.10 | 15.6 |
| 11.1 | 3.19 | 2.67 | 2.70 | -0.12 | 0.07 | 0.05 | 2.77 | 3.14 | 2.94 | -0.24 | 0.03 | 0.01 | 1.864 | 0.791 | 88.99 | 15.6 |
| 11.2 | 3.17 | 2.56 | 2.56 | -0.12 | 0.04 | 0.00 | 2.75 | 2.99 | 2.90 | -0.21 | 0.05 | 0.01 | 1.838 | 0.784 | 88.98 | 15.2 |
| 11.3 | 3.23 | 2.61 | 2.50 | -0.16 | 0.00 | -0.01 | 2.80 | 2.93 | 2.80 | -0.26 | 0.05 | -0.02 | 1.838 | 0.773 | 88.57 | 15.1 |
| 11.4 | 3.25 | 2.58 | 2.46 | -0.10 | -0.02 | 0.01 | 2.89 | 2.92 | 2.77 | -0.31 | -0.01 | -0.04 | 1.836 | 0.779 | 89.96 | 15.1 |
| 11.5 | 3.28 | 2.59 | 2.41 | -0.04 | 0.03 | 0.02 | 3.03 | 2.92 | 2.71 | -0.30 | -0.04 | -0.04 | 1.838 | 0.786 | 91.62 | 15.2 |
| 11.6 | 3.23 | 2.61 | 2.40 | -0.01 | 0.06 | 0.06 | 3.20 | 2.96 | 2.65 | -0.26 | 0.00 | -0.04 | 1.839 | 0.798 | 93.85 | 15.4 |
| 11.7 | 3.13 | 2.53 | 2.39 | -0.03 | 0.05 | 0.08 | 3.42 | 3.08 | 2.62 | -0.26 | 0.04 | 0.02 | 1.836 | 0.828 | 98.18 | 15.8 |
| 11.8 | 2.80 | 2.37 | 2.41 | 0.01 | 0.00 | 0.06 | 3.52 | 3.04 | 2.58 | -0.29 | 0.03 | 0.05 | 1.801 | 0.846 | 101.20 | 15.8 |
| 11.9 | 2.67 | 2.38 | 2.45 | 0.04 | 0.04 | 0.02 | 3.37 | 2.95 | 2.58 | -0.27 | -0.01 | 0.07 | 1.786 | 0.831 | 100.27 | 15.4 |
| 12.0 | 2.64 | 2.45 | 2.47 | 0.08 | 0.06 | -0.03 | 3.39 | 2.98 | 2.64 | -0.29 | 0.06 | 0.03 | 1.794 | 0.837 | 101.85 | 15.6 |
| 12.1 | 2.58 | 2.41 | 2.44 | 0.17 | 0.00 | -0.01 | 3.40 | 3.13 | 2.68 | -0.26 | 0.07 | 0.00 | 1.792 | 0.857 | 105.12 | 16.0 |
| 12.2 | 2.50 | 2.30 | 2.41 | 0.22 | 0.01 | 0.00 | 3.48 | 3.17 | 2.72 | -0.15 | 0.04 | 0.01 | 1.781 | 0.877 | 108.43 | 16.2 |
| 12.3 | 2.38 | 2.17 | 2.41 | 0.18 | -0.01 | 0.00 | 3.51 | 3.23 | 2.72 | -0.07 | 0.06 | -0.01 | 1.765 | 0.893 | 111.34 | 16.4 |
| 12.4 | 2.25 | 2.10 | 2.44 | 0.16 | -0.02 | 0.05 | 3.51 | 3.16 | 2.82 | 0.00 | 0.03 | 0.01 | 1.754 | 0.902 | 113.31 | 16.5 |
| 12.5 | 2.20 | 2.07 | 2.36 | 0.05 | 0.00 | 0.01 | 3.52 | 3.27 | 2.96 | 0.05 | 0.03 | 0.07 | 1.753 | 0.928 | 117.52 | 16.9 |
| 12.6 | 1.99 | 1.85 | 2.21 | -0.03 | 0.03 | -0.05 | 3.65 | 3.28 | 3.01 | -0.01 | 0.07 | 0.00 | 1.717 | 0.965 | 123.27 | 17.4 |
| 12.7 | 1.74 | 1.72 | 2.12 | 0.00 | -0.02 | 0.02 | 3.44 | 3.18 | 3.05 | -0.07 | 0.14 | -0.02 | 1.671 | 0.965 | 124.28 | 17.2 |
| 12.8 | 1.81 | 1.70 | 1.92 | 0.01 | -0.10 | 0.03 | 3.30 | 3.06 | 3.06 | -0.04 | 0.13 | -0.02 | 1.648 | 0.952 | 123.55 | 16.8 |
| 12.9 | 1.79 | 1.72 | 1.81 | -0.02 | -0.16 | 0.11 | 3.36 | 3.11 | 2.94 | -0.04 | 0.09 | 0.03 | 1.639 | 0.957 | 125.08 | 16.8 |
| 13.0 | 1.70 | 1.56 | 1.80 | -0.03 | -0.20 | 0.02 | 3.34 | 3.13 | 2.86 | -0.06 | 0.00 | 0.15 | 1.616 | 0.963 | 126.85 | 16.8 |
| 13.1 | 1.62 | 1.47 | 1.77 | -0.02 | -0.16 | -0.10 | 3.33 | 3.00 | 2.90 | -0.07 | -0.06 | 0.07 | 1.596 | 0.964 | 128.02 | 16.8 |
| 13.2 | 1.50 | 1.49 | 1.63 | -0.02 | -0.12 | -0.06 | 3.29 | 2.95 | 2.87 | -0.06 | -0.10 | -0.02 | 1.573 | 0.966 | 129.25 | 16.7 |
| 13.3 | 1.44 | 1.40 | 1.55 | -0.06 | -0.08 | 0.00 | 3.18 | 2.98 | 2.77 | -0.05 | -0.11 | -0.01 | 1.545 | 0.963 | 129.79 | 16.5 |
| 13.4 | 1.47 | 1.31 | 1.53 | -0.06 | -0.03 | -0.02 | 3.12 | 2.83 | 2.65 | -0.12 | -0.10 | 0.02 | 1.524 | 0.941 | 127.74 | 16.0 |
| 13.5 | 1.46 | 1.39 | 1.55 | -0.03 | -0.03 | -0.04 | 3.14 | 2.77 | 2.59 | -0.10 | -0.07 | -0.03 | 1.525 | 0.928 | 126.95 | 15.7 |
| 13.6 | 1.41 | 1.40 | 1.58 | -0.04 | -0.04 | 0.03 | 3.17 | 2.78 | 2.48 | -0.12 | -0.07 | -0.06 | 1.521 | 0.923 | 127.21 | 15.6 |
| 13.7 | 1.32 | 1.37 | 1.70 | -0.02 | -0.04 | 0.08 | 3.21 | 2.81 | 2.48 | -0.11 | -0.09 | 0.01 | 1.525 | 0.928 | 128.91 | 15.7 |
| 14.0 | 1.15 | 1.21 | 1.68 | 0.05 | 0.00 | -0.01 | 2.90 | 2.73 | 2.66 | -0.13 | -0.09 | 0.02 | 1.486 | 0.929 | 131.85 | 15.7 |
| 14.5 | 0.85 | 0.98 | 1.32 | 0.01 | 0.05 | -0.02 | 2.93 | 2.79 | 2.75 | -0.08 | -0.15 | 0.05 | 1.425 | 0.990 | 145.47 | 17.0 |
| 15.0 | 0.76 | 0.83 | 1.33 | 0.05 | 0.10 | -0.01 | 2.57 | 2.31 | 2.57 | -0.09 | -0.04 | 0.01 | 1.349 | 0.921 | 139.98 | 15.4 |
| 15.5 | 0.75 | 0.89 | 1.21 | 0.11 | 0.01 | 0.04 | 2.21 | 2.23 | 2.40 | -0.04 | -0.05 | 0.04 | 1.307 | 0.872 | 137.03 | 14.2 |
| 16.0 | 0.88 | 0.90 | 0.84 | -0.02 | 0.12 | 0.00 | 2.22 | 2.13 | 2.54 | -0.03 | -0.03 | -0.01 | 1.291 | 0.890 | 144.31 | 14.5 |
| 16.5 | 0.73 | 0.86 | 0.90 | 0.09 | 0.02 | 0.00 | 2.26 | 2.19 | 2.28 | -0.16 | 0.00 | 0.00 | 1.268 | 0.884 | 147.86 | 14.4 |
| 17.0 | 0.75 | 0.80 | 0.79 | 0.07 | 0.03 | 0.00 | 2.15 | 1.99 | 2.24 | -0.15 | 0.02 | 0.02 | 1.234 | 0.861 | 148.38 | 13.9 |
| 17.5 | 0.58 | 0.87 | 0.91 | 0.14 | -0.01 | -0.02 | 2.19 | 2.05 | 2.23 | -0.08 | 0.03 | -0.01 | 1.242 | 0.868 | 153.93 | 14.1 |
| 18.0 | 0.64 | 0.91 | 0.67 | 0.17 | 0.00 | -0.01 | 2.20 | 2.03 | 2.40 | -0.04 | 0.00 | 0.03 | 1.239 | 0.891 | 162.60 | 14.7 |
| 18.5 | 0.43 | 0.82 | 0.43 | 0.16 | 0.05 | -0.08 | 2.12 | 2.24 | 2.34 | 0.02 | 0.07 | -0.02 | 1.197 | 0.933 | 174.98 | 16.2 |
| 19.0 | 0.23 | 0.51 | 0.33 | 0.16 | 0.06 | -0.06 | 2.02 | 2.28 | 2.14 | 0.10 | 0.05 | -0.02 | 1.126 | 0.954 | 183.79 | 17.3 |
| 19.5 | 0.25 | 0.43 | 0.29 | 0.09 | -0.05 | -0.05 | 1.91 | 2.13 | 2.13 | 0.04 | 0.02 | -0.05 | 1.096 | 0.939 | 185.53 | 17.0 |
| 20.0 | 0.07 | 0.20 | 0.07 | 0.06 | -0.04 | -0.01 | 1.88 | 2.15 | 1.99 | 0.07 | -0.01 | 0.01 | 1.030 | 0.974 | 197.35 | 18.8 |
| 20.5 | 0.03 | -0.05 | -0.06 | 0.01 | -0.05 | 0.02 | 1.74 | 1.88 | 1.89 | 0.13 | -0.07 | -0.02 | 0.950 | 0.965 | 200.49 | 19.7 |
| 21.0 | -0.01 | -0.10 | -0.09 | 0.04 | -0.02 | -0.02 | 1.57 | 1.83 | 1.62 | 0.08 | -0.01 | -0.03 | 0.896 | 0.933 | 198.64 | 19.8 |
| 21.5 | -0.04 | -0.20 | -0.07 | 0.01 | 0.01 | 0.00 | 1.49 | 1.59 | 1.47 | 0.08 | -0.03 | 0.01 | 0.842 | 0.901 | 196.44 | 19.9 |
| 22.0 | -0.03 | -0.23 | -0.10 | 0.02 | -0.04 | 0.00 | 1.43 | 1.45 | 1.45 | 0.00 | -0.01 | 0.01 | 0.815 | 0.887 | 197.73 | 20.2 |
| 22.5 | -0.09 | -0.24 | -0.21 | 0.04 | 0.02 | 0.03 | 1.26 | 1.26 | 1.39 | 0.05 | 0.01 | 0.00 | 0.754 | 0.864 | 197.08 | 21.2 |
| 23.0 | -0.10 | -0.16 | -0.14 | -0.01 | 0.00 | 0.00 | 1.19 | 1.17 | 1.22 | 0.09 | 0.00 | 0.01 | 0.731 | 0.816 | 190.24 | 20.2 |
| 23.5 | -0.13 | -0.21 | -0.17 | -0.05 | -0.03 | -0.02 | 1.09 | 1.07 | 1.07 | 0.03 | 0.02 | 0.00 | 0.679 | 0.795 | 189.25 | 21.3 |
| 24.0 | -0.16 | -0.16 | -0.16 | -0.03 | 0.00 | -0.02 | 0.95 | 0.94 | 0.94 | 0.05 | -0.03 | -0.01 | 0.631 | 0.747 | 181.79 | 21.6 |
| 24.5 | -0.12 | -0.13 | -0.11 | -0.03 | 0.01 | 0.00 | 0.91 | 0.86 | 0.89 | 0.03 | -0.01 | 0.01 | 0.624 | 0.712 | 176.87 | 20.6 |
| 25.0 | -0.09 | -0.07 | -0.12 | -0.03 | 0.01 | -0.03 | 0.80 | 0.72 | 0.78 | 0.01 | -0.02 | 0.02 | 0.584 | 0.659 | 166.87 | 20.6 |

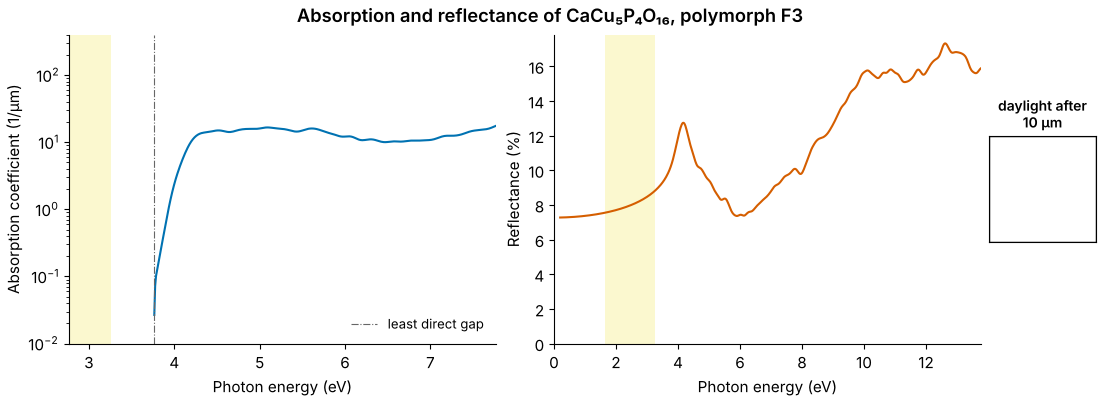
Ordering F3-1 (P-1). The absorption coefficient of the mean permittivity (left), and the reflectance face on as a mean over polarisations, smoothed by 0.05 eV (middle), moved up by 1.15 eV to HSE06's gap. Yellow marks the visible range. The square is the colour of daylight after 10 µm of the crystal, with no loss to reflection.

Daylight that has passed 10 µm of the crystal has the CIELAB coordinates L* 100, a* 0, b* 0, which is colourless. With no shift it has L* 99, a* -24, b* 67, which is yellow-green. Daylight and the eye are the CIE's standards, D65 and the observer of 1931. Excitons, which are left out, absorb below the gap, and so could colour it.

These are the most prominent peaks of the mean ε₂ between bands below 14 eV, after smoothing by 0.1 eV. The shares are those of the transitions within 0.25 eV of each, by the shells on which they start and end.

| Energy (eV) | ε₂ | Largest shares |
| --- | --- | --- |
| 4.44 | 1.23 | O p → Cu d 59%, Cu d → Cu d 19% and O p → O p 12% |
| 12.58 | 3.26 | O p → O p 19%, O p → Ca d 11% and Cu d → Ca d 10% |

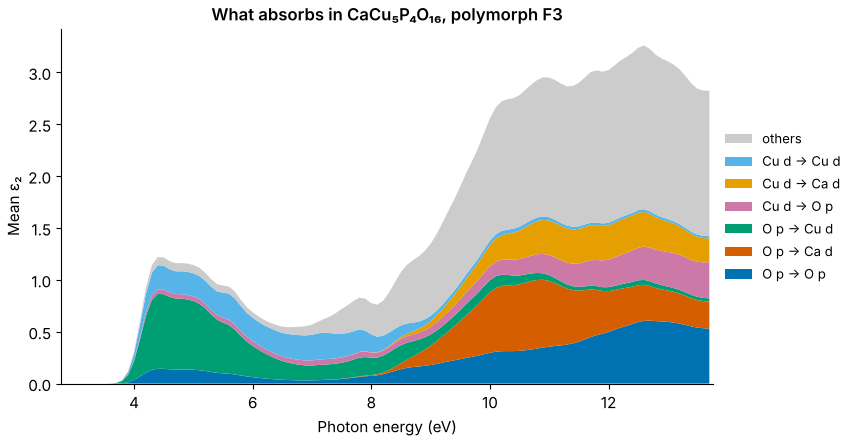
Ordering F3-1 (P-1). The mean ε₂, moved up by 1.15 eV to HSE06's gap, smoothed by 0.1 eV and split by the shells on which its transitions start and end. The shares are those at the coarser mesh's points, by the states' weights in the atoms' spheres.

#### Energy loss and films

A fast electron loses energy in proportion to −Im(1/ε), which peaks at a plasmon, where ε₁ passes through zero. A peak at which ε₁ stays far from zero comes from transitions between bands, and the main plasmon can lie above the range shown. Local fields, which are left out, move such peaks, and transitions above 30 eV count here only by their static part. The curve is highest near the end of its range, and isn't reliable there, since local fields can damp such a rise strongly and the calculated bands are running out.

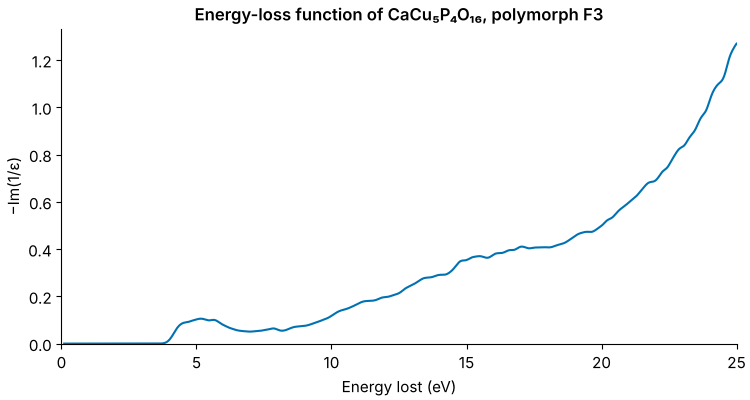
Ordering F3-1 (P-1). The loss function of the mean permittivity, as fast electrons would see it at small angles, moved up by 1.15 eV to HSE06's gap, smoothed by 0.1 eV.

A free-standing film of thickness d passes the share |(1 − r²) e^(iδ) / (1 − r² e^(2iδ))|² of the light, with r = (√ε − 1)/(√ε + 1) and δ = 2π √ε d/λ. The table gives it in %, for the mean permittivity.

| Wavelength (nm) | 50 nm | 200 nm | 1000 nm |
| --- | --- | --- | --- |
| 193 | 56.5 | 11.1 | 0.0 |
| 248 | 39.2 | 3.5 | 0.0 |
| 355 | 69.1 | 94.8 | 69.9 |
| 405 | 71.5 | 87.9 | 99.9 |
| 486 | 75.8 | 72.6 | 75.6 |
| 589 | 80.7 | 88.5 | 99.9 |
| 656 | 83.3 | 98.0 | 76.3 |
| 1064 | 92.2 | 78.9 | 82.6 |
| 1550 | 96.1 | 75.0 | 85.5 |
| 2500 | 98.4 | 83.3 | 76.8 |

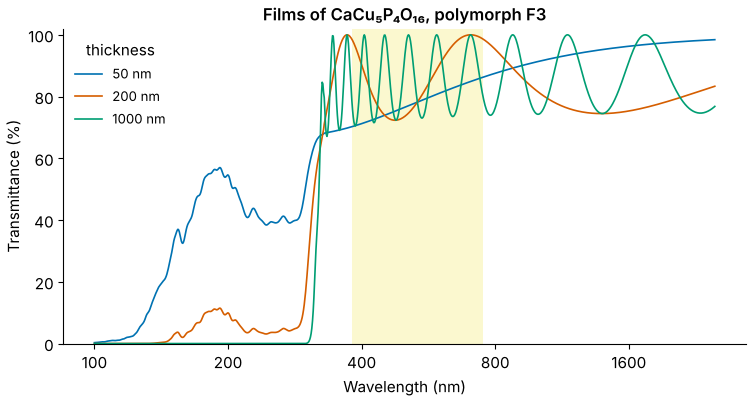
Ordering F3-1 (P-1). The transmittance of free-standing films of fine grains, with their interference fringes, moved up by 1.15 eV to HSE06's gap. Yellow marks the visible range.

#### Refractive index

Under the gap the principal indices are the roots of the tensor's eigenvalues, and the birefringence is the greatest less the least. The lattice's part, which lowers the index in the infrared, is left out.

| Wavelength (nm) | Least | Middle | Greatest | Mean | Birefringence |
| --- | --- | --- | --- | --- | --- |
| 355 | 1.840 | 1.870 | 1.917 | 1.875 | 0.077 |
| 405 | 1.799 | 1.821 | 1.857 | 1.826 | 0.058 |
| 486 | 1.770 | 1.788 | 1.817 | 1.791 | 0.047 |
| 589 | 1.753 | 1.769 | 1.794 | 1.772 | 0.041 |
| 656 | 1.746 | 1.762 | 1.786 | 1.765 | 0.039 |
| 1064 | 1.731 | 1.745 | 1.766 | 1.748 | 0.035 |
| 1550 | 1.727 | 1.740 | 1.761 | 1.743 | 0.034 |
| 2500 | 1.724 | 1.738 | 1.758 | 1.740 | 0.033 |
| 5000 | 1.723 | 1.736 | 1.756 | 1.739 | 0.033 |

The Abbe number is (n₅₈₉ − 1)/(n₄₈₆ − n₆₅₆) = 0.7719/0.02689 = 29. Infrared phonons and excitons, which are missing, would both lower it.

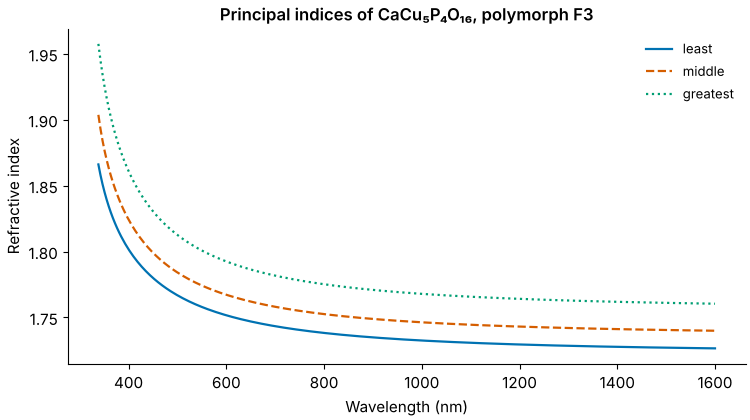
Ordering F3-1 (P-1). The three principal refractive indices where the crystal doesn't absorb by direct transitions, moved up by 1.15 eV to HSE06's gap. The lattice's part is left out.

Up to 2.82 eV the mean permittivity fits Sellmeier's form n² = 2.3266 + 0.6953 λ²/(λ² − 0.05031), with λ in µm, and misses by 2.1e-04 as a root mean square. From it come the group index, n − λ dn/dλ, and the dispersion of the group velocity, λ³/(2πc²) d²n/dλ². The lattice's part, which turns the dispersion negative in the infrared, is left out.

| Wavelength (nm) | Index | Group index | Dispersion (fs²/mm) |
| --- | --- | --- | --- |
| 486 | 1.792 | 1.925 | 460 |
| 589 | 1.772 | 1.850 | 295 |
| 656 | 1.765 | 1.824 | 240 |
| 1064 | 1.748 | 1.767 | 116 |
| 1550 | 1.743 | 1.751 | 74 |
| 2500 | 1.740 | 1.743 | 44 |

#### As a solar absorber

A film of thickness d with a mirror behind it absorbs the share 1 − exp(−2αd) of each energy in the standard spectrum AM1.5G (ASTM G173, 1000 W/m²), which gives its short-circuit current J. Its dark current is taken as the emission of a perfect absorber with its gap of 3.6801 eV, without spin–orbit coupling, at 300 K: J₀ = 2πq (kT)³ (x² + 2x + 2) exp(−x)/(h³c²) = 8.45e-56 mA/cm², with q the electron's charge and x the gap over kT. So a weak edge lowers the current, and isn't allowed to raise the open-circuit voltage, V = kT ln(J/J₀ + 1)/q. The efficiency is the greatest power on the diode's curve, J × V × the fill factor, over the sunlight's. All the sunlight above the gap would give 0.2 mA/cm² and 0.6%, which is Shockley and Queisser's limit. Defects, reflection and transport are left out.

| Thickness (nm) | J (mA/cm²) | Share of the light above the gap (%) | V (V) | Fill factor | Efficiency (%) |
| --- | --- | --- | --- | --- | --- |
| 50 | 0.01 | 3 | 3.145 | 0.953 | 0.0 |
| 100 | 0.01 | 5 | 3.161 | 0.953 | 0.0 |
| 200 | 0.02 | 9 | 3.176 | 0.953 | 0.1 |
| 500 | 0.04 | 18 | 3.192 | 0.953 | 0.1 |
| 1000 | 0.05 | 26 | 3.202 | 0.953 | 0.2 |
| 2000 | 0.07 | 35 | 3.210 | 0.953 | 0.2 |
| 5000 | 0.09 | 47 | 3.217 | 0.954 | 0.3 |

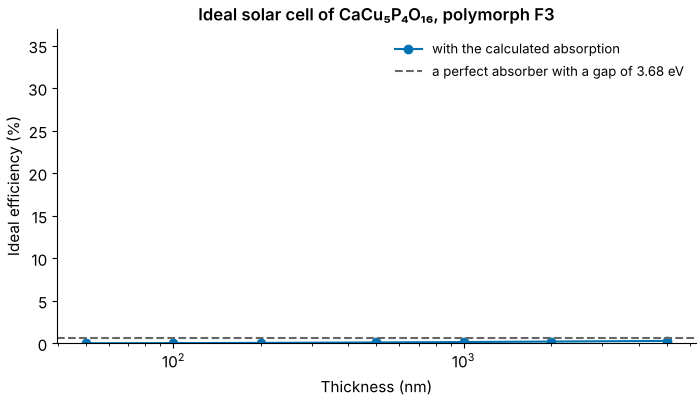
Ordering F3-1 (P-1). An ideal solar cell's efficiency against the film's thickness, with two passes of the light and a perfect absorber's dark current.

#### Error bars

Each value was found again from the coarser mesh's spectrum, and with the gap raised by its own error bar. Its error bar is the root of the sum of the two changes' squares. That covers the sampling of the Brillouin zone alone, and not along a₃, where both meshes have the same count. The last column has each value with r²SCAN+rVV10+U's own gap, and so shows how much it hangs on the functional. Neither covers excitons, local fields or the lattice's motion.

|  | Finer mesh | Coarser mesh | Gap raised by its error bar | ± | With no shift |
| --- | --- | --- | --- | --- | --- |
| Mean electronic permittivity after the shift | 3.022 | 3.024 | 3.013 | 0.008 | 3.277 |
| Least principal permittivity | 2.968 | 2.970 | 2.961 | 0.008 | 3.205 |
| Greatest principal permittivity | 3.083 | 3.086 | 3.074 | 0.009 | 3.361 |
| Mean index at 589 nm | 1.7719 | 1.7725 | 1.7688 | 0.0032 | 1.8828 |
| Birefringence at 589 nm without local fields | 0.0412 | 0.0414 | 0.0407 | 0.0006 | 0.0676 |
| Abbe number | 28.7 | 28.7 | 29.4 | 0.7 | – |
| Energy at which absorption first reaches 1 per µm (eV) | 3.931 | 3.948 | 3.974 | 0.046 | 2.809 |
| Absorption 0.5 eV above the least direct gap (1/µm) | 12.69 | 12.58 | 12.82 | 0.17 | 9.15 |
| Absorption 1 eV above the least direct gap (1/µm) | 15.32 | 15.58 | 15.47 | 0.29 | 11.45 |
| Ideal solar efficiency of a 500 nm film (%) | 0.11 | 0.10 | 0.07 | 0.04 | 6.80 |
| Ideal solar efficiency of a 2 µm film (%) | 0.22 | 0.20 | 0.14 | 0.08 | 8.34 |
| Solar limit of a perfect absorber with the same gap (%) | 0.62 | 0.62 | 0.49 | 0.13 | 11.96 |
| Reflectance at 589 nm (%) | 7.75 | 7.76 | 7.71 | 0.05 | 9.38 |

The error bar of HSE06's gaps is the 0.0435 eV between its two meshes, and covers the mesh alone.

### Ordering F3-3 (P1)

#### Set-up

The cell has 52 atoms, and these vectors in Å, which fix the axes x, y and z and all fractional coordinates: a₁ = (4.8726, -0.0002, 0.0003); a₂ = (1.8726, 4.9336, 0.0003); a₃ = (0.9883, 1.3894, 23.5142). The ground state is that of r²SCAN+rVV10 in VASP, at 600 eV on a 4×4×1 mesh, with 442 valence electrons. A Hubbard U − J of 3.3 eV on the d shell of Cu is added, as calculated in VASP for this composition, chosen within the range tried to match HSE06's moment, and the structure is kept as it was relaxed, without a U and with the relaxation's own spins. The spins were started as in the relaxation, but didn't keep to that. In μB, within spheres, the atoms that began with a moment ended with these: Cu +0.80, +0.80, +0.77, +0.76, +0.78, -0.76, +0.77, +0.80, +0.77, +0.80. No other start was run here, so this need not be the lowest state.

```
       N       E                     dE             d eps       ncg     rms          rms(c)
DAV:   1     0.143720094398E+05    0.14372E+05   -0.21014E+05 14738   0.341E+03
DAV:   2     0.374427468693E+04   -0.10628E+05   -0.98180E+04 14080   0.140E+03
DAV:   3     0.410434110063E+03   -0.33338E+04   -0.30797E+04 18320   0.928E+02
DAV:   4    -0.381961487582E+03   -0.79240E+03   -0.71007E+03 20488   0.607E+02
DAV:   5    -0.602206313444E+03   -0.22024E+03   -0.19795E+03 20664   0.378E+02
DAV:   6    -0.641763054880E+03   -0.39557E+02   -0.38201E+02 21920   0.150E+02    0.521E+01
DAV:   7    -0.487052723123E+03    0.15471E+03   -0.17960E+02 20640   0.187E+02    0.536E+01
DAV:   8    -0.478754678028E+03    0.82980E+01   -0.81571E+01 20760   0.127E+02    0.316E+01
DAV:   9    -0.471820505005E+03    0.69342E+01   -0.36768E+01 21448   0.779E+01    0.231E+01
DAV:  10    -0.471041814036E+03    0.77869E+00   -0.22148E+01 20128   0.835E+01    0.178E+01
DAV:  11    -0.471063308450E+03   -0.21494E-01   -0.54586E+00 20008   0.530E+01    0.146E+01
DAV:  12    -0.472175022359E+03   -0.11117E+01   -0.16036E+01 19048   0.550E+01    0.115E+01
DAV:  13    -0.472477419241E+03   -0.30240E+00   -0.11580E+01 19360   0.492E+01    0.773E+00
DAV:  14    -0.473404960806E+03   -0.92754E+00   -0.20396E+00 21776   0.290E+01    0.582E+00
DAV:  15    -0.473648439677E+03   -0.24348E+00   -0.56771E-01 21056   0.189E+01    0.350E+00
DAV:  16    -0.473716368014E+03   -0.67928E-01   -0.42464E-01 20288   0.173E+01    0.188E+00
DAV:  17    -0.473702879434E+03    0.13489E-01   -0.16250E-01 21248   0.926E+00    0.123E+00
DAV:  18    -0.473698386082E+03    0.44934E-02   -0.59084E-02 21344   0.637E+00    0.850E-01
DAV:  19    -0.473691929949E+03    0.64561E-02   -0.22986E-02 21240   0.406E+00    0.627E-01
DAV:  20    -0.473684010401E+03    0.79195E-02   -0.10864E-02 21752   0.464E+00    0.372E-01
DAV:  21    -0.473680625517E+03    0.33849E-02   -0.91447E-03 21624   0.267E+00    0.258E-01
DAV:  22    -0.473678878410E+03    0.17471E-02   -0.33562E-03 21232   0.133E+00    0.249E-01
DAV:  23    -0.473677059772E+03    0.18186E-02   -0.12512E-03 21256   0.135E+00    0.203E-01
DAV:  24    -0.473675087610E+03    0.19722E-02   -0.14245E-03 19832   0.204E+00    0.139E-01
DAV:  25    -0.473674249566E+03    0.83804E-03   -0.29613E-03 21040   0.165E+00    0.878E-02
DAV:  26    -0.473673554003E+03    0.69556E-03   -0.45379E-04 17744   0.141E+00    0.593E-02
DAV:  27    -0.473673284872E+03    0.26913E-03   -0.13738E-03 20000   0.113E+00    0.351E-02
DAV:  28    -0.473673302071E+03   -0.17199E-04   -0.14883E-03 19472   0.723E-01    0.246E-02
DAV:  29    -0.473673366190E+03   -0.64119E-04   -0.81185E-04 16656   0.343E-01    0.272E-02
DAV:  30    -0.473673386457E+03   -0.20267E-04   -0.20744E-04 12640   0.191E-01    0.301E-02
DAV:  31    -0.473673387700E+03   -0.12428E-05   -0.12580E-05  8480   0.545E-02
   1 F= -.47367339E+03 E0= -.47367339E+03  d E =-.191824E-27  mag=     8.0009
```

Its density was then held while many empty bands were found on other meshes. ε₂ is the sum of the squared dipoles of all the vertical transitions at each energy, broadened by Gaussians of 0.1 eV, since tetrahedra need too much memory in so large a cell. This treats electrons and holes as independent, so it has no excitons, no local fields and no transitions that need a phonon. These are the optical run's main settings.

```
ENCUT = 600
NBANDS = 392
ISMEAR = 0
SIGMA = 0.1
ISPIN = 2
LDAU = True
LDAUL = -1 -1 -1 2
LDAUU = 0.0 0.0 0.0 3.3
METAGGA = R2SCAN
LUSE_VDW = True
BPARAM = 11.95
CPARAM = 0.0093
ICHARG = 11
LOPTICS = True
OMEGAMAX = 120
NEDOS = 12001
CSHIFT = 1e-06
```

#### Convergence

On the 3×3×1 mesh VASP's real part begins with the static tensor:

```
  frequency dependent      REAL DIELECTRIC FUNCTION (independent particle, no local field effects) density-density
     E(ev)        X           Y           Z
    0.000000    3.297232    3.307743    3.234674
```

On the 4×4×1 mesh VASP's real part begins with the static tensor:

```
  frequency dependent      REAL DIELECTRIC FUNCTION (independent particle, no local field effects) density-density
     E(ev)        X           Y           Z
    0.000000    3.291464    3.306293    3.234758
```

| Mesh | Distinct points | Bands | Complete to (eV) | Least direct gap (eV) | ε₁(0) along x | Along y | Along z | Mean |
| --- | --- | --- | --- | --- | --- | --- | --- | --- |
| 3×3×1 | 5 | 400 | 25.18 | 1.922 | 3.297 | 3.308 | 3.234 | 3.280 |
| 4×4×1 | 10 | 400 | 24.79 | 1.922 | 3.291 | 3.306 | 3.235 | 3.277 |

A run is complete up to its top band's lowest level, measured from the valence top. VASP rounds the number of bands up to suit its processors, so two meshes can have unlike numbers. The finer mesh is the one used from here on. As a check, the static limit was also summed directly from the dipoles at the mesh's points, as ε = 1 + (8π e²/V) Σ w r²/ΔE, where r² is the squared dipole as a mean over x, y and z, with e² = 14.400 eV Å, V = 565.28 Å³ and w each point's weight with its spins. That gives 3.277, against 3.278 from VASP. Up to 22 eV, where both runs are complete, this sum is 3.135 on the coarser mesh and 3.133 on the finer. The table shows how this sum and the oscillator strengths build up with the transitions' energy.

| Up to (eV) | ε₁(0) so far | Electrons' worth of strength |
| --- | --- | --- |
| 2 | 1.000 | 0.00 |
| 3 | 1.023 | 0.07 |
| 4 | 1.231 | 1.12 |
| 5 | 1.342 | 2.02 |
| 6 | 1.417 | 2.95 |
| 7 | 1.498 | 4.36 |
| 8 | 1.595 | 6.62 |
| 9 | 1.747 | 11.19 |
| 10 | 1.934 | 18.10 |
| 12 | 2.293 | 35.93 |
| 14 | 2.564 | 54.59 |
| 16 | 2.756 | 72.26 |
| 18 | 2.920 | 91.66 |
| 20 | 3.049 | 110.57 |
| 22 | 3.133 | 125.63 |
| 24 | 3.185 | 136.83 |
| 26 | 3.217 | 145.12 |
| 28 | 3.246 | 153.71 |
| 30 | 3.263 | 159.44 |
| all | 3.277 | 171.23 |

A complete set of bands would give about the cell's 442 electrons, so 271 are missing, all in transitions above 24.79 eV. One electron's strength at the energy ΔE adds (4π e² ħ²/mV)/ΔE² = 2.44 eV²/ΔE² to the static permittivity. So the permittivity here is too low, by at most 271 × 2.44/24.79² = 1.07, and by less as far as those transitions lie higher.

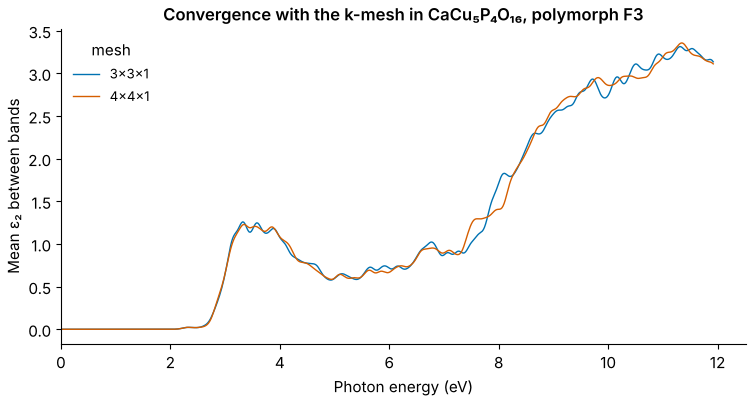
Ordering F3-3 (P1). The mean ε₂ of transitions between bands on each k-mesh, as calculated, with no shift and no further smoothing.

#### The gap

The band edges were sought on the finer mesh and in a further run at the held density, at Γ and at the points where the band edges lay without a U. These are VASP's levels in eV round the gap, where the edges and the least direct gap lie.

```
 spin component 1
 k-point     1 :       0.0000    0.0000    0.0000
  band No.  band energies     occupation
    224       3.9961      1.00000
    225       4.2733      1.00000
    226       6.1954      0.00000
    227       8.5673      0.00000
 spin component 2
 k-point     5 :       0.2500    0.2500    0.0000
  band No.  band energies     occupation
    216       3.8565      1.00000
    217       3.9290      1.00000
    218       6.1653      0.00000
    219       6.5275      0.00000
```

So r²SCAN+rVV10+U has the valence top at Γ, spin 1 and the conduction bottom at (0.25, 0.25, 0), spin 2, and its gap is 6.1653 − 4.2733 = 1.892 eV. The least direct gap is 1.922 eV, at Γ, spin 1.

A semilocal functional tends to make gaps too narrow, so the levels were calculated again in the hybrid HSE06, with no U. A gap needs fewer k-points than a spectrum does. It was run at 500 eV on a 3×2×1 mesh, with the points where the band edges lay without a U added at no weight where the mesh lacks them. r²SCAN+U was run first with the same settings and no rVV10, to give the starting orbitals and a gap to compare with.

```
 spin component 1
 k-point     1 :       0.0000    0.0000    0.0000
  band No.  band energies     occupation
    225       4.0131      1.00000
    226       4.2953      1.00000
    227       8.5998      0.00000
    228       9.3823      0.00000
 k-point     2 :       0.3333    0.0000    0.0000
  band No.  band energies     occupation
    225       4.0005      1.00000
    226       4.2001      1.00000
    227       9.9125      0.00000
    228      10.4343      0.00000
 k-point     3 :       0.0000    0.5000    0.0000
  band No.  band energies     occupation
    225       3.9358      1.00000
    226       4.0084      1.00000
    227      10.0242      0.00000
    228      10.4317      0.00000
 k-point     4 :       0.3333    0.5000    0.0000
  band No.  band energies     occupation
    225       3.9235      1.00000
    226       4.0022      1.00000
    227      10.3526      0.00000
    228      10.6884      0.00000
 k-point     5 :       0.4000    0.0000    0.0000
  band No.  band energies     occupation
    225       3.9720      1.00000
    226       4.1756      1.00000
    227      10.3176      0.00000
    228      10.5850      0.00000
 k-point     6 :       0.2000    0.2000    0.0000
  band No.  band energies     occupation
    225       3.9860      1.00000
    226       4.2146      1.00000
    227       9.2166      0.00000
    228       9.9914      0.00000
 spin component 2
 k-point     1 :       0.0000    0.0000    0.0000
  band No.  band energies     occupation
    215       3.8589      1.00000
    216       3.9328      1.00000
    217       6.0537      0.00000
    218       6.2424      0.00000
 k-point     2 :       0.3333    0.0000    0.0000
  band No.  band energies     occupation
    215       4.0661      1.00000
    216       4.1153      1.00000
    217       6.1206      0.00000
    218       6.3194      0.00000
 k-point     3 :       0.0000    0.5000    0.0000
  band No.  band energies     occupation
    215       3.9426      1.00000
    216       4.0095      1.00000
    217       6.1405      0.00000
    218       6.2977      0.00000
 k-point     4 :       0.3333    0.5000    0.0000
  band No.  band energies     occupation
    215       3.9274      1.00000
    216       3.9758      1.00000
    217       6.0789      0.00000
    218       6.2296      0.00000
 k-point     5 :       0.4000    0.0000    0.0000
  band No.  band energies     occupation
    215       4.0933      1.00000
    216       4.1258      1.00000
    217       6.1543      0.00000
    218       6.2869      0.00000
 k-point     6 :       0.2000    0.2000    0.0000
  band No.  band energies     occupation
    215       3.8623      1.00000
    216       3.9443      1.00000
    217       6.0173      0.00000
    218       6.2771      0.00000
```

Its gap is 6.0173 − 4.2953 = 1.722 eV, and its least direct gap among these few points 2.005 eV. The hybrid then took these settings and cycles.

```
ENCUT = 500
NBANDS = 240
ISPIN = 2
GGA = PE
LHFCALC = True
HFSCREEN = 0.20787
PRECFOCK = Fast
```

```
       N       E                     dE             d eps       ncg     rms          rms(c)
DAV:   1    -0.427149199707E+03   -0.42715E+03   -0.51038E+00 10544   0.287E+01    0.207E+00
DAV:   2    -0.427168189659E+03   -0.18990E-01   -0.48877E-01 11120   0.117E+01    0.193E+00
DAV:   3    -0.427163558179E+03    0.46315E-02   -0.14794E-01 11072   0.578E+00    0.165E+00
DAV:   4    -0.427166407980E+03   -0.28498E-02   -0.26448E-02  9144   0.167E+00    0.131E+00
DAV:   5    -0.427166511194E+03   -0.10321E-03   -0.60587E-03  5760   0.111E+00    0.100E+00
DAV:   6    -0.427166319794E+03    0.19140E-03   -0.16736E-03  3632   0.656E-01    0.753E-01
DAV:   7    -0.427166205401E+03    0.11439E-03   -0.12167E-03  3496   0.456E-01
   1 F= -.42716621E+03 E0= -.42716621E+03  d E =-.318160E-62  mag=    10.0000
```

These are its levels at every point that was run.

```
 spin component 1
 k-point     1 :       0.0000    0.0000    0.0000
  band No.  band energies     occupation
    225       3.2613      1.00000
    226       3.5501      1.00000
    227       9.0104      0.00000
    228       9.7969      0.00000
 k-point     2 :       0.3333    0.0000    0.0000
  band No.  band energies     occupation
    225       3.2453      1.00000
    226       3.4541      1.00000
    227      10.3518      0.00000
    228      10.8672      0.00000
 k-point     3 :       0.0000    0.5000    0.0000
  band No.  band energies     occupation
    225       3.1457      1.00000
    226       3.2103      1.00000
    227      10.4659      0.00000
    228      10.8845      0.00000
 k-point     4 :       0.3333    0.5000    0.0000
  band No.  band energies     occupation
    225       3.1197      1.00000
    226       3.2315      1.00000
    227      10.8173      0.00000
    228      11.1727      0.00000
 k-point     5 :       0.4000    0.0000    0.0000
  band No.  band energies     occupation
    225       3.2235      1.00000
    226       3.4267      1.00000
    227      10.7615      0.00000
    228      11.0219      0.00000
 k-point     6 :       0.2000    0.2000    0.0000
  band No.  band energies     occupation
    225       3.2256      1.00000
    226       3.4705      1.00000
    227       9.6386      0.00000
    228      10.4118      0.00000
 spin component 2
 k-point     1 :       0.0000    0.0000    0.0000
  band No.  band energies     occupation
    215       3.0383      1.00000
    216       3.1244      1.00000
    217       6.4769      0.00000
    218       6.6709      0.00000
 k-point     2 :       0.3333    0.0000    0.0000
  band No.  band energies     occupation
    215       3.2794      1.00000
    216       3.3295      1.00000
    217       6.5463      0.00000
    218       6.7583      0.00000
 k-point     3 :       0.0000    0.5000    0.0000
  band No.  band energies     occupation
    215       3.1302      1.00000
    216       3.1945      1.00000
    217       6.5562      0.00000
    218       6.7583      0.00000
 k-point     4 :       0.3333    0.5000    0.0000
  band No.  band energies     occupation
    215       3.1180      1.00000
    216       3.1685      1.00000
    217       6.5025      0.00000
    218       6.6558      0.00000
 k-point     5 :       0.4000    0.0000    0.0000
  band No.  band energies     occupation
    215       3.3083      1.00000
    216       3.3406      1.00000
    217       6.5732      0.00000
    218       6.7303      0.00000
 k-point     6 :       0.2000    0.2000    0.0000
  band No.  band energies     occupation
    215       3.0504      1.00000
    216       3.1371      1.00000
    217       6.4372      0.00000
    218       6.7089      0.00000
```

The valence top lies at Γ in spin 1 and the conduction bottom at (0.2, 0.2, 0) in spin 2, so the gap is 6.4372 − 3.5501 = 2.887 eV. Among these points the least direct gap is 3.217 eV, at (0.333, 0, 0). At the same settings the hybrid thus changes the gap by +1.165 eV. Those settings, with no rVV10, a lower cutoff and fewer points, take the gap from r²SCAN+rVV10+U's 1.892 to 1.722 eV, which no error bar here covers. Against the gap of the spectrum's own bands, HSE06's lies 2.8871 − 1.8920 = 0.9951 eV higher. Moving all their empty levels up by that puts their least direct gap at 1.922 + 0.995 = 2.92 eV.

These are the gaps within each spin, from the levels of those two runs.

| Spin | r²SCAN+U (eV) | HSE06 (eV) | Change |
| --- | --- | --- | --- |
| 1 | 4.304 | 5.460 | +1.156 |
| 2 | 1.892 | 3.097 | +1.205 |

So one shift doesn't suit every transition. The table of error bars also has the values with all of them moved by 1.205 eV, which shows what that could do to the permittivity and index.

For an error bar both were run again on a 2×2×1 mesh. First r²SCAN+U, then HSE06:

```
 spin component 1
 k-point     1 :       0.0000    0.0000    0.0000
  band No.  band energies     occupation
    225       4.0129      1.00000
    226       4.2950      1.00000
    227       8.6039      0.00000
    228       9.3813      0.00000
 spin component 2
 k-point     6 :       0.2000    0.2000    0.0000
  band No.  band energies     occupation
    215       3.8596      1.00000
    216       3.9418      1.00000
    217       6.0215      0.00000
    218       6.2808      0.00000
```

```
 spin component 1
 k-point     1 :       0.0000    0.0000    0.0000
  band No.  band energies     occupation
    225       3.2599      1.00000
    226       3.5488      1.00000
    227       9.0168      0.00000
    228       9.8007      0.00000
 spin component 2
 k-point     6 :       0.2000    0.2000    0.0000
  band No.  band energies     occupation
    215       3.0517      1.00000
    216       3.1383      1.00000
    217       6.4386      0.00000
    218       6.7103      0.00000
```

Here the gaps are 6.0215 − 4.2950 = 1.726 eV and 6.4386 − 3.5488 = 2.890 eV, so the hybrid's change is +1.163 eV. HSE06's gaps on the two meshes differ by |2.8871 − 2.8898| = 0.0027 eV.

Spin–orbit coupling was left out, since without a U no p, d or f shell of arsenic or a heavier element makes up 5% of either band edge.

#### Which transitions are allowed

A transition's oscillator strength along an axis is f = ΔE |r|² / (ħ²/2m), with r the dipole between its two states, read from VASP's file WAVEDER. It is added up over degenerate levels, for one spin. ħ²/2m is 3.810 eV Å². Here and below, physical constants are CODATA's. V1 is the highest filled band and C1 the lowest empty one. Here a transition counts as allowed if f reaches 0.05 along some axis, as forbidden if it stays under 0.001, and as weak in between. These are the lowest at the points of the further run, among those from at most the 11 highest filled bands to at most the 7 lowest empty ones, with r²SCAN+rVV10+U's own energies.

At Γ:

| ΔE (eV) | Spin | From | To | r² along x, y, z (Å²) | f along x | f along y | f along z | Kind |
| --- | --- | --- | --- | --- | --- | --- | --- | --- |
| 1.922 | 1 | V1 (O p 78% and Cu d 21%) | C1 (Cu d 78% and O p 18%) | 0.0009, 0.0001, 0.0003 | 0.0004 | 0.0001 | 0.0002 | forbidden |
| 2.199 | 1 | V2 (O p 78% and Cu d 21%) | C1 (Cu d 78% and O p 18%) | 0.0046, 0.0001, 0.0000 | 0.0027 | 0.0000 | 0.0000 | weak |
| 2.246 | 1 | V3 (O p 80% and Cu d 19%) | C1 (Cu d 78% and O p 18%) | 0.0026, 0.0003, 0.0003 | 0.0015 | 0.0002 | 0.0001 | weak |
| 2.291 | 2 | V1 (O p 72% and Cu d 25%) | C1 (Cu d 82% and O p 13%) | 0.0003, 0.0003, 0.0001 | 0.0002 | 0.0002 | 0.0001 | forbidden |
| 2.300 | 1 | V4 (O p 83% and Cu d 15%) | C1 (Cu d 78% and O p 18%) | 0.0008, 0.0000, 0.0009 | 0.0005 | 0.0000 | 0.0006 | forbidden |
| 2.367 | 2 | V2 (O p 71% and Cu d 26%) | C1 (Cu d 82% and O p 13%) | 0.0001, 0.0003, 0.0005 | 0.0001 | 0.0002 | 0.0003 | forbidden |
| 2.380 | 2 | V3 (O p 72% and Cu d 26%) | C1 (Cu d 82% and O p 13%) | 0.0000, 0.0000, 0.0001 | 0.0000 | 0.0000 | 0.0001 | forbidden |
| 2.476 | 1 | V5 (O p 77% and Cu d 20%) | C1 (Cu d 78% and O p 18%) | 0.0013, 0.0007, 0.0021 | 0.0008 | 0.0005 | 0.0013 | weak |
| 2.506 | 2 | V4 (O p 71% and Cu d 27%) | C1 (Cu d 82% and O p 13%) | 0.0000, 0.0005, 0.0038 | 0.0000 | 0.0003 | 0.0025 | weak |
| 2.533 | 1 | V6 (O p 79% and Cu d 18%) | C1 (Cu d 78% and O p 18%) | 0.0008, 0.0019, 0.0007 | 0.0005 | 0.0013 | 0.0005 | weak |
| 2.550 | 2 | V5 (O p 66% and Cu d 31%) | C1 (Cu d 82% and O p 13%) | 0.0017, 0.0001, 0.0022 | 0.0012 | 0.0000 | 0.0015 | weak |
| 2.614 | 1 | V7 (O p 74% and Cu d 23%) | C1 (Cu d 78% and O p 18%) | 0.0000, 0.0024, 0.0039 | 0.0000 | 0.0016 | 0.0027 | weak |

At (0.4, 0, 0):

| ΔE (eV) | Spin | From | To | r² along x, y, z (Å²) | f along x | f along y | f along z | Kind |
| --- | --- | --- | --- | --- | --- | --- | --- | --- |
| 2.084 | 1 | V1 (O p 75% and Cu d 24%) | C1 (Cu d 79% and O p 17%) | 0.0000, 0.0001, 0.0001 | 0.0000 | 0.0000 | 0.0000 | forbidden |
| 2.184 | 2 | V1 (O p 66% and Cu d 32%) | C1 (Cu d 78% and O p 18%) | 0.0000, 0.0000, 0.0001 | 0.0000 | 0.0000 | 0.0000 | forbidden |
| 2.215 | 2 | V2 (O p 66% and Cu d 32%) | C1 (Cu d 78% and O p 18%) | 0.0000, 0.0000, 0.0001 | 0.0000 | 0.0000 | 0.0000 | forbidden |
| 2.281 | 1 | V2 (O p 75% and Cu d 23%) | C1 (Cu d 79% and O p 17%) | 0.0000, 0.0011, 0.0014 | 0.0000 | 0.0007 | 0.0008 | forbidden |
| 2.300 | 1 | V3 (O p 75% and Cu d 24%) | C1 (Cu d 79% and O p 17%) | 0.0000, 0.0083, 0.0050 | 0.0000 | 0.0050 | 0.0030 | weak |
| 2.345 | 2 | V1 (O p 66% and Cu d 32%) | C2 (Cu d 79% and O p 17%) | 0.0004, 0.0009, 0.0017 | 0.0003 | 0.0006 | 0.0010 | weak |
| 2.357 | 1 | V4 (O p 81% and Cu d 17%) | C1 (Cu d 79% and O p 17%) | 0.0000, 0.0010, 0.0020 | 0.0000 | 0.0006 | 0.0013 | weak |
| 2.370 | 2 | V3 (O p 61% and Cu d 37%) | C1 (Cu d 78% and O p 18%) | 0.0000, 0.0000, 0.0002 | 0.0000 | 0.0000 | 0.0001 | forbidden |
| 2.376 | 2 | V2 (O p 66% and Cu d 32%) | C2 (Cu d 79% and O p 17%) | 0.0002, 0.0002, 0.0000 | 0.0001 | 0.0001 | 0.0000 | forbidden |
| 2.427 | 1 | V5 (O p 80% and Cu d 18%) | C1 (Cu d 79% and O p 17%) | 0.0000, 0.0000, 0.0001 | 0.0000 | 0.0000 | 0.0001 | forbidden |
| 2.442 | 2 | V4 (O p 59% and Cu d 38%) | C1 (Cu d 78% and O p 18%) | 0.0000, 0.0000, 0.0002 | 0.0000 | 0.0000 | 0.0001 | forbidden |
| 2.531 | 2 | V3 (O p 61% and Cu d 37%) | C2 (Cu d 79% and O p 17%) | 0.0002, 0.0004, 0.0016 | 0.0001 | 0.0003 | 0.0011 | weak |

At (0.2, 0.2, 0):

| ΔE (eV) | Spin | From | To | r² along x, y, z (Å²) | f along x | f along y | f along z | Kind |
| --- | --- | --- | --- | --- | --- | --- | --- | --- |
| 2.024 | 1 | V1 (O p 75% and Cu d 24%) | C1 (Cu d 78% and O p 18%) | 0.0000, 0.0001, 0.0001 | 0.0000 | 0.0000 | 0.0001 | forbidden |
| 2.249 | 1 | V2 (O p 78% and Cu d 20%) | C1 (Cu d 78% and O p 18%) | 0.0012, 0.0005, 0.0016 | 0.0007 | 0.0003 | 0.0009 | forbidden |
| 2.250 | 2 | V1 (O p 74% and Cu d 23%) | C1 (Cu d 82% and O p 13%) | 0.0000, 0.0003, 0.0002 | 0.0000 | 0.0002 | 0.0001 | forbidden |
| 2.280 | 1 | V3 (O p 78% and Cu d 20%) | C1 (Cu d 78% and O p 18%) | 0.0033, 0.0004, 0.0046 | 0.0020 | 0.0002 | 0.0027 | weak |
| 2.330 | 2 | V2 (O p 72% and Cu d 26%) | C1 (Cu d 82% and O p 13%) | 0.0001, 0.0001, 0.0005 | 0.0001 | 0.0000 | 0.0003 | forbidden |
| 2.338 | 1 | V4 (O p 82% and Cu d 16%) | C1 (Cu d 78% and O p 18%) | 0.0000, 0.0001, 0.0005 | 0.0000 | 0.0001 | 0.0003 | forbidden |
| 2.414 | 2 | V3 (O p 67% and Cu d 31%) | C1 (Cu d 82% and O p 13%) | 0.0001, 0.0001, 0.0002 | 0.0001 | 0.0001 | 0.0002 | forbidden |
| 2.477 | 1 | V5 (O p 83% and Cu d 15%) | C1 (Cu d 78% and O p 18%) | 0.0005, 0.0004, 0.0043 | 0.0003 | 0.0003 | 0.0028 | weak |
| 2.500 | 2 | V4 (O p 65% and Cu d 32%) | C1 (Cu d 82% and O p 13%) | 0.0000, 0.0002, 0.0027 | 0.0000 | 0.0001 | 0.0018 | weak |
| 2.530 | 2 | V5 (O p 65% and Cu d 32%) | C1 (Cu d 82% and O p 13%) | 0.0011, 0.0001, 0.0009 | 0.0007 | 0.0001 | 0.0006 | forbidden |
| 2.604 | 1 | V6 (O p 80% and Cu d 18%) | C1 (Cu d 78% and O p 18%) | 0.0005, 0.0006, 0.0057 | 0.0003 | 0.0004 | 0.0039 | weak |
| 2.608 | 2 | V6 (O p 58% and Cu d 40%) | C1 (Cu d 82% and O p 13%) | 0.0001, 0.0001, 0.0006 | 0.0001 | 0.0001 | 0.0004 | forbidden |

The lowest transition, at Γ, goes from O p 78% and Cu d 21% to Cu d 78% and O p 18%. It is forbidden. None of the transitions listed is allowed.

#### The spectrum

These are rows of VASP's imaginary part, every 0.1 eV and then every 0.5, on the 4×4×1 mesh, from just under the gap, before any shift.

```
  frequency dependent IMAGINARY DIELECTRIC FUNCTION (independent particle, no local field effects) density-density
     E(ev)      X         Y         Z
    1.700000    0.000002    0.000000    0.000001
    1.800000    0.000073    0.000011    0.000031
    1.900000    0.000325    0.000073    0.000207
    2.000000    0.000387    0.000198    0.000433
    2.100000    0.001502    0.001038    0.001902
    2.200000    0.007404    0.007387    0.014845
    2.300000    0.013662    0.016273    0.036540
    2.400000    0.011682    0.012540    0.036120
    2.500000    0.009842    0.012550    0.039707
    2.600000    0.011802    0.018270    0.061482
    2.700000    0.038746    0.056405    0.126581
    2.800000    0.188982    0.212207    0.264596
    2.900000    0.454808    0.411104    0.392008
    3.000000    0.749579    0.696513    0.505253
    3.100000    0.981828    1.167079    0.669999
    3.200000    1.028267    1.447235    0.861655
    3.300000    1.098329    1.601138    0.946632
    3.400000    1.133057    1.496885    0.972484
    3.500000    1.235085    1.330068    1.048246
    3.600000    1.305969    1.175740    1.094085
    3.700000    1.115323    1.142128    1.174583
    3.800000    1.081488    1.134187    1.320828
    3.900000    1.189065    1.087419    1.284726
    4.000000    1.135534    1.001155    1.124057
    4.100000    1.050499    0.990260    1.039614
    4.200000    0.959015    0.944473    0.943778
    4.300000    0.832081    0.810281    0.857297
    4.400000    0.796034    0.692712    0.864278
    4.500000    0.781829    0.624235    0.908882
    4.600000    0.721561    0.586621    0.866382
    4.700000    0.681776    0.555876    0.782525
    4.800000    0.618460    0.511215    0.763818
    4.900000    0.533280    0.443010    0.792839
    5.000000    0.500291    0.491654    0.809607
    5.100000    0.534332    0.565758    0.833142
    5.200000    0.537509    0.568041    0.730328
    5.300000    0.579453    0.573245    0.650204
    5.400000    0.657040    0.552859    0.586037
    5.500000    0.741134    0.548166    0.563778
    5.600000    0.838624    0.644245    0.565875
    5.700000    0.775816    0.673894    0.572471
    5.800000    0.731404    0.683167    0.597223
    5.900000    0.739915    0.687551    0.597656
    6.000000    0.726724    0.692528    0.584519
    6.100000    0.790924    0.746302    0.598521
    6.200000    0.840658    0.804614    0.585745
    6.300000    0.818330    0.782874    0.596289
    6.400000    0.798929    0.795753    0.664379
    6.500000    0.937809    0.877541    0.704608
    6.600000    1.054125    0.952423    0.779162
    6.700000    0.901158    1.020095    0.909513
    6.800000    0.784814    1.055737    1.034483
    6.900000    0.718562    0.953514    1.070527
    7.000000    0.729272    0.919210    1.028099
    7.100000    0.818317    0.984317    0.990306
    7.200000    0.756506    0.976856    0.925700
    7.300000    0.765547    0.990635    0.918269
    7.400000    0.848633    1.215767    1.091710
    7.500000    0.975480    1.321888    1.385434
    7.600000    1.016737    1.335356    1.545362
    7.700000    1.050034    1.278885    1.551476
    7.800000    1.098538    1.351866    1.507105
    7.900000    1.198826    1.562549    1.352950
    8.000000    1.265293    1.679005    1.282744
    8.100000    1.434502    1.693330    1.307151
    8.200000    1.737015    1.875920    1.493627
    8.300000    1.863684    2.038353    1.672685
    8.400000    1.998551    2.084611    1.749579
    8.500000    2.134767    2.112429    1.963321
    8.600000    2.215649    2.247604    2.162211
    8.700000    2.355262    2.421648    2.282804
    8.800000    2.368272    2.477143    2.348946
    8.900000    2.373499    2.623116    2.462418
    9.000000    2.334190    2.787812    2.581988
    9.100000    2.404494    2.898463    2.598850
    9.200000    2.505929    2.935689    2.648136
    9.300000    2.657855    2.826280    2.692020
    9.400000    2.755567    2.774138    2.655732
    9.500000    2.764940    2.839362    2.742858
    9.600000    2.773303    2.867884    2.819846
    9.700000    2.866318    2.968245    2.803792
    9.800000    2.959465    3.093737    2.809820
    9.900000    2.830547    3.102360    2.798640
   10.000000    2.784809    3.007890    2.774818
   10.100000    2.874838    2.989670    2.739227
   10.200000    2.978108    3.079111    2.714065
   10.300000    3.117966    3.162683    2.632279
   10.400000    3.175041    3.168459    2.567053
   10.500000    3.189875    3.066894    2.588991
   10.600000    3.272632    2.996732    2.554423
   10.700000    3.324978    3.046496    2.513377
   10.800000    3.472523    3.074786    2.601882
   10.900000    3.532095    3.134546    2.697673
   11.000000    3.482982    3.251425    2.838210
   11.100000    3.519320    3.329135    2.899298
   11.200000    3.520710    3.348579    2.942589
   11.300000    3.644167    3.377515    2.983224
   11.400000    3.717048    3.290225    2.995479
   11.500000    3.637397    3.172820    2.934077
   11.600000    3.552638    3.139550    2.925807
   11.700000    3.483470    3.132723    2.964984
   11.800000    3.400214    3.029652    2.994527
   11.900000    3.404578    2.957093    3.005494
   12.000000    3.364311    2.928855    2.880119
   12.500000    3.099354    2.777380    2.602470
   13.000000    2.957513    2.788371    2.673037
   13.500000    2.653169    2.593258    2.615359
   14.000000    2.485365    2.330123    2.464301
   14.500000    2.224683    2.187442    2.566439
   15.000000    2.117801    2.076811    2.420224
   15.500000    2.319182    2.022901    2.381160
   16.000000    2.161736    1.940469    2.266721
   16.500000    2.154839    1.985224    2.149493
   17.000000    2.258091    2.202241    2.374551
   17.500000    2.094254    2.323508    2.337730
   18.000000    1.963675    2.307123    2.172314
   18.500000    1.979260    2.195375    2.045680
   19.000000    1.829885    1.975673    1.909223
   19.500000    1.645810    1.851010    1.730884
   20.000000    1.591240    1.746349    1.609931
   20.500000    1.428079    1.493805    1.533966
   21.000000    1.349583    1.314096    1.446258
   21.500000    1.262868    1.199678    1.326592
   22.000000    1.135285    1.102730    1.175878
   22.500000    1.039627    0.996821    1.042619
   23.000000    0.922473    0.929090    0.902041
   23.500000    0.888873    0.822517    0.853482
   24.000000    0.793401    0.751322    0.751212
```

Every transition under 30 eV was moved up by the 0.995 eV that brings the gap to HSE06's, with its dipole kept, and ε₁ was found again. That takes the mean static permittivity from 3.28 to 3.05, with principal values from 2.99 to 3.11.

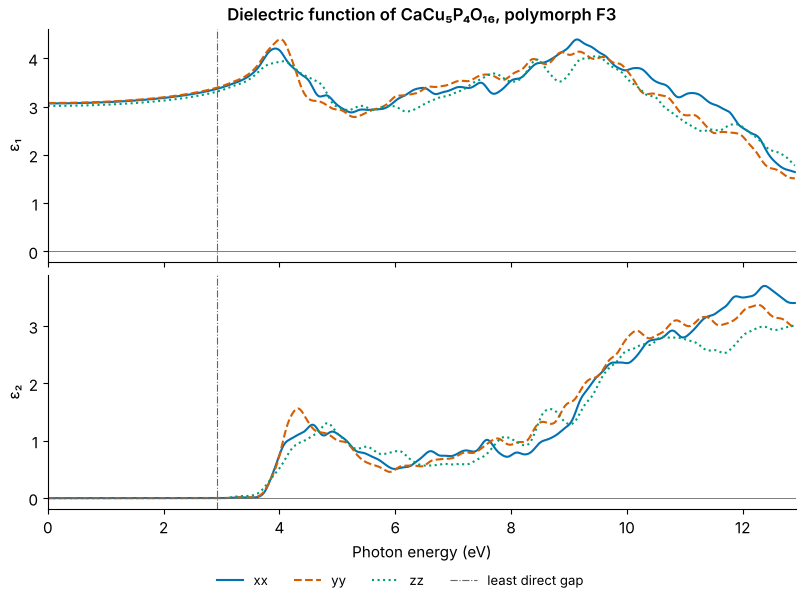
Ordering F3-3 (P1). The real (top) and imaginary (bottom) diagonal parts of the dielectric tensor from independent transitions in r²SCAN+rVV10+U, moved up by 1.00 eV to HSE06's gap, smoothed by 0.05 eV.

The table gives the tensor that results, in the axes above, each value as a mean over 0.02 eV. The complex index is n + ik = √ε, the absorption coefficient is α = 4πk/λ, and the reflectance face on is |(√ε − 1)/(√ε + 1)|². In the table n, k and α are those of the mean of the tensor's diagonal, and R is the mean over its three principal polarisations.

| Energy (eV) | ε₁ xx | ε₁ yy | ε₁ zz | ε₁ xy | ε₁ xz | ε₁ yz | ε₂ xx | ε₂ yy | ε₂ zz | ε₂ xy | ε₂ xz | ε₂ yz | n | k | α (1/µm) | R (%) |
| --- | --- | --- | --- | --- | --- | --- | --- | --- | --- | --- | --- | --- | --- | --- | --- | --- |
| 0.0 | 3.07 | 3.08 | 3.01 | -0.04 | 0.02 | 0.02 | 0.00 | 0.00 | 0.00 | 0.00 | 0.00 | 0.00 | 1.747 | 0.000 | 0.00 | 7.4 |
| 0.5 | 3.07 | 3.08 | 3.02 | -0.04 | 0.02 | 0.02 | 0.00 | 0.00 | 0.00 | 0.00 | 0.00 | 0.00 | 1.749 | 0.000 | 0.00 | 7.4 |
| 1.0 | 3.09 | 3.10 | 3.04 | -0.05 | 0.02 | 0.02 | 0.00 | 0.00 | 0.00 | 0.00 | 0.00 | 0.00 | 1.754 | 0.000 | 0.00 | 7.5 |
| 1.5 | 3.13 | 3.14 | 3.07 | -0.05 | 0.02 | 0.02 | 0.00 | 0.00 | 0.00 | 0.00 | 0.00 | 0.00 | 1.764 | 0.000 | 0.00 | 7.6 |
| 2.0 | 3.18 | 3.19 | 3.12 | -0.06 | 0.02 | 0.03 | 0.00 | 0.00 | 0.00 | 0.00 | 0.00 | 0.00 | 1.779 | 0.000 | 0.00 | 7.9 |
| 2.1 | 3.19 | 3.21 | 3.14 | -0.06 | 0.02 | 0.03 | 0.00 | 0.00 | 0.00 | 0.00 | 0.00 | 0.00 | 1.783 | 0.000 | 0.00 | 7.9 |
| 2.2 | 3.21 | 3.22 | 3.15 | -0.06 | 0.02 | 0.03 | 0.00 | 0.00 | 0.00 | 0.00 | 0.00 | 0.00 | 1.787 | 0.000 | 0.00 | 8.0 |
| 2.3 | 3.22 | 3.24 | 3.17 | -0.07 | 0.02 | 0.03 | 0.00 | 0.00 | 0.00 | 0.00 | 0.00 | 0.00 | 1.792 | 0.000 | 0.00 | 8.0 |
| 2.4 | 3.24 | 3.26 | 3.19 | -0.07 | 0.02 | 0.03 | 0.00 | 0.00 | 0.00 | 0.00 | 0.00 | 0.00 | 1.797 | 0.000 | 0.00 | 8.1 |
| 2.5 | 3.26 | 3.28 | 3.20 | -0.07 | 0.02 | 0.03 | 0.00 | 0.00 | 0.00 | 0.00 | 0.00 | 0.00 | 1.802 | 0.000 | 0.00 | 8.2 |
| 2.6 | 3.28 | 3.30 | 3.23 | -0.08 | 0.03 | 0.03 | 0.00 | 0.00 | 0.00 | 0.00 | 0.00 | 0.00 | 1.808 | 0.000 | 0.00 | 8.3 |
| 2.7 | 3.31 | 3.33 | 3.25 | -0.08 | 0.03 | 0.03 | 0.00 | 0.00 | 0.00 | 0.00 | 0.00 | 0.00 | 1.815 | 0.000 | 0.00 | 8.4 |
| 2.8 | 3.33 | 3.35 | 3.27 | -0.08 | 0.03 | 0.03 | 0.00 | 0.00 | 0.00 | 0.00 | 0.00 | 0.00 | 1.822 | 0.000 | 0.00 | 8.5 |
| 2.9 | 3.36 | 3.39 | 3.30 | -0.09 | 0.03 | 0.04 | 0.00 | 0.00 | 0.00 | 0.00 | 0.00 | 0.00 | 1.830 | 0.000 | 0.00 | 8.6 |
| 3.0 | 3.39 | 3.42 | 3.34 | -0.10 | 0.03 | 0.04 | 0.00 | 0.00 | 0.00 | 0.00 | 0.00 | 0.00 | 1.840 | 0.000 | 0.00 | 8.7 |
| 3.1 | 3.43 | 3.46 | 3.38 | -0.10 | 0.03 | 0.05 | 0.00 | 0.00 | 0.00 | 0.00 | 0.00 | 0.00 | 1.851 | 0.000 | 0.01 | 8.9 |
| 3.2 | 3.48 | 3.51 | 3.43 | -0.11 | 0.04 | 0.05 | 0.01 | 0.01 | 0.02 | 0.00 | 0.00 | 0.01 | 1.864 | 0.003 | 0.09 | 9.1 |
| 3.3 | 3.52 | 3.56 | 3.46 | -0.13 | 0.04 | 0.05 | 0.01 | 0.02 | 0.04 | 0.00 | 0.01 | 0.01 | 1.875 | 0.006 | 0.20 | 9.3 |
| 3.4 | 3.58 | 3.62 | 3.51 | -0.14 | 0.04 | 0.05 | 0.01 | 0.01 | 0.04 | 0.00 | 0.01 | 0.01 | 1.889 | 0.005 | 0.18 | 9.5 |
| 3.5 | 3.65 | 3.70 | 3.58 | -0.16 | 0.04 | 0.06 | 0.01 | 0.01 | 0.04 | 0.00 | 0.01 | 0.01 | 1.909 | 0.005 | 0.20 | 9.8 |
| 3.6 | 3.76 | 3.81 | 3.68 | -0.19 | 0.05 | 0.07 | 0.01 | 0.02 | 0.06 | 0.00 | 0.01 | 0.02 | 1.936 | 0.008 | 0.29 | 10.2 |
| 3.7 | 3.92 | 3.99 | 3.79 | -0.25 | 0.06 | 0.09 | 0.04 | 0.06 | 0.13 | -0.01 | 0.01 | 0.04 | 1.975 | 0.020 | 0.75 | 10.7 |
| 3.8 | 4.12 | 4.17 | 3.88 | -0.31 | 0.07 | 0.07 | 0.20 | 0.22 | 0.27 | -0.09 | 0.04 | 0.08 | 2.015 | 0.058 | 2.22 | 11.4 |
| 3.9 | 4.21 | 4.29 | 3.90 | -0.31 | 0.03 | 0.04 | 0.47 | 0.43 | 0.40 | -0.19 | 0.05 | 0.10 | 2.036 | 0.106 | 4.19 | 11.7 |
| 4.0 | 4.19 | 4.42 | 3.93 | -0.27 | 0.05 | 0.00 | 0.76 | 0.72 | 0.52 | -0.27 | 0.02 | 0.08 | 2.051 | 0.163 | 6.59 | 12.1 |
| 4.1 | 3.99 | 4.34 | 3.95 | -0.22 | 0.08 | 0.01 | 0.99 | 1.18 | 0.68 | -0.30 | 0.05 | 0.06 | 2.036 | 0.232 | 9.66 | 12.2 |
| 4.2 | 3.84 | 4.02 | 3.87 | -0.19 | 0.05 | 0.00 | 1.03 | 1.44 | 0.86 | -0.38 | 0.09 | 0.07 | 1.996 | 0.278 | 11.84 | 11.9 |
| 4.3 | 3.74 | 3.68 | 3.75 | -0.06 | 0.03 | -0.01 | 1.10 | 1.59 | 0.95 | -0.46 | 0.11 | 0.04 | 1.955 | 0.310 | 13.52 | 11.6 |
| 4.4 | 3.64 | 3.31 | 3.66 | 0.09 | 0.00 | 0.02 | 1.13 | 1.50 | 0.99 | -0.42 | 0.11 | 0.04 | 1.907 | 0.316 | 14.11 | 11.0 |
| 4.5 | 3.57 | 3.16 | 3.61 | 0.22 | -0.05 | 0.01 | 1.24 | 1.32 | 1.04 | -0.30 | 0.12 | 0.09 | 1.884 | 0.318 | 14.52 | 10.6 |
| 4.6 | 3.32 | 3.12 | 3.55 | 0.18 | -0.10 | -0.08 | 1.31 | 1.18 | 1.10 | -0.11 | 0.06 | 0.06 | 1.853 | 0.322 | 15.02 | 10.1 |
| 4.7 | 3.18 | 3.11 | 3.50 | 0.05 | -0.08 | -0.03 | 1.11 | 1.15 | 1.19 | -0.09 | 0.00 | -0.04 | 1.833 | 0.314 | 14.95 | 9.8 |
| 4.8 | 3.26 | 3.05 | 3.34 | -0.02 | -0.04 | 0.03 | 1.09 | 1.13 | 1.32 | -0.12 | -0.03 | 0.00 | 1.822 | 0.324 | 15.79 | 9.7 |
| 4.9 | 3.16 | 2.96 | 3.07 | -0.05 | 0.02 | 0.00 | 1.18 | 1.08 | 1.27 | -0.21 | 0.00 | -0.01 | 1.781 | 0.330 | 16.40 | 9.2 |
| 5.0 | 3.02 | 2.94 | 2.99 | 0.00 | -0.02 | 0.06 | 1.12 | 1.00 | 1.12 | -0.27 | 0.06 | -0.05 | 1.755 | 0.308 | 15.60 | 8.7 |
| 5.1 | 2.95 | 2.92 | 2.95 | 0.08 | -0.08 | 0.12 | 1.05 | 0.99 | 1.04 | -0.30 | 0.00 | 0.01 | 1.740 | 0.295 | 15.27 | 8.4 |
| 5.2 | 2.88 | 2.82 | 2.92 | 0.16 | -0.04 | 0.12 | 0.96 | 0.95 | 0.94 | -0.25 | -0.05 | 0.08 | 1.717 | 0.276 | 14.57 | 8.0 |
| 5.3 | 2.89 | 2.77 | 2.97 | 0.17 | 0.00 | 0.07 | 0.83 | 0.80 | 0.85 | -0.19 | -0.05 | 0.14 | 1.713 | 0.241 | 12.95 | 7.7 |
| 5.4 | 2.95 | 2.82 | 3.03 | 0.18 | 0.03 | 0.01 | 0.80 | 0.69 | 0.87 | -0.15 | -0.03 | 0.13 | 1.727 | 0.227 | 12.45 | 7.8 |
| 5.5 | 2.93 | 2.88 | 2.99 | 0.14 | 0.03 | 0.00 | 0.78 | 0.62 | 0.91 | -0.12 | -0.01 | 0.10 | 1.727 | 0.222 | 12.40 | 7.8 |
| 5.6 | 2.94 | 2.93 | 2.93 | 0.13 | 0.03 | 0.03 | 0.72 | 0.59 | 0.86 | -0.15 | 0.00 | 0.14 | 1.725 | 0.209 | 11.88 | 7.7 |
| 5.7 | 2.94 | 2.97 | 2.94 | 0.18 | 0.04 | -0.05 | 0.68 | 0.56 | 0.78 | -0.16 | 0.01 | 0.18 | 1.728 | 0.195 | 11.24 | 7.7 |
| 5.8 | 2.95 | 3.00 | 3.01 | 0.22 | 0.04 | -0.12 | 0.61 | 0.50 | 0.76 | -0.12 | 0.04 | 0.13 | 1.737 | 0.180 | 10.56 | 7.7 |
| 5.9 | 3.01 | 3.10 | 3.02 | 0.21 | 0.01 | -0.13 | 0.53 | 0.44 | 0.80 | -0.07 | 0.05 | 0.06 | 1.753 | 0.168 | 10.07 | 7.9 |
| 6.0 | 3.12 | 3.22 | 3.01 | 0.19 | -0.02 | -0.09 | 0.50 | 0.49 | 0.81 | -0.03 | 0.04 | 0.01 | 1.774 | 0.170 | 10.33 | 8.2 |
| 6.1 | 3.20 | 3.23 | 2.93 | 0.16 | -0.02 | -0.05 | 0.54 | 0.57 | 0.83 | -0.02 | -0.01 | 0.02 | 1.776 | 0.181 | 11.20 | 8.2 |
| 6.2 | 3.25 | 3.24 | 2.89 | 0.17 | 0.02 | -0.06 | 0.54 | 0.57 | 0.73 | -0.03 | 0.00 | 0.05 | 1.776 | 0.172 | 10.78 | 8.2 |
| 6.3 | 3.35 | 3.26 | 2.92 | 0.17 | 0.01 | -0.09 | 0.58 | 0.57 | 0.65 | 0.02 | 0.02 | 0.04 | 1.790 | 0.168 | 10.70 | 8.4 |
| 6.4 | 3.38 | 3.29 | 2.98 | 0.13 | 0.02 | -0.08 | 0.66 | 0.56 | 0.59 | 0.05 | 0.00 | 0.01 | 1.801 | 0.167 | 10.85 | 8.5 |
| 6.5 | 3.40 | 3.38 | 3.06 | 0.10 | 0.04 | -0.07 | 0.75 | 0.55 | 0.57 | 0.05 | 0.03 | 0.00 | 1.818 | 0.171 | 11.27 | 8.8 |
| 6.6 | 3.32 | 3.43 | 3.11 | 0.06 | 0.02 | -0.05 | 0.84 | 0.65 | 0.57 | 0.07 | 0.06 | 0.00 | 1.823 | 0.188 | 12.59 | 8.9 |
| 6.7 | 3.24 | 3.40 | 3.16 | -0.01 | -0.02 | -0.05 | 0.77 | 0.67 | 0.57 | 0.02 | 0.05 | 0.01 | 1.817 | 0.185 | 12.55 | 8.8 |
| 6.8 | 3.30 | 3.43 | 3.20 | 0.02 | -0.01 | -0.07 | 0.73 | 0.68 | 0.60 | -0.06 | 0.01 | 0.00 | 1.829 | 0.183 | 12.65 | 9.0 |
| 6.9 | 3.31 | 3.44 | 3.22 | 0.06 | 0.01 | -0.06 | 0.74 | 0.69 | 0.60 | -0.05 | 0.04 | -0.01 | 1.832 | 0.184 | 12.86 | 9.0 |
| 7.0 | 3.37 | 3.50 | 3.27 | 0.05 | -0.01 | -0.07 | 0.73 | 0.69 | 0.58 | -0.03 | 0.06 | -0.02 | 1.848 | 0.181 | 12.86 | 9.2 |
| 7.1 | 3.41 | 3.54 | 3.31 | 0.05 | -0.04 | -0.05 | 0.79 | 0.76 | 0.60 | -0.05 | 0.05 | -0.05 | 1.860 | 0.193 | 13.86 | 9.5 |
| 7.2 | 3.39 | 3.53 | 3.36 | 0.08 | -0.06 | -0.02 | 0.84 | 0.81 | 0.59 | -0.05 | 0.03 | -0.03 | 1.862 | 0.200 | 14.56 | 9.5 |
| 7.3 | 3.38 | 3.53 | 3.46 | 0.07 | -0.07 | -0.02 | 0.82 | 0.78 | 0.60 | -0.02 | 0.00 | -0.02 | 1.870 | 0.196 | 14.51 | 9.6 |
| 7.4 | 3.46 | 3.61 | 3.53 | 0.05 | -0.06 | -0.02 | 0.80 | 0.80 | 0.67 | -0.03 | -0.04 | -0.03 | 1.890 | 0.201 | 15.06 | 9.9 |
| 7.5 | 3.52 | 3.66 | 3.58 | 0.08 | -0.03 | -0.01 | 0.95 | 0.88 | 0.71 | -0.03 | -0.06 | -0.02 | 1.907 | 0.221 | 16.82 | 10.3 |
| 7.6 | 3.35 | 3.67 | 3.66 | 0.05 | 0.03 | 0.00 | 1.05 | 0.96 | 0.78 | 0.01 | -0.09 | -0.01 | 1.902 | 0.244 | 18.83 | 10.3 |
| 7.7 | 3.24 | 3.64 | 3.69 | 0.01 | 0.09 | -0.01 | 0.89 | 1.03 | 0.91 | -0.02 | -0.03 | 0.05 | 1.895 | 0.249 | 19.46 | 10.2 |
| 7.8 | 3.31 | 3.56 | 3.66 | -0.01 | 0.10 | -0.09 | 0.78 | 1.05 | 1.03 | -0.05 | 0.04 | 0.03 | 1.890 | 0.252 | 19.90 | 10.2 |
| 7.9 | 3.41 | 3.55 | 3.56 | 0.01 | 0.04 | -0.11 | 0.72 | 0.95 | 1.08 | -0.11 | 0.10 | -0.06 | 1.888 | 0.243 | 19.44 | 10.1 |
| 8.0 | 3.56 | 3.66 | 3.51 | 0.08 | -0.02 | -0.05 | 0.74 | 0.92 | 1.03 | -0.12 | 0.07 | -0.12 | 1.905 | 0.236 | 19.10 | 10.3 |
| 8.1 | 3.57 | 3.73 | 3.52 | 0.11 | -0.05 | 0.03 | 0.82 | 0.98 | 0.98 | -0.05 | 0.04 | -0.11 | 1.914 | 0.242 | 19.83 | 10.5 |
| 8.2 | 3.61 | 3.77 | 3.60 | 0.04 | -0.03 | 0.06 | 0.76 | 0.98 | 0.92 | -0.03 | 0.00 | -0.04 | 1.927 | 0.229 | 19.07 | 10.6 |
| 8.3 | 3.74 | 3.93 | 3.78 | 0.03 | 0.00 | 0.00 | 0.77 | 1.00 | 0.92 | -0.09 | 0.01 | 0.00 | 1.967 | 0.228 | 19.15 | 11.2 |
| 8.4 | 3.88 | 4.01 | 3.98 | 0.07 | -0.01 | 0.00 | 0.85 | 1.22 | 1.10 | -0.11 | 0.02 | -0.07 | 2.006 | 0.264 | 22.44 | 11.9 |
| 8.5 | 3.91 | 3.92 | 3.97 | 0.09 | 0.00 | 0.10 | 0.98 | 1.33 | 1.40 | -0.09 | 0.00 | -0.04 | 2.006 | 0.309 | 26.60 | 12.2 |
| 8.6 | 3.92 | 3.87 | 3.77 | 0.09 | 0.01 | 0.06 | 1.01 | 1.33 | 1.55 | -0.06 | 0.02 | 0.08 | 1.990 | 0.325 | 28.37 | 12.0 |
| 8.7 | 3.99 | 3.93 | 3.64 | 0.04 | 0.00 | -0.04 | 1.05 | 1.28 | 1.56 | -0.06 | 0.02 | 0.04 | 1.990 | 0.326 | 28.75 | 12.1 |
| 8.8 | 4.07 | 4.09 | 3.51 | 0.00 | 0.00 | -0.02 | 1.11 | 1.36 | 1.50 | -0.13 | 0.03 | 0.00 | 2.000 | 0.330 | 29.44 | 12.2 |
| 8.9 | 4.14 | 4.14 | 3.53 | 0.05 | -0.01 | -0.04 | 1.21 | 1.57 | 1.35 | -0.23 | 0.04 | 0.01 | 2.014 | 0.341 | 30.80 | 12.5 |
| 9.0 | 4.23 | 4.05 | 3.66 | 0.16 | -0.03 | -0.05 | 1.26 | 1.68 | 1.28 | -0.25 | 0.05 | -0.03 | 2.025 | 0.347 | 31.68 | 12.7 |
| 9.1 | 4.40 | 4.11 | 3.86 | 0.24 | -0.06 | -0.01 | 1.45 | 1.70 | 1.31 | -0.22 | 0.02 | -0.07 | 2.063 | 0.360 | 33.22 | 13.3 |
| 9.2 | 4.37 | 4.15 | 4.00 | 0.33 | -0.03 | 0.02 | 1.75 | 1.89 | 1.51 | -0.17 | 0.00 | -0.04 | 2.083 | 0.412 | 38.38 | 13.9 |
| 9.3 | 4.28 | 4.07 | 3.99 | 0.35 | -0.04 | -0.01 | 1.86 | 2.04 | 1.67 | -0.03 | 0.02 | -0.02 | 2.077 | 0.448 | 42.19 | 14.1 |
| 9.4 | 4.24 | 3.98 | 4.02 | 0.26 | -0.05 | -0.01 | 2.02 | 2.09 | 1.77 | 0.03 | 0.00 | -0.07 | 2.074 | 0.472 | 45.00 | 14.2 |
| 9.5 | 4.13 | 4.00 | 4.07 | 0.24 | -0.07 | 0.04 | 2.14 | 2.11 | 1.98 | 0.03 | -0.01 | -0.09 | 2.077 | 0.499 | 48.09 | 14.5 |
| 9.6 | 4.08 | 4.05 | 3.97 | 0.18 | -0.07 | 0.08 | 2.22 | 2.26 | 2.17 | 0.04 | -0.06 | -0.06 | 2.077 | 0.533 | 51.87 | 14.8 |
| 9.7 | 3.97 | 3.96 | 3.86 | 0.17 | -0.03 | 0.11 | 2.36 | 2.43 | 2.28 | -0.03 | -0.09 | -0.03 | 2.063 | 0.571 | 56.17 | 15.0 |
| 9.8 | 3.83 | 3.89 | 3.79 | 0.23 | 0.01 | 0.12 | 2.36 | 2.48 | 2.35 | -0.05 | -0.09 | 0.02 | 2.044 | 0.586 | 58.18 | 14.9 |
| 9.9 | 3.77 | 3.89 | 3.74 | 0.28 | 0.04 | 0.10 | 2.37 | 2.64 | 2.48 | -0.01 | -0.09 | 0.07 | 2.043 | 0.611 | 61.29 | 15.2 |
| 10.0 | 3.74 | 3.75 | 3.58 | 0.26 | 0.09 | 0.06 | 2.34 | 2.79 | 2.59 | 0.05 | -0.07 | 0.11 | 2.023 | 0.636 | 64.46 | 15.2 |
| 10.1 | 3.80 | 3.59 | 3.48 | 0.25 | 0.10 | -0.01 | 2.40 | 2.90 | 2.59 | 0.04 | 0.00 | 0.10 | 2.013 | 0.653 | 66.90 | 15.3 |
| 10.2 | 3.80 | 3.38 | 3.40 | 0.27 | 0.08 | -0.02 | 2.51 | 2.93 | 2.65 | 0.06 | 0.02 | 0.08 | 1.996 | 0.676 | 69.88 | 15.4 |
| 10.3 | 3.75 | 3.25 | 3.27 | 0.28 | 0.07 | -0.07 | 2.67 | 2.82 | 2.70 | 0.09 | 0.06 | 0.04 | 1.975 | 0.691 | 72.13 | 15.3 |
| 10.4 | 3.61 | 3.27 | 3.21 | 0.27 | 0.02 | 0.00 | 2.76 | 2.77 | 2.65 | 0.11 | 0.08 | -0.05 | 1.961 | 0.695 | 73.30 | 15.2 |
| 10.5 | 3.51 | 3.27 | 3.21 | 0.29 | -0.03 | 0.08 | 2.76 | 2.84 | 2.75 | 0.13 | 0.02 | 0.03 | 1.959 | 0.710 | 75.61 | 15.4 |
| 10.6 | 3.47 | 3.23 | 3.04 | 0.31 | 0.05 | 0.04 | 2.78 | 2.87 | 2.83 | 0.19 | -0.01 | 0.11 | 1.943 | 0.728 | 78.20 | 15.4 |
| 10.7 | 3.44 | 3.21 | 2.94 | 0.25 | 0.05 | -0.04 | 2.87 | 2.98 | 2.80 | 0.28 | 0.09 | 0.12 | 1.937 | 0.744 | 80.68 | 15.6 |
| 10.8 | 3.27 | 3.08 | 2.86 | 0.17 | -0.04 | -0.07 | 2.95 | 3.10 | 2.80 | 0.29 | 0.09 | 0.08 | 1.914 | 0.771 | 84.34 | 15.7 |
| 10.9 | 3.17 | 2.89 | 2.77 | 0.12 | -0.04 | -0.11 | 2.82 | 3.10 | 2.80 | 0.28 | 0.02 | 0.05 | 1.881 | 0.773 | 85.39 | 15.4 |
| 11.0 | 3.25 | 2.81 | 2.67 | 0.07 | -0.01 | -0.09 | 2.79 | 3.01 | 2.77 | 0.27 | 0.03 | -0.01 | 1.870 | 0.764 | 85.23 | 15.2 |
| 11.1 | 3.29 | 2.82 | 2.61 | 0.05 | -0.03 | -0.05 | 2.89 | 2.99 | 2.74 | 0.22 | 0.06 | 0.00 | 1.870 | 0.768 | 86.35 | 15.3 |
| 11.2 | 3.28 | 2.83 | 2.54 | 0.05 | -0.06 | -0.06 | 2.98 | 3.09 | 2.72 | 0.21 | 0.03 | -0.01 | 1.869 | 0.783 | 88.91 | 15.5 |
| 11.3 | 3.21 | 2.69 | 2.48 | 0.04 | -0.04 | -0.05 | 3.11 | 3.16 | 2.63 | 0.21 | 0.04 | -0.01 | 1.853 | 0.800 | 91.65 | 15.6 |
| 11.4 | 3.10 | 2.55 | 2.52 | 0.02 | -0.11 | -0.06 | 3.18 | 3.17 | 2.57 | 0.18 | 0.03 | -0.02 | 1.837 | 0.808 | 93.37 | 15.5 |
| 11.5 | 3.04 | 2.43 | 2.53 | 0.07 | -0.11 | -0.06 | 3.19 | 3.07 | 2.59 | 0.17 | -0.05 | -0.05 | 1.823 | 0.809 | 94.26 | 15.4 |
| 11.6 | 3.00 | 2.48 | 2.49 | 0.04 | -0.07 | -0.03 | 3.28 | 3.00 | 2.56 | 0.23 | -0.07 | -0.05 | 1.820 | 0.809 | 95.16 | 15.4 |
| 11.7 | 2.93 | 2.47 | 2.57 | -0.01 | -0.05 | -0.03 | 3.33 | 3.04 | 2.51 | 0.19 | -0.10 | -0.05 | 1.821 | 0.813 | 96.36 | 15.5 |
| 11.8 | 2.88 | 2.47 | 2.63 | -0.01 | 0.01 | -0.01 | 3.47 | 3.07 | 2.61 | 0.19 | -0.10 | -0.06 | 1.831 | 0.833 | 99.62 | 15.9 |
| 11.9 | 2.65 | 2.45 | 2.64 | -0.04 | 0.04 | -0.02 | 3.53 | 3.13 | 2.71 | 0.16 | -0.06 | -0.04 | 1.821 | 0.858 | 103.46 | 16.2 |
| 12.0 | 2.56 | 2.40 | 2.58 | -0.01 | 0.02 | -0.02 | 3.49 | 3.26 | 2.84 | 0.12 | -0.01 | -0.07 | 1.814 | 0.881 | 107.21 | 16.6 |
| 12.1 | 2.48 | 2.23 | 2.47 | 0.02 | -0.02 | 0.01 | 3.52 | 3.33 | 2.89 | 0.16 | -0.05 | -0.09 | 1.793 | 0.906 | 111.06 | 16.8 |
| 12.2 | 2.42 | 2.12 | 2.40 | -0.05 | 0.01 | 0.06 | 3.53 | 3.35 | 2.94 | 0.21 | -0.08 | -0.07 | 1.778 | 0.921 | 113.83 | 17.0 |
| 12.3 | 2.35 | 1.94 | 2.29 | -0.12 | 0.04 | 0.08 | 3.66 | 3.38 | 2.99 | 0.13 | -0.08 | -0.02 | 1.760 | 0.950 | 118.48 | 17.4 |
| 12.4 | 2.09 | 1.77 | 2.16 | -0.09 | 0.07 | 0.05 | 3.72 | 3.28 | 3.00 | 0.04 | -0.06 | 0.01 | 1.717 | 0.970 | 121.89 | 17.5 |
| 12.5 | 1.92 | 1.72 | 2.08 | 0.00 | 0.08 | 0.01 | 3.63 | 3.17 | 2.93 | 0.02 | -0.03 | 0.01 | 1.684 | 0.963 | 122.02 | 17.2 |
| 12.6 | 1.81 | 1.70 | 2.06 | 0.03 | 0.05 | 0.03 | 3.55 | 3.14 | 2.93 | 0.10 | -0.02 | -0.02 | 1.668 | 0.962 | 122.87 | 17.1 |
| 12.7 | 1.71 | 1.60 | 2.00 | -0.05 | 0.07 | 0.05 | 3.47 | 3.13 | 2.96 | 0.12 | -0.06 | 0.03 | 1.646 | 0.968 | 124.62 | 17.1 |
| 12.8 | 1.69 | 1.52 | 1.91 | -0.05 | 0.13 | -0.01 | 3.40 | 3.04 | 3.00 | 0.03 | -0.02 | 0.05 | 1.625 | 0.967 | 125.48 | 17.0 |
| 12.9 | 1.63 | 1.51 | 1.75 | 0.01 | 0.09 | -0.02 | 3.40 | 2.96 | 3.00 | 0.02 | 0.03 | 0.01 | 1.605 | 0.972 | 127.10 | 17.0 |
| 13.0 | 1.57 | 1.54 | 1.61 | 0.06 | 0.06 | -0.02 | 3.36 | 2.92 | 2.87 | 0.05 | 0.02 | 0.00 | 1.582 | 0.964 | 127.05 | 16.7 |
| 13.5 | 1.24 | 1.36 | 1.63 | 0.09 | 0.05 | 0.04 | 3.10 | 2.78 | 2.61 | 0.15 | 0.06 | -0.05 | 1.512 | 0.936 | 128.09 | 15.9 |
| 14.0 | 0.90 | 1.24 | 1.53 | 0.06 | -0.05 | 0.04 | 2.95 | 2.78 | 2.67 | 0.14 | 0.11 | 0.05 | 1.462 | 0.957 | 135.83 | 16.3 |
| 14.5 | 0.85 | 0.83 | 1.31 | -0.10 | -0.01 | 0.08 | 2.65 | 2.59 | 2.61 | 0.16 | 0.05 | 0.01 | 1.378 | 0.950 | 139.61 | 16.1 |
| 15.0 | 0.74 | 0.86 | 1.17 | -0.07 | -0.04 | 0.03 | 2.48 | 2.33 | 2.46 | 0.07 | 0.04 | 0.00 | 1.327 | 0.914 | 138.96 | 15.2 |
| 15.5 | 0.72 | 0.96 | 1.13 | -0.08 | -0.05 | -0.05 | 2.22 | 2.19 | 2.57 | 0.02 | 0.03 | 0.10 | 1.312 | 0.886 | 139.14 | 14.5 |
| 16.0 | 0.89 | 0.92 | 1.01 | -0.01 | -0.07 | 0.00 | 2.12 | 2.08 | 2.42 | 0.04 | 0.02 | -0.04 | 1.292 | 0.854 | 138.49 | 13.6 |
| 16.5 | 0.82 | 0.83 | 0.96 | -0.03 | -0.06 | 0.01 | 2.32 | 2.02 | 2.38 | 0.10 | -0.04 | -0.02 | 1.279 | 0.875 | 146.30 | 14.1 |
| 17.0 | 0.65 | 0.84 | 0.84 | -0.05 | 0.00 | 0.05 | 2.16 | 1.94 | 2.27 | 0.15 | -0.05 | 0.04 | 1.231 | 0.862 | 148.46 | 13.9 |
| 17.5 | 0.66 | 0.90 | 0.77 | -0.18 | 0.00 | 0.07 | 2.16 | 1.99 | 2.15 | 0.08 | 0.00 | 0.03 | 1.228 | 0.854 | 151.55 | 13.8 |
| 18.0 | 0.50 | 0.97 | 0.75 | -0.18 | -0.03 | -0.06 | 2.26 | 2.20 | 2.38 | 0.10 | -0.04 | 0.01 | 1.252 | 0.910 | 165.99 | 15.3 |
| 18.5 | 0.35 | 0.72 | 0.47 | -0.21 | 0.02 | -0.05 | 2.09 | 2.33 | 2.34 | -0.04 | -0.03 | 0.03 | 1.189 | 0.948 | 177.68 | 16.6 |
| 19.0 | 0.34 | 0.45 | 0.31 | -0.17 | 0.05 | -0.06 | 1.97 | 2.30 | 2.17 | -0.13 | -0.05 | -0.01 | 1.128 | 0.952 | 183.38 | 17.1 |
| 19.5 | 0.21 | 0.25 | 0.15 | -0.07 | 0.02 | 0.00 | 1.98 | 2.19 | 2.04 | -0.12 | -0.02 | -0.01 | 1.069 | 0.969 | 191.60 | 18.1 |
| 20.0 | 0.05 | 0.06 | 0.09 | -0.05 | 0.04 | -0.03 | 1.83 | 1.97 | 1.91 | -0.11 | 0.04 | -0.05 | 0.993 | 0.959 | 194.47 | 18.9 |
| 20.5 | -0.01 | -0.05 | -0.01 | 0.01 | -0.01 | 0.02 | 1.64 | 1.85 | 1.73 | -0.04 | -0.02 | -0.01 | 0.928 | 0.940 | 195.23 | 19.3 |
| 21.0 | -0.02 | -0.18 | -0.03 | -0.05 | 0.00 | -0.02 | 1.59 | 1.74 | 1.61 | -0.06 | 0.01 | 0.04 | 0.886 | 0.929 | 197.64 | 19.8 |
| 21.5 | 0.00 | -0.22 | -0.06 | 0.03 | 0.00 | 0.01 | 1.42 | 1.49 | 1.53 | -0.06 | 0.00 | 0.02 | 0.834 | 0.888 | 193.41 | 19.7 |
| 22.0 | -0.09 | -0.19 | -0.10 | 0.01 | 0.00 | 0.00 | 1.35 | 1.31 | 1.44 | -0.03 | 0.02 | 0.02 | 0.789 | 0.866 | 193.20 | 20.2 |
| 22.5 | -0.06 | -0.14 | -0.18 | -0.02 | -0.01 | 0.00 | 1.26 | 1.20 | 1.32 | -0.08 | 0.01 | -0.01 | 0.755 | 0.835 | 190.32 | 20.1 |
| 23.0 | -0.13 | -0.17 | -0.21 | 0.01 | 0.01 | 0.00 | 1.13 | 1.10 | 1.17 | -0.04 | 0.01 | 0.02 | 0.700 | 0.811 | 189.04 | 21.1 |
| 23.5 | -0.10 | -0.12 | -0.17 | 0.01 | -0.02 | -0.01 | 1.04 | 1.00 | 1.04 | -0.06 | -0.01 | 0.00 | 0.672 | 0.763 | 181.82 | 20.4 |
| 24.0 | -0.11 | -0.12 | -0.14 | 0.04 | -0.01 | -0.02 | 0.92 | 0.93 | 0.90 | -0.05 | -0.01 | -0.01 | 0.632 | 0.724 | 176.09 | 20.7 |
| 24.5 | -0.07 | -0.09 | -0.10 | 0.04 | 0.00 | -0.02 | 0.89 | 0.82 | 0.85 | -0.02 | 0.01 | -0.01 | 0.620 | 0.687 | 170.70 | 19.9 |
| 25.0 | -0.05 | -0.05 | -0.09 | 0.05 | -0.01 | 0.02 | 0.79 | 0.75 | 0.75 | -0.01 | 0.01 | 0.00 | 0.593 | 0.644 | 163.25 | 19.7 |

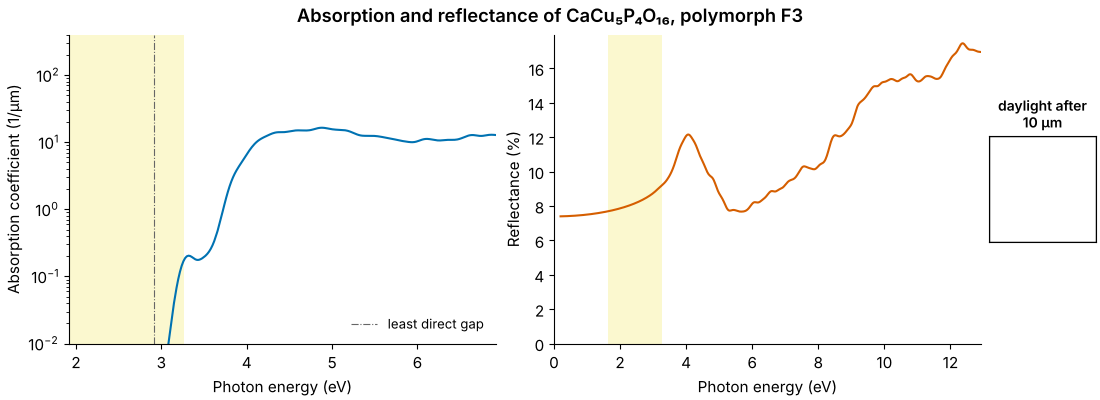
Ordering F3-3 (P1). The absorption coefficient of the mean permittivity (left), and the reflectance face on as a mean over polarisations, smoothed by 0.05 eV (middle), moved up by 1.00 eV to HSE06's gap. Yellow marks the visible range. The square is the colour of daylight after 10 µm of the crystal, with no loss to reflection.

Daylight that has passed 10 µm of the crystal has the CIELAB coordinates L* 100, a* 0, b* 0, which is colourless. With no shift it has L* 78, a* 29, b* 89, which is orange. Daylight and the eye are the CIE's standards, D65 and the observer of 1931. Excitons, which are left out, absorb below the gap, and so could colour it.

These are the most prominent peaks of the mean ε₂ between bands below 13 eV, after smoothing by 0.1 eV. The shares are those of the transitions within 0.25 eV of each, by the shells on which they start and end.

| Energy (eV) | ε₂ | Largest shares |
| --- | --- | --- |
| 4.44 | 1.20 | O p → Cu d 55%, Cu d → Cu d 23% and O p → O p 10% |

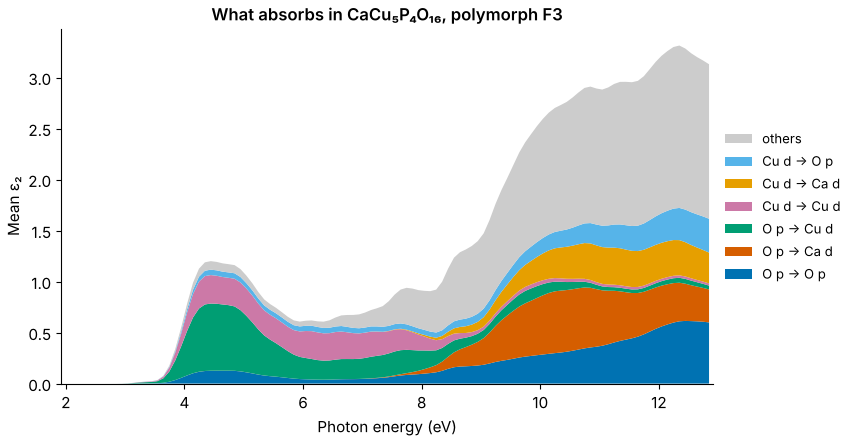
Ordering F3-3 (P1). The mean ε₂, moved up by 1.00 eV to HSE06's gap, smoothed by 0.1 eV and split by the shells on which its transitions start and end. The shares are those at the coarser mesh's points, by the states' weights in the atoms' spheres.

#### Energy loss and films

A fast electron loses energy in proportion to −Im(1/ε), which peaks at a plasmon, where ε₁ passes through zero. A peak at which ε₁ stays far from zero comes from transitions between bands, and the main plasmon can lie above the range shown. Local fields, which are left out, move such peaks, and transitions above 30 eV count here only by their static part. The curve is highest near the end of its range, and isn't reliable there, since local fields can damp such a rise strongly and the calculated bands are running out.

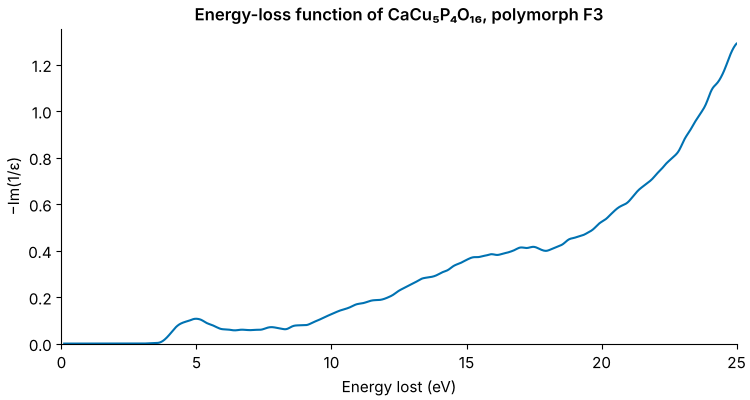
Ordering F3-3 (P1). The loss function of the mean permittivity, as fast electrons would see it at small angles, moved up by 1.00 eV to HSE06's gap, smoothed by 0.1 eV.

A free-standing film of thickness d passes the share |(1 − r²) e^(iδ) / (1 − r² e^(2iδ))|² of the light, with r = (√ε − 1)/(√ε + 1) and δ = 2π √ε d/λ. The table gives it in %, for the mean permittivity.

| Wavelength (nm) | 50 nm | 200 nm | 1000 nm |
| --- | --- | --- | --- |
| 193 | 54.3 | 9.7 | 0.0 |
| 248 | 40.3 | 3.8 | 0.0 |
| 355 | 67.4 | 87.2 | 66.5 |
| 405 | 70.5 | 89.3 | 94.1 |
| 486 | 75.1 | 71.9 | 72.9 |
| 589 | 80.2 | 87.6 | 98.9 |
| 656 | 82.8 | 97.6 | 74.6 |
| 1064 | 92.0 | 78.7 | 81.1 |
| 1550 | 96.0 | 74.6 | 84.4 |
| 2500 | 98.4 | 83.0 | 76.2 |

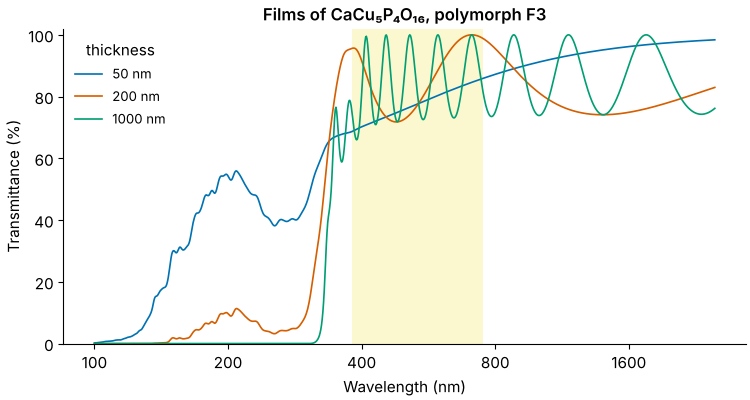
Ordering F3-3 (P1). The transmittance of free-standing films of fine grains, with their interference fringes, moved up by 1.00 eV to HSE06's gap. Yellow marks the visible range.

#### Refractive index

Under the gap the principal indices are the roots of the tensor's eigenvalues, and the birefringence is the greatest less the least. The lattice's part, which lowers the index in the infrared, is left out.

| Wavelength (nm) | Least | Middle | Greatest | Mean | Birefringence |
| --- | --- | --- | --- | --- | --- |
| 486 | 1.781 | 1.803 | 1.832 | 1.805 | 0.051 |
| 589 | 1.762 | 1.781 | 1.806 | 1.783 | 0.044 |
| 656 | 1.755 | 1.773 | 1.797 | 1.775 | 0.042 |
| 1064 | 1.739 | 1.755 | 1.776 | 1.757 | 0.037 |
| 1550 | 1.734 | 1.750 | 1.770 | 1.752 | 0.036 |
| 2500 | 1.732 | 1.747 | 1.767 | 1.749 | 0.035 |
| 5000 | 1.731 | 1.746 | 1.765 | 1.747 | 0.035 |

The Abbe number is (n₅₈₉ − 1)/(n₄₈₆ − n₆₅₆) = 0.7832/0.02983 = 26. Infrared phonons and excitons, which are missing, would both lower it.

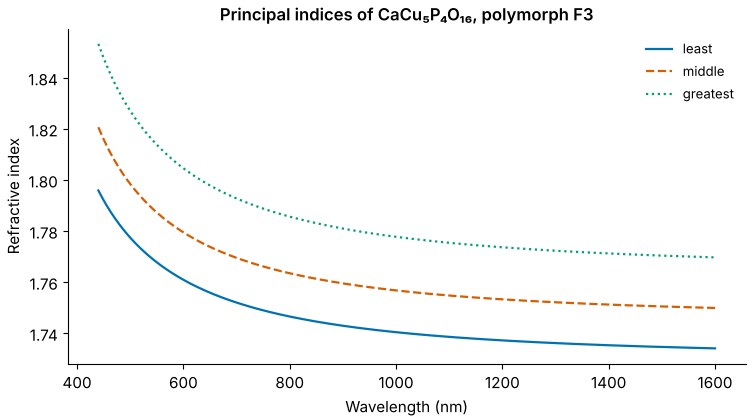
Ordering F3-3 (P1). The three principal refractive indices where the crystal doesn't absorb by direct transitions, moved up by 1.00 eV to HSE06's gap. The lattice's part is left out.

Up to 2.19 eV the mean permittivity fits Sellmeier's form n² = 2.3118 + 0.7402 λ²/(λ² − 0.05122), with λ in µm, and misses by 4.3e-05 as a root mean square. From it come the group index, n − λ dn/dλ, and the dispersion of the group velocity, λ³/(2πc²) d²n/dλ². The lattice's part, which turns the dispersion negative in the infrared, is left out.

| Wavelength (nm) | Index | Group index | Dispersion (fs²/mm) |
| --- | --- | --- | --- |
| 589 | 1.783 | 1.868 | 321 |
| 656 | 1.775 | 1.839 | 260 |
| 1064 | 1.757 | 1.778 | 125 |
| 1550 | 1.752 | 1.761 | 80 |
| 2500 | 1.749 | 1.752 | 47 |

#### As a solar absorber

A film of thickness d with a mirror behind it absorbs the share 1 − exp(−2αd) of each energy in the standard spectrum AM1.5G (ASTM G173, 1000 W/m²), which gives its short-circuit current J. Its dark current is taken as the emission of a perfect absorber with its gap of 2.8871 eV, without spin–orbit coupling, at 300 K: J₀ = 2πq (kT)³ (x² + 2x + 2) exp(−x)/(h³c²) = 1.10e-42 mA/cm², with q the electron's charge and x the gap over kT. So a weak edge lowers the current, and isn't allowed to raise the open-circuit voltage, V = kT ln(J/J₀ + 1)/q. The efficiency is the greatest power on the diode's curve, J × V × the fill factor, over the sunlight's. All the sunlight above the gap would give 2.5 mA/cm² and 6.0%, which is Shockley and Queisser's limit. Defects, reflection and transport are left out.

| Thickness (nm) | J (mA/cm²) | Share of the light above the gap (%) | V (V) | Fill factor | Efficiency (%) |
| --- | --- | --- | --- | --- | --- |
| 50 | 0.06 | 2 | 2.425 | 0.941 | 0.1 |
| 100 | 0.11 | 4 | 2.440 | 0.942 | 0.2 |
| 200 | 0.18 | 7 | 2.454 | 0.942 | 0.4 |
| 500 | 0.34 | 13 | 2.470 | 0.942 | 0.8 |
| 1000 | 0.51 | 20 | 2.480 | 0.943 | 1.2 |
| 2000 | 0.74 | 29 | 2.490 | 0.943 | 1.7 |
| 5000 | 1.07 | 43 | 2.500 | 0.943 | 2.5 |

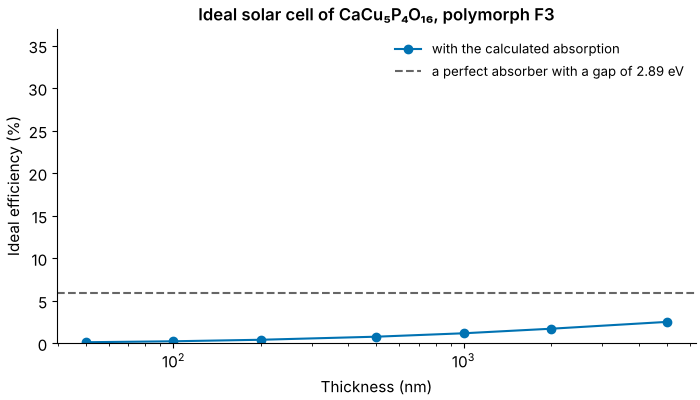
Ordering F3-3 (P1). An ideal solar cell's efficiency against the film's thickness, with two passes of the light and a perfect absorber's dark current.

#### Error bars

Each value was found again from the coarser mesh's spectrum, and with the gap raised by its own error bar. Its error bar is the root of the sum of the two changes' squares. That covers the sampling of the Brillouin zone alone, and not along a₃, where both meshes have the same count. The last column has each value with r²SCAN+rVV10+U's own gap, and so shows how much it hangs on the functional. Neither covers excitons, local fields or the lattice's motion.

|  | Finer mesh | Coarser mesh | Gap raised by its error bar | ± | Shifted by 1.21 eV | With no shift |
| --- | --- | --- | --- | --- | --- | --- |
| Mean electronic permittivity after the shift | 3.052 | 3.054 | 3.051 | 0.002 | 3.012 | 3.277 |
| Least principal permittivity | 2.994 | 2.995 | 2.993 | 0.001 | 2.956 | 3.203 |
| Greatest principal permittivity | 3.115 | 3.117 | 3.114 | 0.003 | 3.071 | 3.360 |
| Mean index at 589 nm | 1.7832 | 1.7838 | 1.7830 | 0.0006 | 1.7679 | – |
| Birefringence at 589 nm without local fields | 0.0441 | 0.0445 | 0.0441 | 0.0004 | 0.0413 | – |
| Abbe number | 26.3 | 26.2 | 26.3 | 0.1 | 29.6 | – |
| Energy at which absorption first reaches 1 per µm (eV) | 3.724 | 3.712 | 3.727 | 0.013 | 3.929 | 2.758 |
| Absorption 0.5 eV above the least direct gap (1/µm) | 0.18 | 0.18 | 0.18 | 0.00 | 0.19 | 0.12 |
| Absorption 1 eV above the least direct gap (1/µm) | 4.54 | 4.31 | 4.54 | 0.22 | 4.79 | 3.34 |
| Ideal solar efficiency of a 500 nm film (%) | 0.79 | 0.81 | 0.78 | 0.03 | 0.35 | 6.52 |
| Ideal solar efficiency of a 2 µm film (%) | 1.72 | 1.75 | 1.71 | 0.03 | 0.98 | 10.32 |
| Solar limit of a perfect absorber with the same gap (%) | 5.98 | 5.98 | 5.95 | 0.03 | 3.50 | 25.17 |
| Reflectance at 589 nm (%) | 7.92 | 7.93 | 7.92 | 0.01 | 7.70 | 9.41 |

The error bar of HSE06's gaps is the 0.0027 eV between its two meshes, and covers the mesh alone.

### Means over the orderings

The weights are scaled to add to one: 0.676 and 0.324. The spread is the weighted standard deviation, and the error bar is the weighted mean of the orderings' own.

|  | F3-1 (P-1) | F3-3 (P1) | Weighted mean | Spread |
| --- | --- | --- | --- | --- |
| Gap in r²SCAN+rVV10+U (eV) | 2.53 | 1.89 | 2.32 | 0.30 |
| Least direct gap in r²SCAN+rVV10+U (eV) | 2.62 | 1.92 | 2.39 | 0.33 |
| Gap in HSE06 (eV) | 3.68 | 2.89 | 3.42 ± 0.03 | 0.37 |
| Least direct gap after the shift (eV) | 3.77 | 2.92 | 3.49 ± 0.03 | 0.40 |
| Mean electronic permittivity after the shift | 3.02 | 3.05 | 3.03 ± 0.01 | 0.01 |
| Most that the missing bands could add to it, by the sum rule | 1.04 | 1.07 | 1.05 | 0.01 |
| Least principal permittivity | 2.97 | 2.99 | 2.98 ± 0.01 | 0.01 |
| Greatest principal permittivity | 3.08 | 3.11 | 3.09 ± 0.01 | 0.01 |
| Mean permittivity with no shift | 3.28 | 3.28 | 3.28 | 0.00 |
| Mean index at 589 nm | 1.772 | 1.783 | 1.776 ± 0.002 | 0.005 |
| Birefringence at 589 nm without local fields | 0.041 | 0.044 | 0.042 ± 0.001 | 0.001 |
| Abbe number | 29 | 26 | 28 ± 1 | 1 |
| Energy at which absorption first reaches 1 per µm (eV) | 3.93 | 3.72 | 3.86 ± 0.04 | 0.10 |
| Absorption 0.5 eV above the least direct gap (1/µm) | 12.7 | 0.2 | 8.6 ± 0.1 | 5.9 |
| Absorption 1 eV above the least direct gap (1/µm) | 15.3 | 4.5 | 11.8 ± 0.3 | 5.0 |
| Ideal solar efficiency of a 500 nm film (%) | 0.1 | 0.8 | 0.3 ± 0.1 | 0.3 |
| Ideal solar efficiency of a 2 µm film (%) | 0.2 | 1.7 | 0.7 ± 0.1 | 0.7 |
| Solar limit of a perfect absorber with the same gap (%) | 0.6 | 6.0 | 2.4 ± 0.1 | 2.5 |
| Reflectance at 589 nm (%) | 7.8 | 7.9 | 7.8 ± 0.1 | 0.1 |

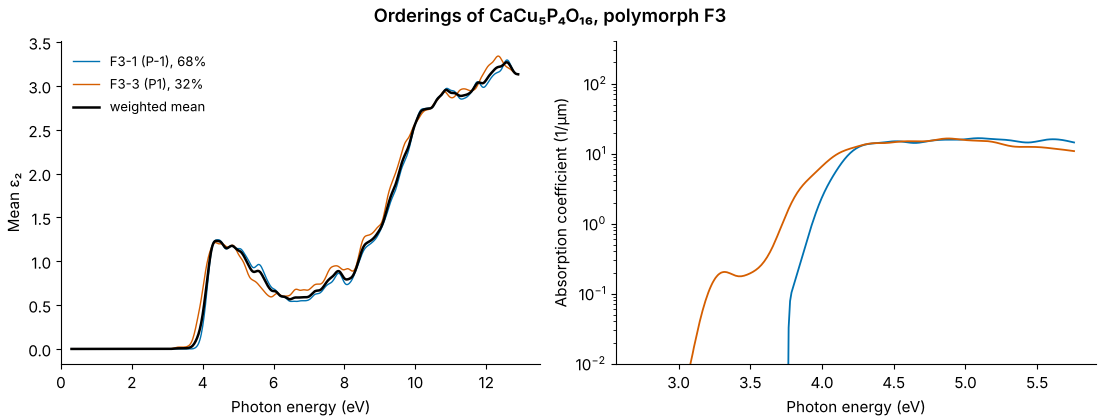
The mean ε₂ of each ordering, with the weight that it stands for at 300 K, and their weighted mean, smoothed by 0.05 eV (left), and each one's absorption near its edge (right). Any shift is each ordering's own.

### Limits

The r²SCAN+U run that starts HSE06 in ordering F3-3 (P1) has a gap of 1.72 eV, against the spectrum's 1.89. It may have filled other orbitals of the open shell, so what rests on it is uncertain by about that difference.

The least gap is 0.09 eV under the least direct one, and absorption between the two, which needs a phonon, a turned spin or both, is left out.

HSE06 ended with a net moment of 10.0 μB in ordering F3-3 (P1), against the spectrum's 8.0, so the shift is between two spin states.

The shift rests on HSE06. Another hybrid can give another gap, which the error bars don't cover.

Local fields differ between the axes, so they can change the birefringence by far more than its error bar here. A self-consistent response to a field includes them, and this spectrum doesn't.

Gaussians at a few k-points give the absorption just above the edge as separate bumps, and what they spill under the least direct gap is cut from ε₂ but kept in ε₁. So the onset and any thin film's efficiency are rough.

Transitions within an open shell (d–d or f–f), which are weak but can set a crystal's colour, aren't described by independent electrons. Nor are the multiplets and the pull of a hole left in such a shell, so an edge that starts on one is rough.

The shift in ordering F3-3 (P1) is matched to the least gap, whose edges have opposite spins in HSE06, but light keeps an electron's spin. HSE06's own least direct gap within one spin is 3.22 eV at its few points, against 2.92 eV after that shift. HSE06's run may be in another electronic state than the spectrum's, so neither edge is sure. These are HSE06's levels at that gap.





Further known sources of error: the limited number of empty bands; the electrons' incomplete convergence; the mesh of k-points or wave vectors.

## Carrier masses of CaCu5P4O16 (F3)

The bands are VASP's, in r²SCAN, with a Hubbard U where the polymorph has one.

The values are those of one ordering, F3-1, which stands for 68% of the polymorph at 300 K. The other orderings are left out, and so is the scattering by disorder.

### The bands

The cell, in Å, is the one relaxed in r²SCAN+rVV10, with 52 atoms. Tensors below are in its Cartesian frame, directions in square brackets are the nearest short multiples of its vectors, within 8°, and k-points are fractions of its reciprocal vectors.

```
    4.8268     0.0075    -0.0023
   -1.8698     4.9148    -0.0002
   -0.7877    -0.4036    23.8323
```

The density was found in r²SCAN+U without spin–orbit coupling, in VASP, with plane waves to 500 eV on a 6×5×2 mesh. rVV10, which serves the forces, is left out. U − J is 3.3 eV on Cu d, as fixed by matching HSE06's moment in this compound. The moments were started opposed, as in the lowest of the calculated orders that fit this cell, and the cell ended with 0.0 μB. That state is kept at every temperature.

VASP printed these iterations, with the energy, its change and the residuals:

```
       N       E                     dE             d eps       ncg     rms          rms(c)
DAV:   1     0.119571111481E+05    0.11957E+05   -0.20780E+05 41295   0.265E+03
DAV:   2     0.239141909001E+04   -0.95657E+04   -0.90117E+04 42795   0.115E+03
DAV:   3    -0.137660430115E+03   -0.25291E+04   -0.23102E+04 60285   0.726E+02
DAV:   4    -0.599072417364E+03   -0.46141E+03   -0.42929E+03 67875   0.399E+02
DAV:   5    -0.655367034569E+03   -0.56295E+02   -0.54592E+02 69075   0.162E+02
DAV:   6    -0.662152880568E+03   -0.67858E+01   -0.66601E+01 69105   0.475E+01    0.528E+01
DAV:   7    -0.502070965104E+03    0.16008E+03   -0.21724E+02 60390   0.153E+02    0.529E+01
DAV:   8    -0.490382176318E+03    0.11689E+02   -0.13473E+02 59625   0.114E+02    0.331E+01
DAV:   9    -0.482111565168E+03    0.82706E+01   -0.46620E+01 65370   0.787E+01    0.224E+01
DAV:  10    -0.484176148826E+03   -0.20646E+01   -0.38120E+01 62595   0.623E+01    0.191E+01
DAV:  11    -0.483581410501E+03    0.59474E+00   -0.63622E+00 59205   0.455E+01    0.153E+01
DAV:  12    -0.485452854865E+03   -0.18714E+01   -0.21210E+00 66765   0.212E+01    0.126E+01
DAV:  13    -0.486352478274E+03   -0.89962E+00   -0.28598E+00 64140   0.490E+01    0.603E+00
DAV:  14    -0.486695695426E+03   -0.34322E+00   -0.21526E+00 66330   0.147E+01    0.408E+00
DAV:  15    -0.486953687241E+03   -0.25799E+00   -0.45234E-01 62535   0.179E+01    0.141E+00
DAV:  16    -0.486975475477E+03   -0.21788E-01   -0.11238E-01 66165   0.603E+00    0.750E-01
DAV:  17    -0.486972448319E+03    0.30272E-02   -0.32208E-02 65655   0.471E+00    0.467E-01
DAV:  18    -0.486972619201E+03   -0.17088E-03   -0.13767E-02 67545   0.205E+00    0.239E-01
DAV:  19    -0.486972699238E+03   -0.80037E-04   -0.45448E-03 67290   0.106E+00    0.160E-01
DAV:  20    -0.486972777289E+03   -0.78050E-04   -0.14206E-03 59085   0.923E-01    0.101E-01
DAV:  21    -0.486972841462E+03   -0.64173E-04   -0.59714E-04 43515   0.468E-01    0.517E-02
DAV:  22    -0.486972793602E+03    0.47860E-04   -0.11578E-04 26970   0.297E-01    0.344E-02
DAV:  23    -0.486972854986E+03   -0.61384E-04   -0.73597E-05 26100   0.183E-01    0.180E-02
DAV:  24    -0.486972872353E+03   -0.17367E-04   -0.82660E-05 27285   0.123E-01    0.126E-02
DAV:  25    -0.486972867118E+03    0.52357E-05   -0.67455E-05 26130   0.105E-01
   1 F= -.48697287E+03 E0= -.48697287E+03  d E =-.250667E-27  mag=     0.0001
```

Transport needs the bands' slopes within a few kT of each edge, which a uniform mesh smooths over where a valley is narrow. So the levels were found on a 10×8×2 mesh. No band bends sharply enough near an edge to need a finer spacing there. The mesh has 84 distinct k-points. 45 valence and 10 conduction levels come within 1.2 eV of the edges, and BoltzTraP2 fitted each by a Fourier series that reaches 88 Å in real space. The density, the levels and the fit took 9284 s on 60 CPUs (AMD EPYC).

These are the levels in eV that VASP returned at those k-points, beginning with the nearest to either edge. V1 is the highest valence level and C1 the lowest conduction level.

| k | V3 | V2 | V1 | C1 | C2 | C3 |
| --- | --- | --- | --- | --- | --- | --- |
| (0.3, 0.5, 0) | 3.6752 | 3.7988 | 3.8711 | 6.4942 | 6.5909 | 6.6173 |
| (0.3, 0.5, 0.5) | 3.6758 | 3.7994 | 3.8711 | 6.4943 | 6.5910 | 6.6172 |
| (0.2, −0.375, 0) | 3.6596 | 3.7740 | 3.7850 | 6.4949 | 6.6209 | 6.6262 |
| (0.2, −0.375, 0.5) | 3.6588 | 3.7740 | 3.7862 | 6.4949 | 6.6209 | 6.6263 |
| (0.1, −0.375, 0) | 3.6418 | 3.7424 | 3.7790 | 6.4970 | 6.6104 | 6.6234 |
| (0.1, −0.375, 0.5) | 3.6345 | 3.7446 | 3.7790 | 6.4971 | 6.6109 | 6.6228 |
| (0.1, −0.25, 0) | 3.6614 | 3.7433 | 3.8358 | 6.4972 | 6.6148 | 6.6271 |
| (0.1, −0.25, 0.5) | 3.6556 | 3.7452 | 3.8358 | 6.4972 | 6.6154 | 6.6264 |
| (0.4, 0.5, 0) | 3.7289 | 3.8413 | 3.9478 | 6.4976 | 6.5800 | 6.5988 |
| (0.4, 0.5, 0.5) | 3.7290 | 3.8414 | 3.9479 | 6.4976 | 6.5800 | 6.5988 |
| (0.2, 0.5, 0) | 3.6191 | 3.7523 | 3.7986 | 6.4984 | 6.6093 | 6.6203 |
| (0.2, 0.5, 0.5) | 3.6168 | 3.7534 | 3.7985 | 6.4984 | 6.6084 | 6.6214 |
| (0.3, −0.375, 0) | 3.6971 | 3.8139 | 3.8191 | 6.5019 | 6.6146 | 6.6265 |
| (0.3, −0.375, 0.5) | 3.6986 | 3.8140 | 3.8195 | 6.5019 | 6.6147 | 6.6268 |
| (0.5, 0.5, 0.5) | 3.7495 | 3.8592 | 3.9792 | 6.5030 | 6.5795 | 6.5890 |
| (0.5, 0.5, 0) | 3.7502 | 3.8593 | 3.9791 | 6.5031 | 6.5795 | 6.5887 |
| (0.1, 0.5, 0) | 3.6203 | 3.7036 | 3.7630 | 6.5042 | 6.6090 | 6.6219 |
| (0.1, 0.5, 0.5) | 3.6172 | 3.7047 | 3.7630 | 6.5042 | 6.6072 | 6.6242 |
| (0, 0, 0) | 3.6630 | 3.6896 | 3.9282 | 6.5045 | 6.6158 | 6.6206 |
| (0, 0, 0.5) | 3.6667 | 3.6895 | 3.9280 | 6.5045 | 6.6152 | 6.6212 |
| (0.1, −0.125, 0) | 3.6604 | 3.7116 | 3.8858 | 6.5053 | 6.6219 | 6.6286 |
| (0.1, −0.125, 0.5) | 3.6609 | 3.7126 | 3.8858 | 6.5053 | 6.6226 | 6.6279 |
| (0.4, 0.375, 0) | 3.7121 | 3.7837 | 3.9789 | 6.5053 | 6.5795 | 6.6088 |
| (0.4, 0.375, 0.5) | 3.7115 | 3.7840 | 3.9790 | 6.5053 | 6.5799 | 6.6086 |
| (0, 0.125, 0) | 3.6582 | 3.6992 | 3.9039 | 6.5057 | 6.6155 | 6.6252 |
| (0, 0.125, 0.5) | 3.6536 | 3.7009 | 3.9040 | 6.5057 | 6.6157 | 6.6251 |
| (0.5, 0.375, 0) | 3.7332 | 3.8267 | 3.9796 | 6.5117 | 6.5848 | 6.5974 |
| (0.5, 0.375, 0.5) | 3.7326 | 3.8266 | 3.9796 | 6.5117 | 6.5848 | 6.5973 |
| (0.4, 0.25, 0) | 3.7105 | 3.7628 | 3.9791 | 6.5249 | 6.5932 | 6.6292 |
| (0.4, 0.25, 0.5) | 3.7073 | 3.7623 | 3.9791 | 6.5249 | 6.5944 | 6.6291 |
| (0, 0.5, 0) | 3.6337 | 3.6700 | 3.7528 | 6.5073 | 6.6074 | 6.6238 |
| (0, 0.5, 0.5) | 3.6271 | 3.6724 | 3.7528 | 6.5073 | 6.6056 | 6.6262 |
| (0.2, −0.25, 0) | 3.6795 | 3.7657 | 3.7920 | 6.5073 | 6.6328 | 6.6441 |
| (0.2, −0.25, 0.5) | 3.6806 | 3.7665 | 3.7920 | 6.5073 | 6.6326 | 6.6442 |
| (0, 0.25, 0) | 3.6585 | 3.7168 | 3.8428 | 6.5077 | 6.6135 | 6.6308 |
| (0, 0.25, 0.5) | 3.6463 | 3.7201 | 3.8427 | 6.5077 | 6.6148 | 6.6292 |
| (0, 0.375, 0) | 3.6436 | 3.6961 | 3.7778 | 6.5077 | 6.6096 | 6.6278 |
| (0, 0.375, 0.5) | 3.6304 | 3.7005 | 3.7778 | 6.5077 | 6.6099 | 6.6273 |
| (0.3, 0.375, 0.5) | 3.6764 | 3.7301 | 3.9099 | 6.5083 | 6.5941 | 6.6258 |
| (0.3, 0.375, 0) | 3.6776 | 3.7296 | 3.9098 | 6.5084 | 6.5930 | 6.6260 |
| (0.5, 0.25, 0.5) | 3.7400 | 3.7901 | 3.9748 | 6.5284 | 6.5957 | 6.6176 |
| (0.5, 0.25, 0) | 3.7406 | 3.7899 | 3.9747 | 6.5284 | 6.5949 | 6.6177 |
| (0.4, −0.375, 0.5) | 3.7245 | 3.8370 | 3.9088 | 6.5118 | 6.5981 | 6.6035 |
| (0.4, −0.375, 0) | 3.7247 | 3.8371 | 3.9088 | 6.5119 | 6.5981 | 6.6032 |
| (0.2, 0.375, 0) | 3.6316 | 3.6971 | 3.8253 | 6.5159 | 6.6116 | 6.6300 |
| (0.2, 0.375, 0.5) | 3.6336 | 3.6965 | 3.8254 | 6.5159 | 6.6123 | 6.6289 |
| (0.1, 0.375, 0) | 3.6494 | 3.6728 | 3.7819 | 6.5168 | 6.6133 | 6.6314 |
| (0.1, 0.375, 0.5) | 3.6370 | 3.6784 | 3.7820 | 6.5168 | 6.6130 | 6.6318 |
| (0.1, 0, 0) | 3.6769 | 3.6867 | 3.8951 | 6.5194 | 6.6292 | 6.6335 |
| (0.1, 0, 0.5) | 3.6725 | 3.6872 | 3.8952 | 6.5194 | 6.6282 | 6.6347 |
| (0.5, 0.125, 0.5) | 3.7573 | 3.8030 | 3.9600 | 6.5397 | 6.6026 | 6.6377 |
| (0.5, 0.125, 0) | 3.7555 | 3.8030 | 3.9598 | 6.5397 | 6.6030 | 6.6377 |
| (0.3, −0.25, 0) | 3.6991 | 3.7808 | 3.7822 | 6.5277 | 6.6394 | 6.6418 |
| (0.3, −0.25, 0.5) | 3.7001 | 3.7806 | 3.7823 | 6.5277 | 6.6394 | 6.6415 |
| (0.1, 0.25, 0) | 3.6691 | 3.6976 | 3.8249 | 6.5281 | 6.6229 | 6.6424 |
| (0.1, 0.25, 0.5) | 3.6542 | 3.7035 | 3.8249 | 6.5281 | 6.6250 | 6.6398 |
| (0.2, −0.125, 0) | 3.6678 | 3.7223 | 3.8205 | 6.5292 | 6.6444 | 6.6542 |
| (0.2, −0.125, 0.5) | 3.6665 | 3.7227 | 3.8206 | 6.5293 | 6.6456 | 6.6528 |
| (0.1, 0.125, 0) | 3.6598 | 3.7045 | 3.8698 | 6.5296 | 6.6299 | 6.6422 |
| (0.1, 0.125, 0.5) | 3.6668 | 3.6995 | 3.8698 | 6.5296 | 6.6304 | 6.6417 |
| (0.3, 0.25, 0) | 3.6739 | 3.7078 | 3.9071 | 6.5323 | 6.6118 | 6.6390 |
| (0.3, 0.25, 0.5) | 3.6719 | 3.7084 | 3.9071 | 6.5323 | 6.6137 | 6.6359 |
| (0.5, 0, 0.5) | 3.7598 | 3.8166 | 3.9499 | 6.5431 | 6.6037 | 6.6459 |
| (0.5, 0, 0) | 3.7600 | 3.8168 | 3.9498 | 6.5431 | 6.6068 | 6.6409 |
| (0.4, −0.25, 0) | 3.7009 | 3.7898 | 3.8834 | 6.5364 | 6.6157 | 6.6176 |
| (0.4, −0.25, 0.5) | 3.6990 | 3.7898 | 3.8835 | 6.5365 | 6.6159 | 6.6174 |
| (0.2, 0.25, 0) | 3.6742 | 3.6868 | 3.8369 | 6.5379 | 6.6266 | 6.6448 |
| (0.2, 0.25, 0.5) | 3.6593 | 3.6954 | 3.8370 | 6.5380 | 6.6297 | 6.6409 |
| (0.4, 0.125, 0.5) | 3.7216 | 3.7850 | 3.9467 | 6.5415 | 6.6074 | 6.6444 |
| (0.4, 0.125, 0) | 3.7230 | 3.7850 | 3.9466 | 6.5415 | 6.6092 | 6.6409 |
| (0.2, 0, 0.5) | 3.6733 | 3.6911 | 3.8340 | 6.5483 | 6.6491 | 6.6569 |
| (0.2, 0, 0) | 3.6731 | 3.7000 | 3.8340 | 6.5484 | 6.6507 | 6.6549 |
| (0.4, −0.125, 0) | 3.7126 | 3.7668 | 3.8769 | 6.5498 | 6.6201 | 6.6373 |
| (0.4, −0.125, 0.5) | 3.7146 | 3.7668 | 3.8769 | 6.5498 | 6.6208 | 6.6373 |
| (0.4, 0, 0) | 3.7262 | 3.7807 | 3.9018 | 6.5500 | 6.6185 | 6.6475 |
| (0.4, 0, 0.5) | 3.7295 | 3.7807 | 3.9018 | 6.5500 | 6.6159 | 6.6505 |
| (0.2, 0.125, 0) | 3.6643 | 3.7155 | 3.8409 | 6.5517 | 6.6430 | 6.6536 |
| (0.2, 0.125, 0.5) | 3.6801 | 3.7072 | 3.8409 | 6.5518 | 6.6437 | 6.6531 |
| (0.3, −0.125, 0) | 3.6728 | 3.7304 | 3.7888 | 6.5520 | 6.6469 | 6.6503 |
| (0.3, 0.125, 0) | 3.6725 | 3.7281 | 3.8742 | 6.5521 | 6.6329 | 6.6469 |
| (0.3, 0.125, 0.5) | 3.6797 | 3.7258 | 3.8743 | 6.5521 | 6.6307 | 6.6502 |
| (0.3, −0.125, 0.5) | 3.6708 | 3.7307 | 3.7888 | 6.5521 | 6.6480 | 6.6502 |
| (0.3, 0, 0) | 3.6663 | 3.7154 | 3.8269 | 6.5600 | 6.6442 | 6.6589 |
| (0.3, 0, 0.5) | 3.6811 | 3.7089 | 3.8269 | 6.5600 | 6.6424 | 6.6615 |

BoltzTraP2 returned 3.9923 eV for the valence band's top and 6.4938 eV for the conduction band's bottom. Their difference is a gap of 2.501 eV, against 1.011 eV in the run that relaxed the cell, which had rVV10 and other settings, and no Hubbard term. The gap is left as it is, with no hybrid's correction.

A series can swing between its points, so 40 further k-points beside the edges were calculated and kept out of the fit:

| k | V1 calculated | V1 fitted | C1 calculated | C1 fitted |
| --- | --- | --- | --- | --- |
| (0.107, −0.379, 0.021) | 3.7774 | 3.7775 | 6.4966 | 6.4966 |
| (0.105, −0.355, −0.056) | 3.7855 | 3.7850 | 6.4962 | 6.4962 |
| (0.081, −0.363, 0.141) | 3.7843 | 3.7843 | 6.4983 | 6.4982 |
| (0.065, −0.324, −0.113) | 3.8033 | 3.8029 | 6.4991 | 6.4991 |
| (0.207, −0.379, 0.021) | 3.7876 | 3.7876 | 6.4950 | 6.4950 |
| (0.205, −0.355, −0.056) | 3.7873 | 3.7869 | 6.4962 | 6.4961 |
| (0.181, −0.363, 0.141) | 3.7786 | 3.7783 | 6.4948 | 6.4948 |
| (0.165, −0.324, −0.113) | 3.7848 | 3.7837 | 6.4958 | 6.4959 |
| (0.207, −0.379, −0.479) | 3.7886 | 3.7888 | 6.4950 | 6.4950 |
| (0.205, −0.355, 0.444) | 3.7885 | 3.7880 | 6.4962 | 6.4961 |
| (0.181, −0.363, −0.359) | 3.7791 | 3.7791 | 6.4948 | 6.4948 |
| (0.165, −0.324, 0.387) | 3.7848 | 3.7837 | 6.4958 | 6.4959 |
| (0.307, 0.496, 0.021) | 3.8787 | 3.8787 | 6.4943 | 6.4943 |
| (0.305, −0.48, −0.056) | 3.8666 | 3.8662 | 6.4939 | 6.4939 |
| (0.281, −0.488, 0.141) | 3.8498 | 3.8498 | 6.4941 | 6.4941 |
| (0.265, −0.449, −0.113) | 3.8201 | 3.8201 | 6.4939 | 6.4938 |
| (0.307, 0.496, −0.479) | 3.8787 | 3.8787 | 6.4943 | 6.4944 |
| (0.305, −0.48, 0.444) | 3.8666 | 3.8663 | 6.4939 | 6.4939 |
| (0.281, −0.488, −0.359) | 3.8498 | 3.8498 | 6.4942 | 6.4942 |
| (0.265, −0.449, 0.387) | 3.8201 | 3.8201 | 6.4939 | 6.4939 |
| (0.407, 0.246, 0.021) | 3.9813 | 3.9814 | 6.5253 | 6.5253 |
| (0.405, 0.27, −0.056) | 3.9834 | 3.9835 | 6.5216 | 6.5216 |
| (0.381, 0.262, 0.141) | 3.9713 | 3.9713 | 6.5236 | 6.5236 |
| (0.365, 0.301, −0.113) | 3.9649 | 3.9648 | 6.5176 | 6.5176 |
| (0.407, 0.246, −0.479) | 3.9813 | 3.9814 | 6.5252 | 6.5253 |
| (0.405, 0.27, 0.444) | 3.9834 | 3.9835 | 6.5216 | 6.5216 |
| (0.381, 0.262, −0.359) | 3.9713 | 3.9713 | 6.5236 | 6.5236 |
| (0.365, 0.301, 0.387) | 3.9650 | 3.9648 | 6.5175 | 6.5175 |
| (−0.493, 0.371, 0.021) | 3.9766 | 3.9767 | 6.5126 | 6.5126 |
| (−0.495, 0.395, −0.056) | 3.9777 | 3.9779 | 6.5097 | 6.5096 |
| (0.481, 0.387, 0.141) | 3.9850 | 3.9849 | 6.5088 | 6.5090 |
| (0.465, 0.426, −0.113) | 3.9839 | 3.9837 | 6.5042 | 6.5042 |
| (−0.493, 0.371, −0.479) | 3.9765 | 3.9767 | 6.5126 | 6.5126 |
| (−0.495, 0.395, 0.444) | 3.9777 | 3.9779 | 6.5096 | 6.5096 |
| (0.481, 0.387, −0.359) | 3.9851 | 3.9849 | 6.5089 | 6.5090 |
| (0.465, 0.426, 0.387) | 3.9839 | 3.9838 | 6.5041 | 6.5042 |
| (−0.493, 0.496, −0.479) | 3.9790 | 3.9790 | 6.5030 | 6.5030 |
| (−0.495, −0.48, 0.444) | 3.9795 | 3.9795 | 6.5031 | 6.5031 |
| (0.481, −0.488, −0.359) | 3.9772 | 3.9773 | 6.5030 | 6.5029 |
| (0.465, −0.449, 0.387) | 3.9690 | 3.9695 | 6.5047 | 6.5047 |

Over all the bands, weighted by how near each level is to its edge, the root mean square miss is 0.9 meV. The series overshoots the calculated edges by 13 meV at most.

### Valleys and band edges

A valley is a minimum of a band's distance from the gap. Minima with a barrier of under 15 meV between them count as one valley, which is placed at a point of symmetry if it holds one, and its depth is that of its lowest point. These lie within 0.3 eV of their edge. Copies are those that symmetry makes, less any that are joined in that way, and more copies or bands hold more carriers at the same energy. Each band here holds one electron to a cell, since the two spins are counted apart.

| Carriers | k | Depth (eV) | Copies | Bands |
| --- | --- | --- | --- | --- |
| holes | (0.5, 0.5, 0.5) | 0.000 | 1 | 1 |
| holes | (0, 0, 0) | 0.064 | 1 | 1 |
| holes | (0.5, 0.5, 0) | 0.133 | 1 | 1 |
| holes | (0.5, 0, 0) | 0.175 | 1 | 1 |
| holes | (0.5, 0, 0) | 0.232 | 1 | 2 |
| holes | (0.5, 0.5, 0) | 0.242 | 1 | 1 |
| holes | (0.5, 0, 0.5) | 0.257 | 1 | 1 |
| holes | (0.5, 0.5, 0.5) | 0.268 | 1 | 1 |
| holes | (0.5, 0.5, 0) | 0.292 | 1 | 1 |
| holes | (0.5, 0, 0.5) | 0.297 | 1 | 1 |
| electrons | (0.5, 0.5, 0.5) | 0.000 | 1 | 1 |
| electrons | (0.5, 0.5, 0.5) | 0.083 | 1 | 1 |
| electrons | (0.5, 0.5, 0) | 0.095 | 1 | 1 |
| electrons | (0, 0, 0) | 0.126 | 1 | 1 |
| electrons | (0.5, 0.5, 0.5) | 0.147 | 1 | 1 |
| electrons | (0.238, −0.486, 0.5) | 0.174 | 2 | 1 |
| electrons | (0.5, 0.5, 0) | 0.192 | 1 | 1 |

The highest valence band is 0.23 eV wide among the calculated points, and the lowest conduction band 0.07 eV.

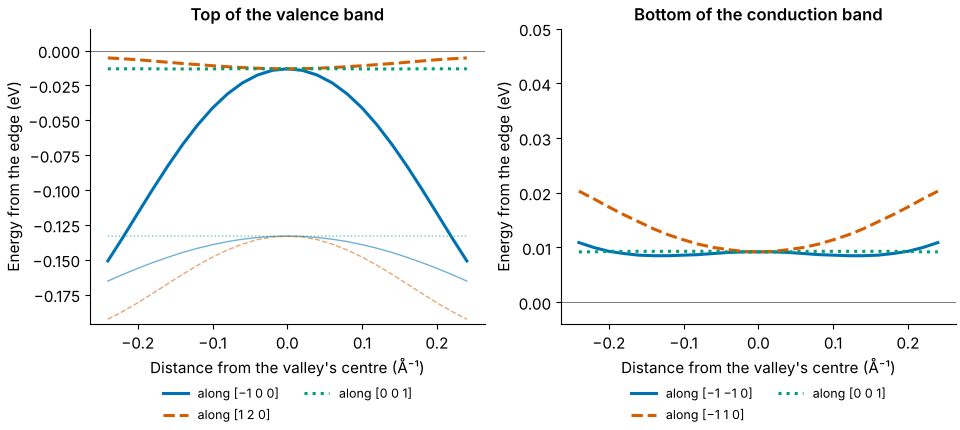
The interpolated bands of CaCu5P4O16 (F3) near each edge, in r²SCAN+U, along the three principal axes of that side's conductivity. Thick lines are the band at the edge, and thin ones any of the next three that come into view. The two panels have their own scales.

The band at the holes' edge, in eV from that edge, through k = (0.5, 0.5, 0.5):

| Distance (Å⁻¹) | Along [−1 0 0] | Along [1 2 0] | Along [0 0 1] |
| --- | --- | --- | --- |
| −0.24 | −0.1509 | −0.0053 | −0.0131 |
| −0.22 | −0.1341 | −0.0059 | −0.0131 |
| −0.20 | −0.1167 | −0.0066 | −0.0131 |
| −0.18 | −0.0995 | −0.0075 | −0.0131 |
| −0.16 | −0.0829 | −0.0084 | −0.0132 |
| −0.14 | −0.0674 | −0.0093 | −0.0132 |
| −0.12 | −0.0534 | −0.0101 | −0.0132 |
| −0.10 | −0.0412 | −0.0109 | −0.0132 |
| −0.08 | −0.0311 | −0.0116 | −0.0131 |
| −0.06 | −0.0232 | −0.0122 | −0.0131 |
| −0.04 | −0.0176 | −0.0127 | −0.0131 |
| −0.02 | −0.0142 | −0.0130 | −0.0131 |
| 0.00 | −0.0131 | −0.0131 | −0.0131 |
| 0.02 | −0.0142 | −0.0130 | −0.0131 |
| 0.04 | −0.0176 | −0.0127 | −0.0131 |
| 0.06 | −0.0232 | −0.0122 | −0.0131 |
| 0.08 | −0.0311 | −0.0116 | −0.0131 |
| 0.10 | −0.0412 | −0.0109 | −0.0132 |
| 0.12 | −0.0534 | −0.0101 | −0.0132 |
| 0.14 | −0.0674 | −0.0093 | −0.0132 |
| 0.16 | −0.0829 | −0.0084 | −0.0132 |
| 0.18 | −0.0995 | −0.0075 | −0.0131 |
| 0.20 | −0.1167 | −0.0066 | −0.0131 |
| 0.22 | −0.1341 | −0.0059 | −0.0131 |
| 0.24 | −0.1509 | −0.0053 | −0.0131 |

Its rise is its mean move away from the gap at ±0.04 Å⁻¹, and a parabola has m/mₑ = 3.81 eV Å² × k² over that rise. These masses are the fitted series' at this one point, and the next section's average over all the warm carriers.

| Along | Rise (meV) | Mass (mₑ) |
| --- | --- | --- |
| [−1 0 0] | 4.50 | 1.4 |
| [1 2 0] | −0.40 | bends towards the gap |
| [0 0 1] | 0.00 | flat |

The band at the electrons' edge, in eV from that edge, through k = (0.5, 0.5, 0.5):

| Distance (Å⁻¹) | Along [−1 −1 0] | Along [−1 1 0] | Along [0 0 1] |
| --- | --- | --- | --- |
| −0.24 | 0.0109 | 0.0203 | 0.0092 |
| −0.22 | 0.0100 | 0.0189 | 0.0092 |
| −0.20 | 0.0093 | 0.0174 | 0.0093 |
| −0.18 | 0.0089 | 0.0160 | 0.0093 |
| −0.16 | 0.0086 | 0.0147 | 0.0093 |
| −0.14 | 0.0085 | 0.0134 | 0.0093 |
| −0.12 | 0.0085 | 0.0123 | 0.0093 |
| −0.10 | 0.0086 | 0.0114 | 0.0093 |
| −0.08 | 0.0087 | 0.0106 | 0.0093 |
| −0.06 | 0.0089 | 0.0100 | 0.0093 |
| −0.04 | 0.0091 | 0.0096 | 0.0092 |
| −0.02 | 0.0092 | 0.0093 | 0.0092 |
| 0.00 | 0.0092 | 0.0092 | 0.0092 |
| 0.02 | 0.0092 | 0.0093 | 0.0092 |
| 0.04 | 0.0091 | 0.0096 | 0.0092 |
| 0.06 | 0.0089 | 0.0100 | 0.0093 |
| 0.08 | 0.0087 | 0.0106 | 0.0093 |
| 0.10 | 0.0086 | 0.0114 | 0.0093 |
| 0.12 | 0.0085 | 0.0123 | 0.0093 |
| 0.14 | 0.0085 | 0.0134 | 0.0093 |
| 0.16 | 0.0086 | 0.0147 | 0.0093 |
| 0.18 | 0.0089 | 0.0160 | 0.0093 |
| 0.20 | 0.0093 | 0.0174 | 0.0093 |
| 0.22 | 0.0100 | 0.0189 | 0.0092 |
| 0.24 | 0.0109 | 0.0203 | 0.0092 |

Its rises and masses are found in the same way. A rise that is smaller than the fit's miss gives only a rough mass.

| Along | Rise (meV) | Mass (mₑ) |
| --- | --- | --- |
| [−1 −1 0] | −0.10 | flat |
| [−1 1 0] | 0.40 | 15 |
| [0 0 1] | 0.00 | flat |

### Effective masses

The mass that counts for conduction averages over every valley and band that the carriers occupy. With one time τ between collisions, σ = ne²τ/m, so the calculated σ/τ and n give the tensor 1/m without any knowledge of τ.

For holes at 300 K, BoltzTraP2 returned these densities and conductivities, with σ/τ in 10¹⁶ S/(m s):

| Fermi level into the band (eV) | Holes per cm³ | xx | xy | xz | yy | yz | zz |
| --- | --- | --- | --- | --- | --- | --- | --- |
| −0.250 | 1.04×10¹⁶ | 0.0181 | −0.0018 | 0.0000 | 0.0023 | 0.0000 | 0.0000 |
| −0.230 | 2.26×10¹⁶ | 0.0393 | −0.0038 | 0.0000 | 0.0050 | 0.0000 | 0.0000 |
| −0.210 | 4.90×10¹⁶ | 0.0851 | −0.0083 | 0.0000 | 0.0109 | 0.0000 | 0.0000 |
| −0.190 | 1.06×10¹⁷ | 0.1845 | −0.0179 | −0.0001 | 0.0237 | 0.0000 | 0.0000 |
| −0.170 | 2.30×10¹⁷ | 0.3998 | −0.0388 | −0.0002 | 0.0513 | 0.0000 | 0.0000 |
| −0.150 | 4.98×10¹⁷ | 0.8658 | −0.0841 | −0.0004 | 0.1112 | 0.0000 | 0.0000 |
| −0.130 | 1.08×10¹⁸ | 1.8731 | −0.1818 | −0.0009 | 0.2405 | 0.0000 | 0.0000 |
| −0.110 | 2.33×10¹⁸ | 4.0431 | −0.3921 | −0.0019 | 0.5191 | 0.0001 | 0.0000 |
| −0.090 | 5.00×10¹⁸ | 8.6848 | −0.8406 | −0.0040 | 1.1146 | 0.0002 | 0.0001 |
| −0.070 | 1.07×10¹⁹ | 18.4662 | −1.7798 | −0.0085 | 2.3677 | 0.0003 | 0.0001 |
| −0.050 | 2.23×10¹⁹ | 38.4573 | −3.6735 | −0.0177 | 4.9226 | 0.0007 | 0.0003 |
| −0.030 | 4.50×10¹⁹ | 76.9720 | −7.2192 | −0.0354 | 9.8263 | 0.0013 | 0.0006 |
| −0.010 | 8.54×10¹⁹ | 143.9440 | −13.0372 | −0.0664 | 18.3319 | 0.0023 | 0.0011 |

Between those rows, the 1.0×10¹⁷ holes per cm³ of a net doping of 10¹⁷ have this σ/τ, in the same unit:

```
    0.173836    -0.016888    -0.000080
   -0.016888     0.022328     0.000003
   -0.000080     0.000003     0.000001
```

Dividing by ne²/mₑ = 0.2818, also in that unit, gives 1/m in 1/mₑ:

```
    0.61689    -0.05993    -0.00028
   -0.05993     0.07923     0.00001
   -0.00028     0.00001     0.00000
```

Its principal masses are 1.6 along [1 0 0], 14 along [1 2 0] and over 30 along [0 0 1]. The conductivity mass of grains side by side is their harmonic mean, 4.31 mₑ. The Fermi level lies 0.192 eV from the edge, inside the gap, where one parabolic band of free electrons would hold 1.52×10¹⁶ per cm³. The density-of-states mass is therefore (1.00×10¹⁷/1.52×10¹⁶)^(2/3) = 3.51 mₑ.

With four different tenths of the k-points left out of the fit, though never the two at the edges, the conductivity mass is 4.294, 4.301, 4.311 and 4.286. Its largest change, 0.023 mₑ, is taken as the error from the sampling.

For electrons at 300 K, BoltzTraP2 returned these densities and conductivities, with σ/τ in 10¹⁶ S/(m s):

| Fermi level into the band (eV) | Electrons per cm³ | xx | xy | xz | yy | yz | zz |
| --- | --- | --- | --- | --- | --- | --- | --- |
| −0.291 | 1.03×10¹⁶ | 0.0008 | 0.0001 | 0.0000 | 0.0010 | 0.0000 | 0.0000 |
| −0.271 | 2.24×10¹⁶ | 0.0018 | 0.0003 | 0.0000 | 0.0021 | 0.0000 | 0.0000 |
| −0.251 | 4.85×10¹⁶ | 0.0040 | 0.0007 | 0.0000 | 0.0046 | 0.0000 | 0.0000 |
| −0.231 | 1.05×10¹⁷ | 0.0086 | 0.0014 | 0.0000 | 0.0099 | 0.0000 | 0.0000 |
| −0.211 | 2.28×10¹⁷ | 0.0186 | 0.0031 | 0.0000 | 0.0215 | 0.0000 | 0.0000 |
| −0.191 | 4.94×10¹⁷ | 0.0404 | 0.0066 | 0.0000 | 0.0465 | 0.0000 | 0.0000 |
| −0.171 | 1.07×10¹⁸ | 0.0874 | 0.0144 | 0.0000 | 0.1008 | 0.0000 | 0.0000 |
| −0.151 | 2.32×10¹⁸ | 0.1893 | 0.0311 | −0.0001 | 0.2182 | −0.0001 | 0.0001 |
| −0.131 | 5.01×10¹⁸ | 0.4092 | 0.0673 | −0.0002 | 0.4716 | −0.0001 | 0.0002 |
| −0.111 | 1.08×10¹⁹ | 0.8819 | 0.1446 | −0.0005 | 1.0156 | −0.0003 | 0.0005 |
| −0.091 | 2.32×10¹⁹ | 1.8882 | 0.3080 | −0.0010 | 2.1705 | −0.0006 | 0.0011 |
| −0.071 | 4.94×10¹⁹ | 3.9871 | 0.6430 | −0.0021 | 4.5652 | −0.0013 | 0.0023 |

Between those rows, the 1.0×10¹⁷ electrons per cm³ of a net doping of 10¹⁷ have this σ/τ, in the same unit:

```
    0.008177     0.001347    -0.000004
    0.001347     0.009433    -0.000003
   -0.000004    -0.000003     0.000005
```

Dividing by ne²/mₑ = 0.2818, also in that unit, gives 1/m in 1/mₑ:

```
    0.02902     0.00478    -0.00002
    0.00478     0.03347    -0.00001
   -0.00002    -0.00001     0.00002
```

Its principal masses are 27 along [1 1 0], over 30 along [1 −1 0] and over 30 along [0 0 1]. The conductivity mass of grains side by side is their harmonic mean, 48.0 mₑ, which says only that the band is flat and its carriers are localised. The Fermi level lies 0.233 eV from the edge, inside the gap, where one parabolic band of free electrons would hold 3.09×10¹⁵ per cm³. The density-of-states mass is therefore (1.00×10¹⁷/3.09×10¹⁵)^(2/3) = 10.2 mₑ.

With four different tenths of the k-points left out of the fit, though never the two at the edges, the conductivity mass is 47.90, 48.04, 48.04 and 47.98. Its largest change, 0.098 mₑ, is taken as the error from the sampling. BoltzTraP2's four fits and sums, for both carriers, took 32 s on 4 CPUs (AMD EPYC).

Hotter carriers reach further from the edge, where a band is no longer a parabola and other valleys begin:

| Carriers | T (K) | Lightest | Middle | Heaviest | Conductivity mass | Density-of-states mass |
| --- | --- | --- | --- | --- | --- | --- |
| holes | 300 | 1.60 | 13.8 | over 30 | 4.31 | 3.51 |
| holes | 600 | 2.33 | 15.7 | over 30 | 6.08 | 3.02 |
| holes | 900 | 3.67 | 19.9 | over 30 | 9.28 | 3.14 |
| electrons | 300 | 27.4 | over 30 | over 30 | over 30 | 10.2 |
| electrons | 600 | over 30 | over 30 | over 30 | over 30 | 7.96 |
| electrons | 900 | over 30 | over 30 | over 30 | over 30 | 7.27 |

### The undoped crystal

A band holds carriers as N = 2(m kT/2πħ²)^(3/2) levels at its edge would, with m the density-of-states mass above. Heat then excites nᵢ = √(N_c N_v) exp(−E_g/2kT) of each kind. The gap is 2.501 eV, as these bands have it, and is kept at its value for atoms at rest.

| T (K) | N_c (per cm³) | N_v (per cm³) | E_g/2kT | nᵢ (per cm³) | Fermi level above the valence top (eV) |
| --- | --- | --- | --- | --- | --- |
| 300 | 8.13×10²⁰ | 1.65×10²⁰ | 48.38 | 0.357 | 1.230 |
| 600 | 1.59×10²¹ | 3.73×10²⁰ | 24.19 | 2.41×10¹⁰ | 1.213 |
| 900 | 2.56×10²¹ | 7.24×10²⁰ | 16.13 | 1.35×10¹⁴ | 1.202 |

### Limits

A mass's error bar is its largest change when a tenth of the k-points is left out of the fit. That covers the sampling alone, and not the functional or the model. Any open shell's filling is the one in which the run settled, and wasn't compared with others. No Boltzmann mobility is given. Moments that heat has disordered would scatter the carriers and change their bands, which this calculation leaves out. Whether the crystal can be doped is a question for its defects.
